# Simulated properties of BeCr2Pt2F12, polymorph S10 (part 2 of 2)

The nominal charges in BeCr2Pt2F12 are Be +2, Cr +3, Pt +2 and F -1. A structure search gave the polymorphs and their orderings their names. “The learned potential” is the interatomic potential of that search. PET-MAD and PET-OMat are open learned potentials, and are named wherever they're used. Our DFT code, like VASP, is a plane-wave DFT code. These logs supplement a report on the compound, whose other calculations supply the inputs that aren't derived here.

S10, an ordered state, as relaxed in r²SCAN+rVV10 with no U, in fractional coordinates:
P1; a 4.482, b 4.806, c 18.727, α 91.4, β 92.2, γ 90.2
Be 0.899 0.905 0.938
Be 0.403 0.249 0.939
Cr 0.187 0.053 0.724
Cr 0.876 0.013 0.290
Cr 0.358 0.500 0.219
Cr 0.705 0.557 0.796
Pt 0.032 0.391 0.507
Pt 0.804 0.539 0.077
Pt 0.664 0.089 0.568
Pt 0.400 0.078 0.445
F 0.129 0.691 0.290
F 0.624 0.334 0.289
F 0.963 0.238 0.796
F 0.448 0.876 0.793
F 0.100 0.180 0.216
F 0.612 0.823 0.222
F 0.444 0.375 0.725
F 0.929 0.734 0.724
F 0.680 0.876 0.371
F 0.922 0.226 0.659
F 0.386 0.419 0.574
F 0.889 0.747 0.570
F 0.176 0.734 0.443
F 0.678 0.408 0.439
F 0.485 0.400 0.870
F 0.584 0.324 0.147
F 0.484 0.431 0.006
F 0.065 0.188 0.938
F 0.953 0.734 0.868
F 0.119 0.673 0.147
F 0.385 0.899 0.643
F 0.146 0.197 0.354
F 0.018 0.749 0.004
F 0.564 0.966 0.943
Be has 4 F at 1.54–1.55 Å; Cr has 6 F at 1.87–1.93 Å; Pt has 4 F at 1.93–2.17 Å; Pt–Pt contacts of 2.53–2.55 Å.
By those neighbours, the Be polyhedra share corners with one another and form chains; the Cr polyhedra share corners with one another and form sheets; the Pt polyhedra share corners with one another and form isolated groups and sheets. All the bonds between cations and anions together form a three-dimensional network.

A calculation below may use another cell or other axes, or relax the structure again.

## Molecular dynamics of BeCr2Pt2F12, polymorph S10

Classical molecular dynamics in a learned interatomic potential, by velocity Verlet with stochastic rescaling of the velocities and of the cell, which sample the constant-temperature, constant-pressure ensemble. It asks whether the structure survives heat, where it melts, and how its atoms move. The nuclei are classical, which overstates the heat capacity and the expansion of light or stiffly bound atoms near room temperature, and understates their motion. The potential has no explicit electrons or spins. The runs last tens of picoseconds in small boxes, so surviving them shows that nothing happens quickly, and says nothing of slow decomposition.

### The box

Relaxed again in the learned potential, the cell has 34 atoms, with a = 4.479, b = 4.814 and c = 18.775 Å, α = 91.4°, β = 92.3° and γ = 90.2°. Its volume is 11.895 Å³ per atom, 0.4% more than in r²SCAN+rVV10. This is the smallest cell with its shortest edges, and all directions below refer to it.

| Atom | Element | x | y | z |
| --- | --- | --- | --- | --- |
| 1 | Be | 0.9032 | 0.9041 | 0.9373 |
| 2 | Be | 0.4075 | 0.2507 | 0.9378 |
| 3 | F | 0.1289 | 0.6919 | 0.2896 |
| 4 | F | 0.6219 | 0.3298 | 0.2885 |
| 5 | F | 0.9598 | 0.2395 | 0.7952 |
| 6 | F | 0.4477 | 0.8731 | 0.7910 |
| 7 | F | 0.1010 | 0.1825 | 0.2178 |
| 8 | F | 0.6129 | 0.8191 | 0.2234 |
| 9 | F | 0.4421 | 0.3717 | 0.7265 |
| 10 | F | 0.9295 | 0.7334 | 0.7252 |
| 11 | F | 0.6804 | 0.8804 | 0.3715 |
| 12 | F | 0.9186 | 0.2213 | 0.6592 |
| 13 | F | 0.3852 | 0.4181 | 0.5741 |
| 14 | F | 0.8811 | 0.7496 | 0.5680 |
| 15 | F | 0.1816 | 0.7371 | 0.4455 |
| 16 | F | 0.6785 | 0.4073 | 0.4400 |
| 17 | F | 0.4860 | 0.4016 | 0.8694 |
| 18 | F | 0.5847 | 0.3306 | 0.1477 |
| 19 | F | 0.4878 | 0.4283 | 0.0051 |
| 20 | F | 0.0721 | 0.1835 | 0.9371 |
| 21 | F | 0.9503 | 0.7327 | 0.8680 |
| 22 | F | 0.1176 | 0.6671 | 0.1475 |
| 23 | F | 0.3819 | 0.9049 | 0.6429 |
| 24 | F | 0.1457 | 0.1936 | 0.3545 |
| 25 | F | 0.0141 | 0.7479 | 0.0039 |
| 26 | F | 0.5705 | 0.9704 | 0.9421 |
| 27 | Cr | 0.1853 | 0.0525 | 0.7235 |
| 28 | Cr | 0.8768 | 0.0116 | 0.2905 |
| 29 | Cr | 0.3577 | 0.5001 | 0.2201 |
| 30 | Cr | 0.7036 | 0.5565 | 0.7952 |
| 31 | Pt | 0.0319 | 0.3945 | 0.5070 |
| 32 | Pt | 0.8034 | 0.5400 | 0.0764 |
| 33 | Pt | 0.6612 | 0.0915 | 0.5685 |
| 34 | Pt | 0.4013 | 0.0806 | 0.4453 |

It was repeated 3×3×1 times, which gives 306 atoms and a box 13.4 Å wide at its narrowest. The time step was 2 fs, set by the lightest atom.

### Heating until it flows

Three independent runs began at 100 K and were heated at 20 K/ps at zero pressure, with the cell free to change size and shape. The first run's table has every element. Each row is a mean over 2 ps. An element's order is the projection of its 20 strongest Bragg amplitudes on those of the crystal at rest, Re Σ F(hkl) F₀(hkl)* / Σ |F₀(hkl)|². Vibration lowers it gently, and melting takes it to 0. Its move is the mean squared shift, in Å², of its atoms' mean positions since two rows before. The order counts as lost from where its mean over the atoms stays under 0.25, which sliding layers or turning groups can bring about too. The box flows from where every element's move stays over 1.5 Å².

| T (K) | Enthalpy (meV/atom) | V (Å³/atom) | Be order | F order | Cr order | Pt order | Mean order | Be move | F move | Cr move | Pt move |
| --- | --- | --- | --- | --- | --- | --- | --- | --- | --- | --- | --- |
| 120 | 0.0 | 11.905 | 1.00 | 0.97 | 0.99 | 1.00 | 0.97 | 0.00 | 0.00 | 0.00 | 0.00 |
| 160 | 10.0 | 11.934 | 0.99 | 0.97 | 0.99 | 0.99 | 0.98 | 0.00 | 0.00 | 0.00 | 0.00 |
| 200 | 21.5 | 11.983 | 0.99 | 0.97 | 1.00 | 0.99 | 0.98 | 0.01 | 0.01 | 0.01 | 0.00 |
| 240 | 30.0 | 12.003 | 0.99 | 0.96 | 1.00 | 0.99 | 0.97 | 0.00 | 0.00 | 0.00 | 0.00 |
| 280 | 41.1 | 12.030 | 0.99 | 0.96 | 1.00 | 0.99 | 0.97 | 0.00 | 0.00 | 0.00 | 0.00 |
| 320 | 50.5 | 12.040 | 0.99 | 0.95 | 0.99 | 0.99 | 0.96 | 0.00 | 0.00 | 0.00 | 0.00 |
| 360 | 63.6 | 12.039 | 0.98 | 0.94 | 1.00 | 0.98 | 0.96 | 0.00 | 0.00 | 0.00 | 0.00 |
| 400 | 71.9 | 12.065 | 0.98 | 0.94 | 1.00 | 0.98 | 0.96 | 0.00 | 0.00 | 0.00 | 0.00 |
| 440 | 81.3 | 12.083 | 0.99 | 0.94 | 1.00 | 0.98 | 0.95 | 0.00 | 0.00 | 0.00 | 0.00 |
| 480 | 94.4 | 12.085 | 0.98 | 0.93 | 0.99 | 0.98 | 0.94 | 0.00 | 0.00 | 0.00 | 0.00 |
| 520 | 105.4 | 12.170 | 0.98 | 0.92 | 0.99 | 0.98 | 0.94 | 0.00 | 0.00 | 0.00 | 0.00 |
| 560 | 116.3 | 12.093 | 0.99 | 0.92 | 0.99 | 0.97 | 0.94 | 0.00 | 0.00 | 0.00 | 0.00 |
| 600 | 130.8 | 12.117 | 0.98 | 0.90 | 0.98 | 0.98 | 0.92 | 0.01 | 0.01 | 0.01 | 0.00 |
| 640 | 133.0 | 12.151 | 0.98 | 0.89 | 0.98 | 0.97 | 0.92 | 0.00 | 0.00 | 0.00 | 0.00 |
| 680 | 152.4 | 12.214 | 0.98 | 0.89 | 0.98 | 0.97 | 0.92 | 0.01 | 0.01 | 0.00 | 0.00 |
| 720 | 156.6 | 12.221 | 0.97 | 0.88 | 0.98 | 0.97 | 0.91 | 0.00 | 0.00 | 0.00 | 0.00 |
| 760 | 170.9 | 12.279 | 0.97 | 0.88 | 0.98 | 0.97 | 0.91 | 0.01 | 0.00 | 0.00 | 0.00 |
| 800 | 176.8 | 12.278 | 0.97 | 0.86 | 0.98 | 0.96 | 0.90 | 0.02 | 0.01 | 0.01 | 0.00 |
| 840 | 185.5 | 12.330 | 0.97 | 0.86 | 0.98 | 0.96 | 0.89 | 0.00 | 0.00 | 0.00 | 0.00 |
| 880 | 204.1 | 12.246 | 0.96 | 0.86 | 0.99 | 0.97 | 0.89 | 0.00 | 0.00 | 0.00 | 0.00 |
| 920 | 209.0 | 12.310 | 0.97 | 0.85 | 0.98 | 0.96 | 0.89 | 0.00 | 0.00 | 0.00 | 0.00 |
| 960 | 225.7 | 12.363 | 0.96 | 0.85 | 0.98 | 0.96 | 0.89 | 0.00 | 0.00 | 0.00 | 0.00 |
| 1000 | 223.4 | 12.265 | 0.95 | 0.84 | 0.98 | 0.95 | 0.88 | 0.00 | 0.00 | 0.00 | 0.00 |
| 1040 | 243.1 | 12.374 | 0.96 | 0.84 | 0.98 | 0.95 | 0.87 | 0.00 | 0.00 | 0.00 | 0.00 |
| 1080 | 252.5 | 12.361 | 0.94 | 0.81 | 0.97 | 0.95 | 0.85 | 0.01 | 0.00 | 0.00 | 0.00 |
| 1120 | 268.9 | 12.446 | 0.95 | 0.82 | 0.97 | 0.95 | 0.86 | 0.01 | 0.01 | 0.00 | 0.00 |
| 1160 | 285.6 | 12.480 | 0.96 | 0.82 | 0.97 | 0.95 | 0.86 | 0.01 | 0.01 | 0.01 | 0.00 |
| 1200 | 283.9 | 12.395 | 0.97 | 0.83 | 0.97 | 0.95 | 0.87 | 0.00 | 0.00 | 0.00 | 0.00 |
| 1240 | 296.8 | 12.465 | 0.97 | 0.80 | 0.96 | 0.95 | 0.85 | 0.00 | 0.00 | 0.00 | 0.00 |
| 1280 | 304.4 | 12.468 | 0.95 | 0.78 | 0.96 | 0.94 | 0.83 | 0.00 | 0.00 | 0.00 | 0.00 |
| 1320 | 320.4 | 12.428 | 0.93 | 0.76 | 0.94 | 0.94 | 0.82 | 0.02 | 0.02 | 0.00 | 0.00 |
| 1360 | 333.6 | 12.508 | 0.89 | 0.77 | 0.95 | 0.94 | 0.82 | 0.09 | 0.06 | 0.00 | 0.00 |
| 1400 | 352.3 | 12.468 | 0.92 | 0.75 | 0.93 | 0.94 | 0.80 | 0.00 | 0.00 | 0.00 | 0.00 |
| 1440 | 363.8 | 12.519 | 0.95 | 0.78 | 0.95 | 0.94 | 0.83 | 0.10 | 0.06 | 0.00 | 0.00 |
| 1480 | 366.8 | 12.608 | 0.96 | 0.78 | 0.95 | 0.94 | 0.83 | 0.02 | 0.02 | 0.00 | 0.00 |
| 1520 | 381.0 | 12.714 | 0.95 | 0.75 | 0.95 | 0.92 | 0.81 | 0.01 | 0.01 | 0.01 | 0.00 |
| 1560 | 384.4 | 12.687 | 0.86 | 0.70 | 0.94 | 0.92 | 0.76 | 0.12 | 0.07 | 0.05 | 0.01 |
| 1600 | 397.5 | 12.679 | 0.73 | 0.71 | 0.94 | 0.92 | 0.76 | 0.31 | 0.15 | 0.04 | 0.01 |
| 1640 | 425.6 | 12.859 | 0.75 | 0.69 | 0.95 | 0.92 | 0.75 | 0.12 | 0.06 | 0.00 | 0.00 |
| 1680 | 441.4 | 12.779 | 0.88 | 0.71 | 0.93 | 0.92 | 0.77 | 0.23 | 0.11 | 0.05 | 0.01 |
| 1720 | 456.4 | 12.720 | 0.79 | 0.70 | 0.93 | 0.91 | 0.76 | 0.06 | 0.06 | 0.05 | 0.01 |
| 1760 | 471.1 | 12.848 | 0.74 | 0.68 | 0.93 | 0.91 | 0.74 | 0.18 | 0.09 | 0.01 | 0.00 |
| 1800 | 469.0 | 12.893 | 0.79 | 0.67 | 0.93 | 0.91 | 0.74 | 0.05 | 0.03 | 0.01 | 0.00 |
| 1840 | 468.4 | 12.768 | 0.79 | 0.70 | 0.95 | 0.92 | 0.76 | 0.05 | 0.04 | 0.00 | 0.00 |
| 1880 | 507.3 | 13.012 | 0.79 | 0.67 | 0.94 | 0.90 | 0.74 | 0.06 | 0.03 | 0.01 | 0.00 |
| 1920 | 528.6 | 13.076 | 0.64 | 0.63 | 0.94 | 0.88 | 0.69 | 0.24 | 0.07 | 0.02 | 0.02 |
| 1960 | 529.4 | 13.065 | 0.70 | 0.60 | 0.92 | 0.88 | 0.68 | 0.12 | 0.06 | 0.02 | 0.01 |
| 2000 | 541.2 | 13.060 | 0.77 | 0.62 | 0.92 | 0.86 | 0.69 | 0.19 | 0.07 | 0.01 | 0.05 |
| 2040 | 557.3 | 13.377 | 0.81 | 0.58 | 0.90 | 0.79 | 0.66 | 0.13 | 0.18 | 0.07 | 0.10 |
| 2080 | 596.2 | 13.458 | 0.85 | 0.55 | 0.88 | 0.74 | 0.63 | 0.16 | 0.29 | 0.06 | 0.29 |
| 2120 | 649.3 | 14.026 | 0.69 | 0.38 | 0.77 | 0.48 | 0.45 | 0.32 | 0.81 | 0.16 | 0.94 |
| 2160 | 727.3 | 15.093 | 0.54 | 0.09 | 0.40 | 0.18 | 0.16 | 1.13 | 3.66 | 1.32 | 2.98 |
| 2200 | 770.3 | 16.081 | 0.22 | 0.00 | 0.14 | 0.10 | 0.04 | 3.88 | 8.97 | 4.89 | 6.18 |
| 2240 | 814.6 | 17.393 | 0.15 | 0.01 | 0.08 | 0.04 | 0.03 | 12.13 | 15.53 | 8.45 | 11.49 |
| 2280 | 865.5 | 18.252 | 0.10 | 0.00 | -0.01 | 0.01 | 0.01 | 17.49 | 22.91 | 15.46 | 18.10 |
| 2320 | 934.3 | 20.128 | 0.15 | -0.01 | 0.00 | 0.06 | 0.01 | 18.62 | 32.74 | 27.64 | 19.75 |
| 2360 | 919.1 | 20.769 | 0.08 | 0.00 | 0.01 | 0.02 | 0.01 | 25.71 | 43.29 | 30.98 | 25.16 |

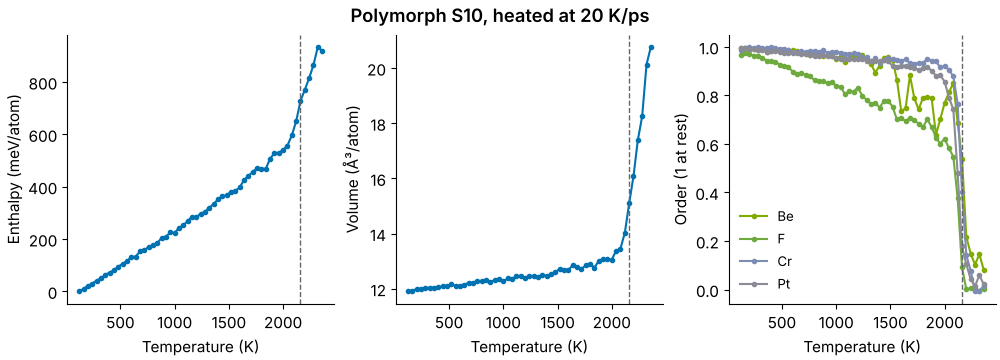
The enthalpy (from the first point), volume and each element's order as polymorph S10 is heated at 20 K/ps in the learned potential. The dashed line, at 2160 K, is where the order's mean over the atoms falls under 0.25 for good.

Heated at 20 K/ps, the crystal lost its order at about 2160 K, and all its atoms flowed from about 2200 K. A perfect crystal with no surface superheats at this rate, so it would melt below where it flowed.

Another run, with the order's mean over the atoms, and the least move among the elements:

| T (K) | Enthalpy (meV/atom) | V (Å³/atom) | Mean order | Move |
| --- | --- | --- | --- | --- |
| 120 | 0.0 | 11.948 | 0.98 | 0.00 |
| 160 | 9.8 | 11.955 | 0.98 | 0.00 |
| 200 | 21.2 | 11.997 | 0.98 | 0.00 |
| 240 | 32.0 | 12.012 | 0.98 | 0.00 |
| 280 | 41.1 | 12.002 | 0.97 | 0.00 |
| 320 | 50.7 | 12.021 | 0.97 | 0.00 |
| 360 | 62.3 | 12.067 | 0.96 | 0.00 |
| 400 | 75.6 | 12.065 | 0.95 | 0.00 |
| 440 | 81.5 | 12.076 | 0.95 | 0.00 |
| 480 | 95.0 | 12.128 | 0.93 | 0.00 |
| 520 | 102.7 | 12.133 | 0.94 | 0.00 |
| 560 | 115.0 | 12.183 | 0.94 | 0.00 |
| 600 | 126.1 | 12.155 | 0.93 | 0.00 |
| 640 | 138.2 | 12.190 | 0.93 | 0.00 |
| 680 | 147.0 | 12.096 | 0.91 | 0.00 |
| 720 | 161.3 | 12.108 | 0.91 | 0.00 |
| 760 | 165.6 | 12.218 | 0.91 | 0.00 |
| 800 | 183.3 | 12.276 | 0.89 | 0.00 |
| 840 | 189.0 | 12.283 | 0.89 | 0.00 |
| 880 | 198.0 | 12.178 | 0.89 | 0.00 |
| 920 | 215.6 | 12.332 | 0.89 | 0.00 |
| 960 | 221.8 | 12.290 | 0.89 | 0.00 |
| 1000 | 231.9 | 12.317 | 0.88 | 0.00 |
| 1040 | 239.4 | 12.354 | 0.87 | 0.00 |
| 1080 | 249.8 | 12.313 | 0.86 | 0.00 |
| 1120 | 277.7 | 12.359 | 0.84 | 0.00 |
| 1160 | 279.8 | 12.392 | 0.86 | 0.00 |
| 1200 | 294.7 | 12.446 | 0.85 | 0.00 |
| 1240 | 308.8 | 12.466 | 0.84 | 0.00 |
| 1280 | 314.5 | 12.464 | 0.84 | 0.00 |
| 1320 | 323.1 | 12.433 | 0.82 | 0.00 |
| 1360 | 333.7 | 12.542 | 0.82 | 0.00 |
| 1400 | 346.8 | 12.549 | 0.82 | 0.00 |
| 1440 | 350.8 | 12.519 | 0.83 | 0.00 |
| 1480 | 370.0 | 12.600 | 0.80 | 0.00 |
| 1520 | 384.7 | 12.605 | 0.80 | 0.00 |
| 1560 | 383.8 | 12.646 | 0.78 | 0.00 |
| 1600 | 410.1 | 12.654 | 0.74 | 0.01 |
| 1640 | 420.5 | 12.713 | 0.72 | 0.00 |
| 1680 | 422.9 | 12.696 | 0.70 | 0.00 |
| 1720 | 420.6 | 12.667 | 0.67 | 0.00 |
| 1760 | 453.4 | 12.801 | 0.72 | 0.01 |
| 1800 | 476.0 | 12.884 | 0.72 | 0.00 |
| 1840 | 504.4 | 13.028 | 0.73 | 0.01 |
| 1880 | 483.9 | 12.955 | 0.74 | 0.02 |
| 1920 | 507.4 | 12.813 | 0.73 | 0.01 |
| 1960 | 512.4 | 13.054 | 0.72 | 0.03 |
| 2000 | 559.3 | 13.152 | 0.71 | 0.01 |
| 2040 | 598.2 | 13.623 | 0.59 | 0.03 |
| 2080 | 620.7 | 13.687 | 0.50 | 0.14 |
| 2120 | 660.5 | 14.317 | 0.36 | 0.27 |
| 2160 | 786.8 | 15.670 | 0.08 | 2.93 |
| 2200 | 855.9 | 17.525 | 0.01 | 9.59 |
| 2240 | 875.6 | 18.200 | 0.00 | 15.38 |
| 2280 | 881.5 | 19.617 | 0.01 | 18.89 |
| 2320 | 906.4 | 20.498 | 0.02 | 22.50 |
| 2360 | 926.4 | 20.549 | 0.01 | 28.00 |

Another run, with the order's mean over the atoms, and the least move among the elements:

| T (K) | Enthalpy (meV/atom) | V (Å³/atom) | Mean order | Move |
| --- | --- | --- | --- | --- |
| 120 | 0.0 | 11.946 | 0.99 | 0.00 |
| 160 | 9.4 | 11.929 | 0.98 | 0.00 |
| 200 | 20.0 | 11.973 | 0.98 | 0.00 |
| 240 | 32.2 | 11.986 | 0.97 | 0.00 |
| 280 | 41.5 | 11.963 | 0.96 | 0.00 |
| 320 | 52.0 | 11.967 | 0.94 | 0.00 |
| 360 | 63.2 | 12.047 | 0.95 | 0.00 |
| 400 | 69.8 | 12.013 | 0.96 | 0.00 |
| 440 | 81.1 | 12.048 | 0.95 | 0.00 |
| 480 | 93.2 | 12.084 | 0.95 | 0.00 |
| 520 | 107.4 | 12.101 | 0.94 | 0.00 |
| 560 | 119.0 | 12.155 | 0.93 | 0.00 |
| 600 | 129.7 | 12.179 | 0.93 | 0.00 |
| 640 | 135.7 | 12.160 | 0.93 | 0.00 |
| 680 | 149.6 | 12.186 | 0.92 | 0.00 |
| 720 | 152.6 | 12.204 | 0.92 | 0.00 |
| 760 | 168.9 | 12.241 | 0.91 | 0.00 |
| 800 | 183.5 | 12.232 | 0.90 | 0.00 |
| 840 | 190.0 | 12.237 | 0.90 | 0.00 |
| 880 | 207.2 | 12.251 | 0.89 | 0.00 |
| 920 | 209.3 | 12.343 | 0.89 | 0.00 |
| 960 | 224.0 | 12.325 | 0.88 | 0.00 |
| 1000 | 235.0 | 12.310 | 0.87 | 0.00 |
| 1040 | 245.2 | 12.418 | 0.88 | 0.00 |
| 1080 | 258.9 | 12.371 | 0.84 | 0.00 |
| 1120 | 273.9 | 12.301 | 0.85 | 0.00 |
| 1160 | 284.9 | 12.356 | 0.86 | 0.00 |
| 1200 | 300.1 | 12.511 | 0.85 | 0.00 |
| 1240 | 304.7 | 12.590 | 0.85 | 0.00 |
| 1280 | 315.4 | 12.487 | 0.83 | 0.00 |
| 1320 | 331.2 | 12.535 | 0.83 | 0.00 |
| 1360 | 336.2 | 12.576 | 0.83 | 0.00 |
| 1400 | 362.9 | 12.569 | 0.81 | 0.00 |
| 1440 | 364.7 | 12.616 | 0.82 | 0.00 |
| 1480 | 388.1 | 12.628 | 0.79 | 0.00 |
| 1520 | 393.6 | 12.706 | 0.79 | 0.00 |
| 1560 | 397.2 | 12.773 | 0.79 | 0.00 |
| 1600 | 405.0 | 12.683 | 0.77 | 0.00 |
| 1640 | 419.6 | 12.687 | 0.73 | 0.00 |
| 1680 | 422.8 | 12.735 | 0.73 | 0.00 |
| 1720 | 447.5 | 12.800 | 0.77 | 0.00 |
| 1760 | 453.0 | 12.816 | 0.71 | 0.00 |
| 1800 | 499.0 | 12.972 | 0.67 | 0.01 |
| 1840 | 501.1 | 12.888 | 0.69 | 0.00 |
| 1880 | 497.6 | 12.880 | 0.66 | 0.00 |
| 1920 | 507.8 | 12.907 | 0.69 | 0.00 |
| 1960 | 514.2 | 12.877 | 0.64 | 0.00 |
| 2000 | 545.1 | 13.152 | 0.66 | 0.00 |
| 2040 | 544.2 | 13.130 | 0.69 | 0.02 |
| 2080 | 569.2 | 13.094 | 0.63 | 0.01 |
| 2120 | 600.3 | 13.430 | 0.62 | 0.02 |
| 2160 | 682.4 | 14.390 | 0.33 | 0.26 |
| 2200 | 774.9 | 15.807 | 0.05 | 3.50 |
| 2240 | 797.2 | 16.670 | 0.01 | 10.23 |
| 2280 | 847.1 | 17.279 | 0.00 | 12.29 |
| 2320 | 853.2 | 18.175 | 0.02 | 11.95 |
| 2360 | 891.7 | 19.031 | 0.01 | 14.62 |

Read in the same way, the runs give:

| Run | Order lost (K) | Flows (K) |
| --- | --- | --- |
| 1 | 2160 | 2200 |
| 2 | 2160 | 2160 |
| 3 | 2200 | 2200 |

Over 3 independent heating runs the order was lost at 2173 ± 20 K. That error is the runs' scatter, and leaves out the potential's own. It is the standard error of the mean, or half the step between rows if that is larger.

### The crystal beside its own melt

A second copy of the box was melted, and cooled to 1520 K. That melt and the crystal were each followed there for 8 ps at zero pressure. The enthalpy is from the crystal at rest. Errors are from five blocks, and are doubled, since blocks so short are correlated.

|  | Enthalpy (meV/atom) | V (Å³/atom) |
| --- | --- | --- |
| Crystal | 416.8 ± 4.2 | 12.687 ± 0.035 |
| Melt | 565.6 ± 14.3 | 16.341 ± 0.078 |

So the heat of melting at that temperature is 565.6 − 416.8 = 149 ± 15 meV per atom, and the volume changes by 16.341/12.687 − 1 = 29%. A melt that is thick at that temperature may not have had time to settle, which those errors leave out.

A surface takes away the barrier to melting, so such a melt was stacked on a slab of the crystal 27.6 Å thick, cut across the a axis where that leaves the least dipole. That gave 918 atoms, 46.2 Å long, with two interfaces of 282 Å². Copies settled for 4 ps at each temperature and then ran for 40 ps at zero pressure. Melting takes up heat and freezing gives it out, so the enthalpy shows which side grows. The table has it in meV per atom, from the mean of each run's first three values.

| Time (ps) | 1230 K | 1390 K | 1540 K | 1690 K | 1850 K | 2000 K |
| --- | --- | --- | --- | --- | --- | --- |
| 1 | -2.1 | 0.4 | 1.6 | 6.1 | -1.0 | -36.1 |
| 3 | 3.2 | -1.1 | -0.7 | 0.6 | -9.2 | 13.9 |
| 5 | -1.1 | 0.8 | -0.9 | -6.7 | 10.2 | 22.2 |
| 7 | -5.7 | 1.0 | -12.4 | -12.1 | 37.6 | 39.7 |
| 9 | -6.9 | -8.0 | -15.9 | -4.6 | 30.2 | 38.5 |
| 11 | -8.0 | 0.0 | -17.4 | -9.9 | 31.3 | 22.2 |
| 13 | -2.6 | -2.9 | -19.6 | 4.0 | 24.6 | 29.4 |
| 15 | -3.3 | -11.8 | -11.4 | 11.4 | 45.8 | 42.1 |
| 17 | -7.4 | -18.4 | -16.8 | 20.4 | 34.7 | 49.7 |
| 19 | -16.4 | -10.5 | -22.2 | 16.1 | 41.1 | 36.9 |
| 21 | -10.4 | -1.5 | -21.1 | 20.6 | 39.7 | 27.9 |
| 23 | -8.6 | -10.3 | -0.3 | 15.4 | 49.8 | 25.1 |
| 25 | -13.6 | -12.3 | -12.1 | 5.7 | 61.8 | 41.3 |
| 27 | -25.2 | -12.4 | -14.4 | 24.7 | 77.1 | 51.1 |
| 29 | -17.4 | -14.2 | -13.3 | 27.0 | 72.2 | 45.0 |
| 31 | -12.8 | -12.5 | -13.9 | 27.9 | 84.2 | 43.1 |
| 33 | -20.0 | -12.7 | -12.2 | 18.5 | 85.0 | 39.1 |
| 35 | -17.2 | -19.7 | -6.6 | 11.4 | 78.3 | 46.0 |
| 37 | -16.2 | -11.8 | -2.3 | 19.1 | 68.4 | 51.8 |
| 39 | -12.0 | -9.3 | -9.4 | 26.4 | 81.6 | 46.3 |

The mean of the last three values, over the heat of melting of 149 meV per atom, is the run's rise, which is about the share of the box that melted between those times. It misses what melted sooner, so it can be small in a hot run whose slab has gone. Its error is from the scatter between successive values, taken 1.6 times since they are correlated. The table also gives the share of each element's atoms in the slab that ended within 1.5 Å of where they began, and the share of the melt's atoms within 0.7 Å of the crystal's lattice, carried on beyond its faces, at the start and at the end. A run melts if its rise is over 6% and over twice its error. If instead no element kept 30% of its places, its slab counts as gone, by melting while it settled, provided that a colder run melted. Otherwise it has only left its places, as sliding would do too. It grows if half the melt ends on the lattice, or if the enthalpy fell by 6% and the share on the lattice rose by 10 points, since a cold melt also gives out heat by relaxing.

| T (K) | Rise (%) | Be kept (%) | F kept (%) | Cr kept (%) | Pt kept (%) | Melt on the lattice (%) | Verdict |
| --- | --- | --- | --- | --- | --- | --- | --- |
| 1230 | -10 ± 3 | 81 | 89 | 94 | 93 | 8 to 7 | steady |
| 1390 | -9 ± 4 | 83 | 87 | 94 | 86 | 5 to 10 | steady |
| 1540 | -4 ± 4 | 83 | 81 | 85 | 81 | 8 to 8 | steady |
| 1690 | 13 ± 5 | 44 | 44 | 60 | 44 | 9 to 8 | melts |
| 1850 | 51 ± 7 | 0 | 0 | 1 | 0 | 8 to 3 | melts |
| 2000 | 32 ± 9 | 0 | 0 | 1 | 0 | 7 to 4 | melts |

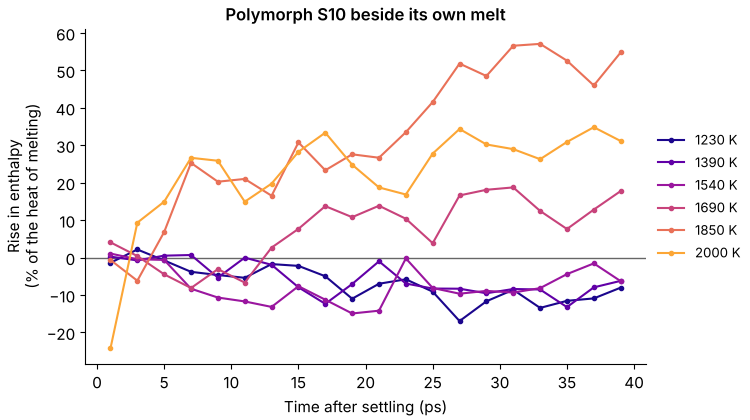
The enthalpy of a box of polymorph S10 and its melt against time, at 6 temperatures, from each run's start and as a share of the heat of melting. A rising line is melting, and a falling one is growth or a relaxing melt. A level line is a slab that neither melts nor grows, or one that has already gone.

Beside its own melt it melted from 1690 K, and at 1540 K did not clearly melt in 40 ps. It was never seen to grow, so the melting point may be well below 1690 K, and below runs in which the slab stood. A complex crystal grows far more slowly than it melts, and a slab this thin can melt a little below the bulk. This is melting to a liquid of the same composition, and a real sample may first split into other compounds, which takes longer than any of these runs.

### Runs at fixed temperatures

Independent runs began from the crystal at rest. Each settled for 10 ps and was measured for 20 ps at zero pressure, and then ran for 20 ps in its mean cell with a weak thermostat, so that the vibrations are undisturbed. The temperatures were chosen from the runs above. The enthalpy is measured from the crystal at rest, and errors are from five blocks.

| T set (K) | T found (K) | Enthalpy (meV/atom) | V (Å³/atom) | a (Å) | b (Å) | c (Å) | α (°) | β (°) | γ (°) |
| --- | --- | --- | --- | --- | --- | --- | --- | --- | --- |
| 300 | 303 | 79.2 ± 0.7 | 12.023 ± 0.006 | 4.498 ± 0.003 | 4.830 ± 0.001 | 18.839 ± 0.009 | 91.18 ± 0.10 | 92.45 ± 0.08 | 90.24 ± 0.03 |
| 600 | 602 | 158.2 ± 1.9 | 12.135 ± 0.014 | 4.510 ± 0.006 | 4.852 ± 0.006 | 18.879 ± 0.023 | 91.08 ± 0.17 | 92.53 ± 0.13 | 90.28 ± 0.04 |
| 925 | 923 | 245.5 ± 1.7 | 12.288 ± 0.007 | 4.546 ± 0.003 | 4.859 ± 0.007 | 18.945 ± 0.024 | 91.63 ± 0.31 | 92.26 ± 0.20 | 90.45 ± 0.12 |
| 1250 | 1255 | 339.4 ± 3.2 | 12.513 ± 0.015 | 4.576 ± 0.011 | 4.890 ± 0.005 | 19.051 ± 0.052 | 90.46 ± 0.37 | 93.38 ± 0.21 | 90.47 ± 0.11 |
| 1550 | 1571 | 430.4 ± 4.7 | 12.683 ± 0.026 | 4.607 ± 0.004 | 4.902 ± 0.005 | 19.155 ± 0.028 | 89.48 ± 0.23 | 94.25 ± 0.10 | 90.50 ± 0.17 |

A run that is still changing shows a drift. These are successive tenths of each measured stretch, as the enthalpy in meV per atom and V in Å³ per atom.

| Tenth | 300 K | 600 K | 925 K | 1250 K | 1550 K |
| --- | --- | --- | --- | --- | --- |
| 1 | 79.6, 11.994 | 162.0, 12.108 | 253.8, 12.274 | 331.9, 12.479 | 428.1, 12.656 |
| 2 | 79.7, 12.014 | 161.7, 12.084 | 240.9, 12.323 | 331.7, 12.581 | 428.4, 12.680 |
| 3 | 78.2, 12.028 | 156.1, 12.096 | 239.7, 12.314 | 339.2, 12.472 | 434.5, 12.644 |
| 4 | 82.5, 12.027 | 155.2, 12.158 | 237.9, 12.297 | 331.3, 12.446 | 435.8, 12.668 |
| 5 | 81.1, 12.005 | 162.0, 12.170 | 247.2, 12.278 | 339.6, 12.482 | 445.9, 12.738 |
| 6 | 77.1, 12.079 | 164.2, 12.191 | 245.4, 12.310 | 357.3, 12.624 | 445.9, 12.834 |
| 7 | 80.3, 12.046 | 153.4, 12.143 | 245.9, 12.313 | 358.2, 12.566 | 426.4, 12.619 |
| 8 | 80.2, 11.999 | 151.7, 12.111 | 247.1, 12.244 | 332.0, 12.456 | 413.5, 12.663 |
| 9 | 77.8, 12.034 | 156.1, 12.148 | 246.0, 12.269 | 331.7, 12.482 | 422.2, 12.690 |
| 10 | 75.1, 11.999 | 159.7, 12.141 | 251.0, 12.260 | 340.6, 12.545 | 423.4, 12.637 |

Straight lines were put through the runs at 300, 600, 925, 1250 and 1550 K. They take the two coldest runs, and further ones for as long as the framework stands, no element diffuses and the relaxed frame stays within 3 meV per atom of the coldest's (below). A line's slope is Σ (T − T̄) y / Σ (T − T̄)², where T is the temperature found and Σ (T − T̄)² = 1017265 K². With y = ln V, the volume's expansion is 43.971/1017265 = 43 ± 2 × 10⁻⁶/K. The same for a, b and c gives 20 ± 1, 12 ± 1 and 13 ± 1 × 10⁻⁶/K. With y the enthalpy in meV, the heat capacity is 281931/1017265 = 0.2771 meV/K per atom, or 3.22 ± 0.04 k. The errors are from the blocks' errors, or from the points' scatter about the line where that is larger. These are means over that range with classical nuclei, and a classical harmonic crystal has exactly 3 k.

### Whether it survives

The last frame of each run was relaxed at 0 K, cell and all. A crystal that only vibrated returns to its starting energy, one that gathered defects ends above it, and an end below it is a lower structure or distortion that this box can hold. The framework counts as standing if the order's mean over the atoms is over 0.2 and some element's is over 0.3.

| T (K) | Be order | F order | Cr order | Pt order | Mean order | Relaxed energy (meV/atom) | Relaxed V (Å³/atom) | Atoms off their sites |
| --- | --- | --- | --- | --- | --- | --- | --- | --- |
| 300 | 0.99 | 0.96 | 1.00 | 0.99 | 0.97 | 0.0 | 11.898 | 0 |
| 600 | 0.98 | 0.91 | 0.99 | 0.98 | 0.93 | 0.0 | 11.896 | 0 |
| 925 | 0.97 | 0.86 | 0.97 | 0.97 | 0.89 | 0.0 | 11.889 | 0 |
| 1250 | 0.87 | 0.78 | 0.96 | 0.94 | 0.83 | 0.6 | 11.925 | 6 Be, 6 F |
| 1550 | 0.68 | 0.70 | 0.96 | 0.92 | 0.75 | -0.1 | 11.908 | 18 Be |

The framework stood for 50 ps at 300, 600, 925, 1250 and 1550 K. Relaxed at 0 K, the last frame from 300, 600 and 925 K returned to the starting structure. That from 1250 K ended 0.6 meV per atom above the starting structure, with 12 atoms more than 0.7 Å from any starting site of their element. That from 1550 K ended level with the starting structure, with 18 atoms more than 0.7 Å from any starting site of their element. No element's own diffusion was resolved while the framework stood.

### Thermal motion

The atoms' paths were followed over the last 40 ps of each run.

The mean squared displacement of Be, in Å²:

| Time (ps) | 300 K | 600 K | 925 K | 1250 K | 1550 K |
| --- | --- | --- | --- | --- | --- |
| 0.05 | 0.025 | 0.050 | 0.077 | 0.106 | 0.136 |
| 0.10 | 0.042 | 0.084 | 0.130 | 0.177 | 0.221 |
| 0.15 | 0.043 | 0.091 | 0.142 | 0.204 | 0.257 |
| 0.25 | 0.037 | 0.081 | 0.129 | 0.200 | 0.263 |
| 0.45 | 0.037 | 0.077 | 0.126 | 0.188 | 0.254 |
| 0.75 | 0.039 | 0.081 | 0.126 | 0.194 | 0.260 |
| 1.35 | 0.037 | 0.078 | 0.127 | 0.195 | 0.265 |
| 2.30 | 0.035 | 0.076 | 0.120 | 0.195 | 0.282 |
| 4.00 | 0.036 | 0.075 | 0.114 | 0.221 | 0.309 |
| 6.00 | 0.035 | 0.081 | 0.123 | 0.256 | 0.373 |
| 8.00 | 0.036 | 0.077 | 0.127 | 0.254 | 0.382 |
| 10.00 | 0.034 | 0.078 | 0.122 | 0.268 | 0.367 |
| 12.00 | 0.036 | 0.085 | 0.119 | 0.283 | 0.329 |
| 14.00 | 0.035 | 0.077 | 0.124 | 0.276 | 0.332 |
| 16.00 | 0.040 | 0.081 | 0.138 | 0.326 | 0.278 |

The mean squared displacement of F, in Å²:

| Time (ps) | 300 K | 600 K | 925 K | 1250 K | 1550 K |
| --- | --- | --- | --- | --- | --- |
| 0.05 | 0.043 | 0.086 | 0.138 | 0.190 | 0.235 |
| 0.10 | 0.061 | 0.125 | 0.199 | 0.280 | 0.348 |
| 0.15 | 0.062 | 0.128 | 0.202 | 0.291 | 0.367 |
| 0.25 | 0.056 | 0.116 | 0.182 | 0.271 | 0.353 |
| 0.45 | 0.054 | 0.109 | 0.176 | 0.259 | 0.343 |
| 0.75 | 0.054 | 0.113 | 0.177 | 0.261 | 0.333 |
| 1.35 | 0.054 | 0.110 | 0.177 | 0.261 | 0.348 |
| 2.30 | 0.050 | 0.105 | 0.168 | 0.260 | 0.348 |
| 4.00 | 0.053 | 0.106 | 0.173 | 0.278 | 0.369 |
| 6.00 | 0.049 | 0.108 | 0.169 | 0.292 | 0.385 |
| 8.00 | 0.053 | 0.109 | 0.174 | 0.294 | 0.401 |
| 10.00 | 0.052 | 0.115 | 0.173 | 0.300 | 0.387 |
| 12.00 | 0.052 | 0.115 | 0.174 | 0.307 | 0.363 |
| 14.00 | 0.049 | 0.108 | 0.189 | 0.301 | 0.378 |
| 16.00 | 0.053 | 0.105 | 0.173 | 0.335 | 0.352 |

The mean squared displacement of Cr, in Å²:

| Time (ps) | 300 K | 600 K | 925 K | 1250 K | 1550 K |
| --- | --- | --- | --- | --- | --- |
| 0.05 | 0.015 | 0.032 | 0.051 | 0.071 | 0.089 |
| 0.10 | 0.026 | 0.053 | 0.084 | 0.117 | 0.147 |
| 0.15 | 0.025 | 0.054 | 0.086 | 0.123 | 0.161 |
| 0.25 | 0.022 | 0.046 | 0.074 | 0.107 | 0.144 |
| 0.45 | 0.023 | 0.048 | 0.080 | 0.116 | 0.155 |
| 0.75 | 0.023 | 0.048 | 0.076 | 0.110 | 0.135 |
| 1.35 | 0.022 | 0.046 | 0.078 | 0.109 | 0.145 |
| 2.30 | 0.021 | 0.043 | 0.072 | 0.102 | 0.137 |
| 4.00 | 0.023 | 0.045 | 0.075 | 0.108 | 0.147 |
| 6.00 | 0.020 | 0.046 | 0.073 | 0.112 | 0.150 |
| 8.00 | 0.022 | 0.045 | 0.076 | 0.115 | 0.143 |
| 10.00 | 0.022 | 0.050 | 0.075 | 0.114 | 0.141 |
| 12.00 | 0.021 | 0.052 | 0.070 | 0.111 | 0.140 |
| 14.00 | 0.021 | 0.042 | 0.091 | 0.111 | 0.149 |
| 16.00 | 0.025 | 0.046 | 0.081 | 0.119 | 0.147 |

The mean squared displacement of Pt, in Å²:

| Time (ps) | 300 K | 600 K | 925 K | 1250 K | 1550 K |
| --- | --- | --- | --- | --- | --- |
| 0.05 | 0.007 | 0.016 | 0.024 | 0.034 | 0.042 |
| 0.10 | 0.020 | 0.042 | 0.065 | 0.094 | 0.117 |
| 0.15 | 0.028 | 0.061 | 0.093 | 0.138 | 0.177 |
| 0.25 | 0.035 | 0.075 | 0.115 | 0.173 | 0.234 |
| 0.45 | 0.020 | 0.040 | 0.067 | 0.104 | 0.153 |
| 0.75 | 0.024 | 0.054 | 0.084 | 0.124 | 0.159 |
| 1.35 | 0.024 | 0.049 | 0.078 | 0.119 | 0.167 |
| 2.30 | 0.019 | 0.045 | 0.069 | 0.115 | 0.156 |
| 4.00 | 0.023 | 0.045 | 0.077 | 0.124 | 0.158 |
| 6.00 | 0.020 | 0.044 | 0.069 | 0.125 | 0.156 |
| 8.00 | 0.025 | 0.046 | 0.075 | 0.123 | 0.166 |
| 10.00 | 0.022 | 0.054 | 0.079 | 0.114 | 0.166 |
| 12.00 | 0.024 | 0.048 | 0.079 | 0.120 | 0.153 |
| 14.00 | 0.024 | 0.045 | 0.081 | 0.115 | 0.160 |
| 16.00 | 0.022 | 0.048 | 0.073 | 0.112 | 0.165 |

U is the variance of an atom's position along one direction, for the atoms that kept to one site, with their mean position over each picosecond within 1 Å of it, and B = 8π²U is the thermal factor that diffraction would measure. Their errors are from the scatter among copies of one site, and from how far the run was off its temperature, and are doubled, since the copies don't move independently. The counts and the furthest move compare an atom's mean position in the last picosecond with that in the first, so they leave out vibration and fast turning. D is a sixth of the slope of the mean squared displacement, between a tenth and four tenths of the run. It is resolved if it's over three times its error, from resampling the atoms, and ten atoms went beyond 2 Å, or if it's over twice its error and five went beyond 6 Å. The element then diffuses if two went beyond 6 Å, and otherwise D is an upper limit. Short of that, it changes place if any atom went beyond 2 Å, and strays if over a quarter of its atoms didn't keep to one site. Otherwise it vibrates, off its site if half its atoms ended over 0.5 Å from any.

| T (K) | Element | Atoms | Kept one site | Median from a site (Å) | U (Å²) | B (Å²) | Over 2 Å | Over 6 Å | Furthest (Å) | D (cm²/s) | Verdict |
| --- | --- | --- | --- | --- | --- | --- | --- | --- | --- | --- | --- |
| 300 | Be | 18 | 18 | 0.04 | 0.0061 ± 0.0002 | 0.48 ± 0.01 | 0 | 0 | 0.1 | not resolved | vibrates |
| 300 | F | 216 | 216 | 0.02 | 0.0088 ± 0.0002 | 0.69 ± 0.02 | 0 | 0 | 0.1 | not resolved | vibrates |
| 300 | Cr | 36 | 36 | 0.02 | 0.0038 ± 0.0001 | 0.30 ± 0.01 | 0 | 0 | 0.1 | not resolved | vibrates |
| 300 | Pt | 36 | 36 | 0.01 | 0.0038 ± 0.0001 | 0.30 ± 0.01 | 0 | 0 | 0.1 | not resolved | vibrates |
| 600 | Be | 18 | 18 | 0.06 | 0.0131 ± 0.0001 | 1.03 ± 0.01 | 0 | 0 | 0.1 | not resolved | vibrates |
| 600 | F | 216 | 216 | 0.04 | 0.0183 ± 0.0002 | 1.44 ± 0.01 | 0 | 0 | 0.1 | not resolved | vibrates |
| 600 | Cr | 36 | 36 | 0.03 | 0.0079 ± 0.0001 | 0.62 ± 0.01 | 0 | 0 | 0.0 | not resolved | vibrates |
| 600 | Pt | 36 | 36 | 0.03 | 0.0081 ± 0.0002 | 0.64 ± 0.02 | 0 | 0 | 0.0 | not resolved | vibrates |
| 925 | Be | 18 | 18 | 0.05 | 0.0208 ± 0.0004 | 1.64 ± 0.03 | 0 | 0 | 0.1 | not resolved | vibrates |
| 925 | F | 216 | 216 | 0.04 | 0.0292 ± 0.0002 | 2.30 ± 0.02 | 0 | 0 | 0.2 | not resolved | vibrates |
| 925 | Cr | 36 | 36 | 0.02 | 0.0127 ± 0.0001 | 1.00 ± 0.01 | 0 | 0 | 0.1 | not resolved | vibrates |
| 925 | Pt | 36 | 36 | 0.02 | 0.0128 ± 0.0003 | 1.01 ± 0.03 | 0 | 0 | 0.1 | not resolved | vibrates |
| 1250 | Be | 18 | 18 | 0.23 | 0.0463 ± 0.0044 | 3.66 ± 0.35 | 0 | 0 | 0.6 | not resolved | vibrates |
| 1250 | F | 216 | 198 | 0.12 | 0.0415 ± 0.0005 | 3.28 ± 0.04 | 0 | 0 | 1.5 | not resolved | vibrates |
| 1250 | Cr | 36 | 36 | 0.10 | 0.0183 ± 0.0003 | 1.44 ± 0.02 | 0 | 0 | 0.1 | not resolved | vibrates |
| 1250 | Pt | 36 | 36 | 0.05 | 0.0194 ± 0.0004 | 1.53 ± 0.03 | 0 | 0 | 0.1 | not resolved | vibrates |
| 1550 | Be | 18 | 17 | 0.82 | 0.0511 ± 0.0041 | 4.03 ± 0.32 | 0 | 0 | 0.2 | not resolved | vibrates off its site |
| 1550 | F | 216 | 198 | 0.24 | 0.0527 ± 0.0015 | 4.16 ± 0.12 | 0 | 0 | 0.3 | not resolved | vibrates |
| 1550 | Cr | 36 | 36 | 0.23 | 0.0236 ± 0.0007 | 1.86 ± 0.05 | 0 | 0 | 0.1 | not resolved | vibrates |
| 1550 | Pt | 36 | 36 | 0.09 | 0.0263 ± 0.0008 | 2.08 ± 0.07 | 0 | 0 | 0.2 | not resolved | vibrates |

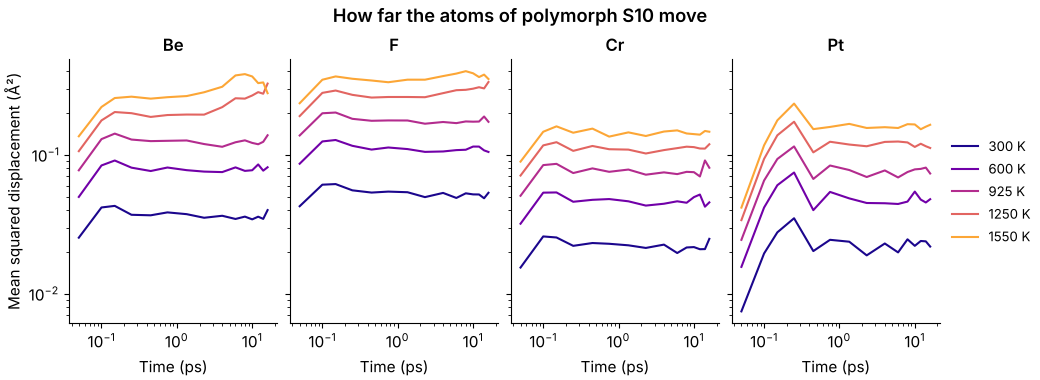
Each element's mean squared displacement against time in polymorph S10, with no defects put in. A level line is bounded motion, such as vibration or a group's turning, and one that keeps rising is hopping, diffusion or the sliding of layers or chains.

### Radial distributions

g(r) is the density of one element's atoms at a distance r from another's, over their mean density. It was gathered in the mean cell in steps of 0.05 Å, and is printed in steps of 0.1 Å from the first that isn't empty.

At 300 K:

| r (Å) | Be–Be | Be–F | Be–Cr | Be–Pt | F–F | F–Cr | F–Pt | Cr–Cr | Cr–Pt | Pt–Pt |
| --- | --- | --- | --- | --- | --- | --- | --- | --- | --- | --- |
| 1.45 | 0 | 4.17 | 0 | 0 | 0 | 0 | 0 | 0 | 0 | 0 |
| 1.55 | 0 | 16.07 | 0 | 0 | 0 | 0 | 0 | 0 | 0 | 0 |
| 1.65 | 0 | 2.46 | 0 | 0 | 0 | 0 | 0 | 0 | 0 | 0 |
| 1.75 | 0 | 0.06 | 0 | 0 | 0 | 0.14 | 0 | 0 | 0 | 0 |
| 1.85 | 0 | 0 | 0 | 0 | 0 | 9.15 | 0.54 | 0 | 0 | 0 |
| 1.95 | 0 | 0 | 0 | 0 | 0 | 11.98 | 5.33 | 0 | 0 | 0 |
| 2.05 | 0 | 0 | 0 | 0 | 0 | 0.95 | 4.06 | 0 | 0 | 0 |
| 2.15 | 0 | 0 | 0 | 0 | 0 | 0.01 | 2.46 | 0 | 0 | 0 |
| 2.25 | 0 | 0 | 0 | 0 | 0.01 | 0 | 0.67 | 0 | 0 | 0 |
| 2.35 | 0 | 0 | 0 | 0 | 0.19 | 0 | 0.04 | 0 | 0 | 0 |
| 2.45 | 0 | 0 | 0 | 0 | 1.11 | 0 | 0 | 0 | 0 | 2.57 |
| 2.55 | 0.11 | 0 | 0 | 0 | 2.50 | 0 | 0 | 0 | 0 | 13.88 |
| 2.65 | 2.09 | 0 | 0 | 0 | 3.88 | 0 | 0 | 0 | 0 | 2.31 |
| 2.75 | 16.34 | 0.02 | 0 | 0 | 4.20 | 0 | 0.06 | 0 | 0 | 0.01 |
| 2.85 | 19.40 | 0.14 | 0 | 0 | 3.08 | 0 | 0.43 | 0 | 0 | 0 |
| 2.95 | 3.28 | 0.56 | 0 | 0 | 1.76 | 0.03 | 0.45 | 0 | 0 | 0 |
| 3.05 | 0.04 | 1.00 | 0.14 | 0.14 | 1.05 | 0.14 | 0.46 | 0 | 0 | 0 |
| 3.15 | 0 | 1.29 | 1.46 | 1.34 | 0.53 | 0.33 | 0.64 | 0 | 0 | 0.02 |
| 3.25 | 0 | 2.03 | 2.15 | 2.50 | 0.25 | 0.56 | 0.90 | 0 | 0.03 | 0.86 |
| 3.35 | 0 | 2.10 | 1.86 | 2.28 | 0.13 | 1.14 | 1.29 | 0.16 | 0.34 | 4.63 |
| 3.45 | 0 | 1.61 | 1.53 | 1.15 | 0.12 | 1.88 | 1.64 | 4.54 | 0.99 | 1.62 |
| 3.55 | 0.06 | 1.18 | 0.29 | 0.08 | 0.20 | 2.09 | 1.50 | 14.18 | 1.54 | 0.06 |
| 3.65 | 0.81 | 1.34 | 0 | 0 | 0.35 | 2.21 | 1.21 | 6.37 | 3.74 | 0 |
| 3.75 | 5.15 | 1.69 | 0 | 0.03 | 0.81 | 2.02 | 1.24 | 0.41 | 2.36 | 0.10 |
| 3.85 | 7.86 | 1.45 | 0 | 0.14 | 1.14 | 1.12 | 1.19 | 0.01 | 0.24 | 1.50 |
| 3.95 | 5.87 | 1.39 | 0.02 | 0.86 | 0.93 | 0.55 | 0.80 | 0 | 0.01 | 2.96 |
| 4.05 | 1.47 | 1.26 | 0.28 | 1.76 | 0.60 | 0.48 | 0.59 | 0 | 0 | 1.38 |
| 4.15 | 0.53 | 1.17 | 1.47 | 1.37 | 0.44 | 0.90 | 0.66 | 0 | 0 | 1.30 |
| 4.25 | 0.20 | 1.04 | 2.99 | 0.59 | 0.39 | 1.67 | 0.94 | 0.03 | 0.03 | 0.43 |
| 4.35 | 2.23 | 0.76 | 3.08 | 0.12 | 0.60 | 2.00 | 1.14 | 0.75 | 0.40 | 1.15 |
| 4.45 | 5.80 | 0.54 | 1.93 | 0.19 | 0.98 | 1.63 | 1.22 | 3.37 | 1.06 | 4.96 |
| 4.55 | 5.96 | 0.41 | 0.87 | 0.49 | 1.31 | 1.41 | 1.46 | 3.27 | 1.04 | 4.86 |
| 4.65 | 3.18 | 0.44 | 0.35 | 0.70 | 1.57 | 1.25 | 1.61 | 0.88 | 0.92 | 1.43 |
| 4.75 | 4.29 | 0.43 | 0.44 | 0.42 | 1.82 | 0.80 | 1.08 | 2.14 | 1.22 | 2.20 |
| 4.85 | 4.77 | 0.41 | 0.71 | 0.21 | 1.86 | 0.37 | 0.76 | 3.42 | 0.91 | 3.08 |
| 4.95 | 2.94 | 0.68 | 0.45 | 0.47 | 1.48 | 0.20 | 0.58 | 1.10 | 0.73 | 1.16 |
| 5.05 | 0.58 | 1.12 | 0.60 | 0.80 | 1.09 | 0.19 | 0.57 | 0.06 | 1.23 | 0.16 |
| 5.15 | 0.08 | 1.21 | 1.20 | 0.99 | 1.15 | 0.34 | 0.72 | 0 | 0.98 | 0.01 |
| 5.25 | 0 | 1.24 | 0.98 | 0.58 | 1.35 | 0.84 | 0.79 | 0 | 0.86 | 0.05 |
| 5.35 | 0 | 1.35 | 0.75 | 0.14 | 1.30 | 1.36 | 0.88 | 0 | 1.04 | 0.50 |
| 5.45 | 0 | 1.17 | 1.23 | 0.14 | 1.10 | 1.10 | 1.00 | 0 | 0.50 | 1.34 |
| 5.55 | 0 | 1.02 | 1.65 | 0.52 | 0.91 | 0.80 | 1.00 | 0 | 0.24 | 0.75 |
| 5.65 | 0 | 1.15 | 1.06 | 0.51 | 0.69 | 0.95 | 0.94 | 0 | 0.65 | 0.10 |
| 5.75 | 0 | 1.53 | 0.87 | 0.15 | 0.53 | 1.38 | 1.05 | 0 | 1.39 | 0 |
| 5.85 | 0 | 1.67 | 0.99 | 0.19 | 0.46 | 1.62 | 1.21 | 0 | 1.86 | 0.03 |
| 5.95 | 0 | 1.60 | 0.81 | 0.44 | 0.53 | 1.23 | 1.18 | 0 | 1.55 | 0.32 |

At 600 K:

| r (Å) | Be–Be | Be–F | Be–Cr | Be–Pt | F–F | F–Cr | F–Pt | Cr–Cr | Cr–Pt | Pt–Pt |
| --- | --- | --- | --- | --- | --- | --- | --- | --- | --- | --- |
| 1.35 | 0 | 0.08 | 0 | 0 | 0 | 0 | 0 | 0 | 0 | 0 |
| 1.45 | 0 | 5.21 | 0 | 0 | 0 | 0 | 0 | 0 | 0 | 0 |
| 1.55 | 0 | 13.19 | 0 | 0 | 0 | 0 | 0 | 0 | 0 | 0 |
| 1.65 | 0 | 3.94 | 0 | 0 | 0 | 0 | 0 | 0 | 0 | 0 |
| 1.75 | 0 | 0.38 | 0 | 0 | 0 | 0.73 | 0 | 0 | 0 | 0 |
| 1.85 | 0 | 0.03 | 0 | 0 | 0 | 8.48 | 0.82 | 0 | 0 | 0 |
| 1.95 | 0 | 0 | 0 | 0 | 0 | 10.37 | 4.82 | 0 | 0 | 0 |
| 2.05 | 0 | 0 | 0 | 0 | 0 | 2.45 | 4.11 | 0 | 0 | 0 |
| 2.15 | 0 | 0 | 0 | 0 | 0 | 0.21 | 2.24 | 0 | 0 | 0 |
| 2.25 | 0 | 0 | 0 | 0 | 0.07 | 0.01 | 0.93 | 0 | 0 | 0 |
| 2.35 | 0 | 0 | 0 | 0 | 0.42 | 0 | 0.18 | 0 | 0 | 0.08 |
| 2.45 | 0 | 0 | 0 | 0 | 1.40 | 0 | 0.04 | 0 | 0 | 4.25 |
| 2.55 | 0.39 | 0 | 0 | 0 | 2.60 | 0 | 0.01 | 0 | 0 | 10.60 |
| 2.65 | 3.97 | 0.02 | 0 | 0 | 3.37 | 0 | 0.02 | 0 | 0 | 3.63 |
| 2.75 | 13.78 | 0.06 | 0 | 0 | 3.53 | 0 | 0.15 | 0 | 0 | 0.33 |
| 2.85 | 15.25 | 0.21 | 0.01 | 0.01 | 2.84 | 0.01 | 0.37 | 0 | 0 | 0.02 |
| 2.95 | 6.84 | 0.54 | 0.06 | 0.09 | 1.92 | 0.07 | 0.48 | 0 | 0 | 0 |
| 3.05 | 1.07 | 0.94 | 0.23 | 0.39 | 1.17 | 0.17 | 0.49 | 0 | 0 | 0 |
| 3.15 | 0.04 | 1.34 | 1.19 | 1.32 | 0.69 | 0.39 | 0.68 | 0 | 0 | 0.12 |
| 3.25 | 0 | 1.69 | 1.86 | 2.18 | 0.42 | 0.63 | 0.96 | 0.03 | 0.10 | 1.39 |
| 3.35 | 0.03 | 1.73 | 2.10 | 1.86 | 0.27 | 1.13 | 1.21 | 0.73 | 0.40 | 3.32 |
| 3.45 | 0.09 | 1.64 | 1.39 | 1.32 | 0.23 | 1.58 | 1.43 | 4.91 | 0.83 | 1.96 |
| 3.55 | 0.34 | 1.55 | 0.55 | 0.35 | 0.26 | 2.01 | 1.46 | 10.21 | 1.79 | 0.44 |
| 3.65 | 1.91 | 1.45 | 0.06 | 0.04 | 0.38 | 2.05 | 1.37 | 7.78 | 2.86 | 0.02 |
| 3.75 | 4.07 | 1.50 | 0.01 | 0.10 | 0.71 | 1.85 | 1.19 | 1.89 | 2.44 | 0.30 |
| 3.85 | 5.73 | 1.52 | 0.02 | 0.28 | 0.96 | 1.27 | 1.05 | 0.19 | 0.76 | 1.30 |
| 3.95 | 5.29 | 1.53 | 0.14 | 0.64 | 0.87 | 0.82 | 0.85 | 0 | 0.09 | 2.37 |
| 4.05 | 2.78 | 1.36 | 0.56 | 1.20 | 0.65 | 0.71 | 0.75 | 0 | 0.01 | 1.76 |
| 4.15 | 1.30 | 1.12 | 1.44 | 1.27 | 0.51 | 0.98 | 0.73 | 0.02 | 0.02 | 1.27 |
| 4.25 | 1.11 | 0.89 | 2.25 | 0.91 | 0.54 | 1.43 | 0.86 | 0.18 | 0.13 | 0.93 |
| 4.35 | 2.33 | 0.71 | 2.64 | 0.42 | 0.69 | 1.69 | 1.06 | 1.01 | 0.44 | 1.74 |
| 4.45 | 4.68 | 0.57 | 1.92 | 0.33 | 0.96 | 1.63 | 1.18 | 2.62 | 0.88 | 3.67 |
| 4.55 | 5.27 | 0.52 | 1.36 | 0.48 | 1.19 | 1.43 | 1.45 | 2.80 | 0.97 | 3.85 |
| 4.65 | 4.03 | 0.47 | 0.62 | 0.56 | 1.47 | 1.21 | 1.46 | 1.79 | 1.01 | 2.80 |
| 4.75 | 3.89 | 0.48 | 0.60 | 0.46 | 1.65 | 0.89 | 1.13 | 1.94 | 1.01 | 2.05 |
| 4.85 | 4.03 | 0.52 | 0.53 | 0.38 | 1.66 | 0.57 | 0.85 | 2.37 | 0.97 | 2.32 |
| 4.95 | 2.81 | 0.69 | 0.51 | 0.55 | 1.52 | 0.29 | 0.72 | 1.70 | 0.86 | 1.51 |
| 5.05 | 1.63 | 1.00 | 0.63 | 0.65 | 1.32 | 0.26 | 0.64 | 0.51 | 1.01 | 0.61 |
| 5.15 | 0.44 | 1.15 | 0.86 | 0.75 | 1.27 | 0.41 | 0.69 | 0.11 | 1.09 | 0.19 |
| 5.25 | 0.09 | 1.16 | 1.05 | 0.50 | 1.25 | 0.78 | 0.78 | 0.01 | 0.95 | 0.18 |
| 5.35 | 0.01 | 1.28 | 1.00 | 0.37 | 1.22 | 1.12 | 0.87 | 0 | 0.90 | 0.61 |
| 5.45 | 0 | 1.22 | 1.17 | 0.29 | 1.08 | 1.11 | 0.97 | 0 | 0.65 | 0.82 |
| 5.55 | 0 | 1.16 | 1.34 | 0.37 | 0.92 | 0.92 | 0.98 | 0 | 0.41 | 0.68 |
| 5.65 | 0 | 1.21 | 1.20 | 0.38 | 0.75 | 0.99 | 1.00 | 0 | 0.66 | 0.36 |
| 5.75 | 0 | 1.35 | 1.03 | 0.31 | 0.61 | 1.23 | 1.03 | 0 | 1.14 | 0.09 |
| 5.85 | 0 | 1.54 | 1.00 | 0.24 | 0.56 | 1.41 | 1.12 | 0 | 1.54 | 0.11 |
| 5.95 | 0 | 1.49 | 0.87 | 0.30 | 0.57 | 1.22 | 1.11 | 0 | 1.65 | 0.29 |

At 925 K:

| r (Å) | Be–Be | Be–F | Be–Cr | Be–Pt | F–F | F–Cr | F–Pt | Cr–Cr | Cr–Pt | Pt–Pt |
| --- | --- | --- | --- | --- | --- | --- | --- | --- | --- | --- |
| 1.35 | 0 | 0.39 | 0 | 0 | 0 | 0 | 0 | 0 | 0 | 0 |
| 1.45 | 0 | 6.03 | 0 | 0 | 0 | 0 | 0 | 0 | 0 | 0 |
| 1.55 | 0 | 10.39 | 0 | 0 | 0 | 0 | 0 | 0 | 0 | 0 |
| 1.65 | 0 | 4.78 | 0 | 0 | 0 | 0.02 | 0 | 0 | 0 | 0 |
| 1.75 | 0 | 1.11 | 0 | 0 | 0 | 1.40 | 0.02 | 0 | 0 | 0 |
| 1.85 | 0 | 0.17 | 0 | 0 | 0 | 7.81 | 1.14 | 0 | 0 | 0 |
| 1.95 | 0 | 0.02 | 0 | 0 | 0 | 8.96 | 4.18 | 0 | 0 | 0 |
| 2.05 | 0 | 0.01 | 0 | 0 | 0 | 3.35 | 3.99 | 0 | 0 | 0 |
| 2.15 | 0 | 0 | 0 | 0 | 0.02 | 0.68 | 2.32 | 0 | 0 | 0 |
| 2.25 | 0 | 0 | 0 | 0 | 0.17 | 0.13 | 1.02 | 0 | 0 | 0 |
| 2.35 | 0 | 0 | 0 | 0 | 0.67 | 0.01 | 0.37 | 0 | 0 | 0.25 |
| 2.45 | 0 | 0 | 0 | 0 | 1.54 | 0 | 0.10 | 0 | 0 | 4.30 |
| 2.55 | 0.68 | 0.02 | 0 | 0 | 2.44 | 0 | 0.04 | 0 | 0 | 8.51 |
| 2.65 | 4.35 | 0.02 | 0 | 0 | 3.06 | 0 | 0.07 | 0 | 0 | 4.96 |
| 2.75 | 10.09 | 0.14 | 0 | 0 | 3.08 | 0.01 | 0.18 | 0 | 0 | 0.81 |
| 2.85 | 13.83 | 0.23 | 0.03 | 0.01 | 2.63 | 0.02 | 0.33 | 0 | 0 | 0.10 |
| 2.95 | 8.09 | 0.55 | 0.12 | 0.13 | 1.92 | 0.09 | 0.47 | 0 | 0 | 0.03 |
| 3.05 | 3.40 | 0.92 | 0.41 | 0.52 | 1.34 | 0.22 | 0.56 | 0 | 0 | 0.06 |
| 3.15 | 0.64 | 1.18 | 0.95 | 1.15 | 0.86 | 0.44 | 0.74 | 0.02 | 0.03 | 0.34 |
| 3.25 | 0.07 | 1.50 | 1.73 | 1.97 | 0.56 | 0.70 | 0.95 | 0.16 | 0.18 | 1.18 |
| 3.35 | 0.20 | 1.62 | 2.01 | 1.87 | 0.37 | 1.06 | 1.15 | 1.41 | 0.41 | 2.75 |
| 3.45 | 0.34 | 1.65 | 1.46 | 1.38 | 0.31 | 1.44 | 1.33 | 4.32 | 0.73 | 1.89 |
| 3.55 | 0.97 | 1.63 | 0.65 | 0.45 | 0.32 | 1.78 | 1.35 | 8.05 | 1.58 | 0.86 |
| 3.65 | 2.16 | 1.53 | 0.17 | 0.24 | 0.43 | 1.79 | 1.29 | 7.30 | 2.36 | 0.24 |
| 3.75 | 3.86 | 1.58 | 0.01 | 0.27 | 0.65 | 1.72 | 1.14 | 3.58 | 2.36 | 0.37 |
| 3.85 | 4.46 | 1.54 | 0.05 | 0.49 | 0.84 | 1.38 | 1.03 | 0.83 | 1.25 | 1.33 |
| 3.95 | 4.51 | 1.47 | 0.20 | 0.82 | 0.81 | 1.10 | 0.96 | 0.14 | 0.33 | 1.86 |
| 4.05 | 2.93 | 1.33 | 0.55 | 1.06 | 0.70 | 0.98 | 0.88 | 0 | 0.06 | 1.63 |
| 4.15 | 1.99 | 1.13 | 1.31 | 1.07 | 0.59 | 1.06 | 0.82 | 0.06 | 0.05 | 1.43 |
| 4.25 | 1.70 | 0.96 | 1.95 | 0.71 | 0.61 | 1.32 | 0.86 | 0.30 | 0.20 | 1.26 |
| 4.35 | 2.05 | 0.72 | 2.12 | 0.39 | 0.73 | 1.48 | 0.96 | 0.84 | 0.49 | 1.73 |
| 4.45 | 3.42 | 0.65 | 2.01 | 0.30 | 0.93 | 1.49 | 1.15 | 1.89 | 0.74 | 2.88 |
| 4.55 | 5.25 | 0.61 | 1.49 | 0.36 | 1.19 | 1.37 | 1.24 | 2.66 | 0.94 | 3.59 |
| 4.65 | 4.57 | 0.53 | 0.99 | 0.39 | 1.39 | 1.20 | 1.34 | 2.31 | 0.85 | 3.29 |
| 4.75 | 4.60 | 0.53 | 0.72 | 0.43 | 1.54 | 1.02 | 1.21 | 2.32 | 0.97 | 2.50 |
| 4.85 | 3.46 | 0.54 | 0.53 | 0.46 | 1.53 | 0.65 | 0.98 | 1.97 | 1.02 | 2.12 |
| 4.95 | 2.64 | 0.68 | 0.54 | 0.48 | 1.48 | 0.45 | 0.84 | 1.55 | 0.91 | 1.52 |
| 5.05 | 1.63 | 0.84 | 0.58 | 0.58 | 1.36 | 0.35 | 0.73 | 0.83 | 1.04 | 0.82 |
| 5.15 | 0.99 | 1.11 | 0.82 | 0.63 | 1.29 | 0.47 | 0.74 | 0.29 | 1.03 | 0.37 |
| 5.25 | 0.35 | 1.15 | 1.09 | 0.69 | 1.25 | 0.71 | 0.72 | 0.08 | 0.92 | 0.35 |
| 5.35 | 0.13 | 1.28 | 1.10 | 0.49 | 1.18 | 0.95 | 0.85 | 0.01 | 0.91 | 0.53 |
| 5.45 | 0.05 | 1.17 | 1.25 | 0.42 | 1.09 | 1.06 | 0.91 | 0 | 0.78 | 0.71 |
| 5.55 | 0 | 1.24 | 1.23 | 0.38 | 0.95 | 1.02 | 0.97 | 0 | 0.62 | 0.62 |
| 5.65 | 0 | 1.24 | 1.09 | 0.40 | 0.82 | 1.00 | 0.95 | 0 | 0.69 | 0.38 |
| 5.75 | 0 | 1.28 | 1.02 | 0.35 | 0.69 | 1.13 | 1.01 | 0 | 1.07 | 0.21 |
| 5.85 | 0 | 1.34 | 0.96 | 0.28 | 0.64 | 1.25 | 1.07 | 0 | 1.34 | 0.13 |
| 5.95 | 0 | 1.40 | 0.91 | 0.28 | 0.63 | 1.22 | 1.07 | 0 | 1.45 | 0.23 |

At 1250 K:

| r (Å) | Be–Be | Be–F | Be–Cr | Be–Pt | F–F | F–Cr | F–Pt | Cr–Cr | Cr–Pt | Pt–Pt |
| --- | --- | --- | --- | --- | --- | --- | --- | --- | --- | --- |
| 1.25 | 0 | 0.01 | 0 | 0 | 0 | 0 | 0 | 0 | 0 | 0 |
| 1.35 | 0 | 0.74 | 0 | 0 | 0 | 0 | 0 | 0 | 0 | 0 |
| 1.45 | 0 | 6.02 | 0 | 0 | 0 | 0 | 0 | 0 | 0 | 0 |
| 1.55 | 0 | 9.33 | 0 | 0 | 0 | 0 | 0 | 0 | 0 | 0 |
| 1.65 | 0 | 5.10 | 0 | 0 | 0 | 0.08 | 0 | 0 | 0 | 0 |
| 1.75 | 0 | 1.56 | 0 | 0 | 0 | 1.90 | 0.06 | 0 | 0 | 0 |
| 1.85 | 0 | 0.31 | 0 | 0 | 0 | 7.46 | 1.33 | 0 | 0 | 0 |
| 1.95 | 0 | 0.05 | 0 | 0 | 0 | 7.84 | 3.94 | 0 | 0 | 0 |
| 2.05 | 0 | 0.01 | 0 | 0 | 0.01 | 3.89 | 3.76 | 0 | 0 | 0 |
| 2.15 | 0 | 0 | 0 | 0 | 0.06 | 1.10 | 2.28 | 0 | 0 | 0 |
| 2.25 | 0 | 0 | 0 | 0 | 0.28 | 0.30 | 1.08 | 0 | 0 | 0 |
| 2.35 | 0 | 0.01 | 0 | 0 | 0.85 | 0.04 | 0.51 | 0 | 0 | 0.69 |
| 2.45 | 0.18 | 0.01 | 0 | 0 | 1.68 | 0.01 | 0.22 | 0 | 0 | 3.52 |
| 2.55 | 1.72 | 0.02 | 0 | 0 | 2.36 | 0 | 0.10 | 0 | 0 | 7.52 |
| 2.65 | 4.11 | 0.06 | 0 | 0 | 2.78 | 0.01 | 0.11 | 0 | 0 | 4.99 |
| 2.75 | 8.49 | 0.14 | 0 | 0.01 | 2.76 | 0.01 | 0.18 | 0 | 0 | 1.90 |
| 2.85 | 10.59 | 0.32 | 0 | 0.09 | 2.41 | 0.06 | 0.40 | 0 | 0 | 0.33 |
| 2.95 | 9.43 | 0.49 | 0.13 | 0.26 | 1.90 | 0.12 | 0.47 | 0 | 0 | 0.09 |
| 3.05 | 5.03 | 0.79 | 0.42 | 0.71 | 1.39 | 0.26 | 0.60 | 0 | 0 | 0.07 |
| 3.15 | 1.57 | 1.11 | 0.79 | 1.25 | 0.96 | 0.47 | 0.70 | 0.06 | 0.04 | 0.37 |
| 3.25 | 0.68 | 1.33 | 1.56 | 1.69 | 0.68 | 0.71 | 0.89 | 0.26 | 0.11 | 1.22 |
| 3.35 | 0.90 | 1.59 | 1.86 | 1.65 | 0.49 | 1.02 | 1.07 | 1.33 | 0.36 | 2.13 |
| 3.45 | 1.16 | 1.59 | 1.50 | 1.13 | 0.41 | 1.33 | 1.18 | 4.08 | 0.84 | 2.02 |
| 3.55 | 2.33 | 1.64 | 0.84 | 0.70 | 0.38 | 1.58 | 1.26 | 7.09 | 1.56 | 1.08 |
| 3.65 | 2.09 | 1.66 | 0.30 | 0.25 | 0.48 | 1.70 | 1.27 | 7.07 | 2.19 | 0.53 |
| 3.75 | 2.76 | 1.65 | 0.17 | 0.08 | 0.66 | 1.61 | 1.17 | 4.20 | 2.04 | 0.44 |
| 3.85 | 2.16 | 1.57 | 0.13 | 0.15 | 0.81 | 1.43 | 1.06 | 1.43 | 1.39 | 1.04 |
| 3.95 | 2.24 | 1.49 | 0.25 | 0.19 | 0.78 | 1.27 | 0.96 | 0.44 | 0.60 | 1.53 |
| 4.05 | 2.12 | 1.35 | 0.67 | 0.41 | 0.71 | 1.08 | 0.89 | 0.09 | 0.22 | 1.71 |
| 4.15 | 2.10 | 1.09 | 1.08 | 0.61 | 0.63 | 1.18 | 0.92 | 0.04 | 0.11 | 1.51 |
| 4.25 | 2.40 | 0.89 | 1.72 | 0.93 | 0.65 | 1.27 | 0.90 | 0.31 | 0.20 | 1.59 |
| 4.35 | 3.20 | 0.75 | 2.01 | 1.08 | 0.75 | 1.37 | 1.00 | 0.84 | 0.43 | 1.92 |
| 4.45 | 3.68 | 0.54 | 1.87 | 1.09 | 0.90 | 1.44 | 1.14 | 1.51 | 0.70 | 2.38 |
| 4.55 | 4.47 | 0.52 | 1.53 | 1.09 | 1.12 | 1.36 | 1.25 | 2.09 | 0.87 | 3.00 |
| 4.65 | 4.92 | 0.45 | 1.07 | 0.88 | 1.28 | 1.21 | 1.25 | 2.48 | 1.00 | 3.30 |
| 4.75 | 4.05 | 0.52 | 0.87 | 0.57 | 1.42 | 1.00 | 1.19 | 2.41 | 0.98 | 2.70 |
| 4.85 | 3.23 | 0.64 | 0.62 | 0.52 | 1.48 | 0.76 | 1.01 | 2.06 | 0.97 | 2.05 |
| 4.95 | 3.20 | 0.74 | 0.66 | 0.42 | 1.46 | 0.59 | 0.86 | 1.61 | 0.97 | 1.61 |
| 5.05 | 2.11 | 0.92 | 0.57 | 0.47 | 1.39 | 0.43 | 0.75 | 1.09 | 0.92 | 1.15 |
| 5.15 | 1.42 | 1.06 | 0.74 | 0.39 | 1.34 | 0.50 | 0.72 | 0.55 | 0.97 | 0.67 |
| 5.25 | 0.92 | 1.13 | 0.84 | 0.47 | 1.25 | 0.68 | 0.76 | 0.13 | 0.93 | 0.47 |
| 5.35 | 0.34 | 1.14 | 0.88 | 0.39 | 1.19 | 0.86 | 0.84 | 0.04 | 0.83 | 0.59 |
| 5.45 | 0.11 | 1.15 | 1.09 | 0.37 | 1.08 | 0.93 | 0.90 | 0.01 | 0.82 | 0.56 |
| 5.55 | 0.05 | 1.19 | 1.24 | 0.37 | 1.00 | 0.99 | 0.98 | 0 | 0.69 | 0.53 |
| 5.65 | 0.01 | 1.32 | 1.34 | 0.33 | 0.86 | 1.03 | 1.00 | 0 | 0.71 | 0.45 |
| 5.75 | 0.07 | 1.44 | 1.32 | 0.24 | 0.76 | 1.08 | 1.03 | 0 | 0.91 | 0.33 |
| 5.85 | 0.09 | 1.47 | 1.19 | 0.24 | 0.71 | 1.19 | 1.09 | 0 | 1.16 | 0.21 |
| 5.95 | 0.23 | 1.42 | 1.00 | 0.16 | 0.69 | 1.18 | 1.07 | 0 | 1.46 | 0.23 |

At 1550 K:

| r (Å) | Be–Be | Be–F | Be–Cr | Be–Pt | F–F | F–Cr | F–Pt | Cr–Cr | Cr–Pt | Pt–Pt |
| --- | --- | --- | --- | --- | --- | --- | --- | --- | --- | --- |
| 1.25 | 0 | 0.01 | 0 | 0 | 0 | 0 | 0 | 0 | 0 | 0 |
| 1.35 | 0 | 0.97 | 0 | 0 | 0 | 0 | 0 | 0 | 0 | 0 |
| 1.45 | 0 | 6.50 | 0 | 0 | 0 | 0 | 0 | 0 | 0 | 0 |
| 1.55 | 0 | 8.27 | 0 | 0 | 0 | 0 | 0 | 0 | 0 | 0 |
| 1.65 | 0 | 4.97 | 0 | 0 | 0 | 0.11 | 0 | 0 | 0 | 0 |
| 1.75 | 0 | 1.78 | 0 | 0 | 0 | 2.34 | 0.07 | 0 | 0 | 0 |
| 1.85 | 0 | 0.60 | 0 | 0 | 0 | 6.83 | 1.45 | 0 | 0 | 0 |
| 1.95 | 0 | 0.15 | 0 | 0 | 0 | 7.28 | 3.71 | 0 | 0 | 0 |
| 2.05 | 0 | 0.04 | 0 | 0 | 0.02 | 3.92 | 3.63 | 0 | 0 | 0 |
| 2.15 | 0 | 0.02 | 0 | 0 | 0.10 | 1.50 | 2.26 | 0 | 0 | 0 |
| 2.25 | 0 | 0 | 0 | 0 | 0.39 | 0.51 | 1.19 | 0 | 0 | 0 |
| 2.35 | 0 | 0 | 0 | 0 | 0.94 | 0.16 | 0.59 | 0 | 0 | 0.77 |
| 2.45 | 0.57 | 0.01 | 0 | 0 | 1.63 | 0.04 | 0.25 | 0 | 0 | 4.12 |
| 2.55 | 1.10 | 0.04 | 0 | 0 | 2.17 | 0.02 | 0.15 | 0 | 0 | 7.14 |
| 2.65 | 3.41 | 0.08 | 0 | 0 | 2.58 | 0.01 | 0.14 | 0 | 0 | 4.74 |
| 2.75 | 7.49 | 0.14 | 0 | 0.01 | 2.65 | 0.03 | 0.26 | 0 | 0 | 1.82 |
| 2.85 | 9.45 | 0.29 | 0.04 | 0.09 | 2.36 | 0.06 | 0.38 | 0 | 0 | 0.54 |
| 2.95 | 9.22 | 0.43 | 0.16 | 0.25 | 1.88 | 0.12 | 0.48 | 0 | 0 | 0.21 |
| 3.05 | 6.08 | 0.77 | 0.41 | 0.88 | 1.43 | 0.26 | 0.61 | 0.02 | 0 | 0.08 |
| 3.15 | 2.77 | 1.00 | 0.87 | 1.23 | 1.05 | 0.45 | 0.74 | 0.05 | 0.03 | 0.37 |
| 3.25 | 1.05 | 1.21 | 1.33 | 1.44 | 0.76 | 0.72 | 0.89 | 0.35 | 0.14 | 1.43 |
| 3.35 | 0.64 | 1.52 | 1.85 | 1.64 | 0.58 | 0.97 | 1.01 | 1.37 | 0.34 | 1.71 |
| 3.45 | 1.15 | 1.58 | 1.46 | 1.10 | 0.46 | 1.28 | 1.17 | 3.73 | 0.87 | 1.92 |
| 3.55 | 1.69 | 1.67 | 0.92 | 0.71 | 0.44 | 1.43 | 1.22 | 6.27 | 1.35 | 1.11 |
| 3.65 | 1.95 | 1.68 | 0.41 | 0.42 | 0.52 | 1.57 | 1.18 | 6.42 | 1.86 | 0.67 |
| 3.75 | 3.17 | 1.70 | 0.18 | 0.21 | 0.65 | 1.56 | 1.19 | 4.49 | 2.02 | 0.43 |
| 3.85 | 2.91 | 1.67 | 0.15 | 0.26 | 0.76 | 1.49 | 1.06 | 2.30 | 1.50 | 0.95 |
| 3.95 | 3.01 | 1.53 | 0.31 | 0.30 | 0.79 | 1.34 | 0.97 | 0.80 | 0.79 | 1.49 |
| 4.05 | 3.05 | 1.41 | 0.59 | 0.51 | 0.71 | 1.27 | 0.90 | 0.20 | 0.38 | 1.69 |
| 4.15 | 2.46 | 1.16 | 0.93 | 0.58 | 0.66 | 1.22 | 0.91 | 0.12 | 0.19 | 1.56 |
| 4.25 | 2.05 | 0.88 | 1.44 | 0.82 | 0.67 | 1.23 | 0.92 | 0.33 | 0.25 | 1.67 |
| 4.35 | 2.82 | 0.72 | 1.89 | 1.00 | 0.74 | 1.35 | 0.98 | 0.72 | 0.44 | 1.81 |
| 4.45 | 3.04 | 0.62 | 1.85 | 0.88 | 0.91 | 1.35 | 1.07 | 1.38 | 0.58 | 2.26 |
| 4.55 | 4.51 | 0.58 | 1.59 | 0.76 | 1.10 | 1.29 | 1.18 | 1.97 | 0.74 | 2.96 |
| 4.65 | 4.07 | 0.56 | 1.25 | 0.83 | 1.23 | 1.19 | 1.27 | 2.57 | 0.89 | 2.99 |
| 4.75 | 4.18 | 0.54 | 0.95 | 0.69 | 1.38 | 0.99 | 1.14 | 2.29 | 1.02 | 2.68 |
| 4.85 | 3.76 | 0.61 | 0.82 | 0.54 | 1.41 | 0.84 | 1.03 | 1.98 | 1.03 | 2.26 |
| 4.95 | 3.04 | 0.74 | 0.64 | 0.47 | 1.42 | 0.66 | 0.93 | 1.69 | 0.95 | 1.78 |
| 5.05 | 2.19 | 0.89 | 0.57 | 0.50 | 1.38 | 0.55 | 0.81 | 1.15 | 0.91 | 1.30 |
| 5.15 | 1.35 | 0.99 | 0.64 | 0.44 | 1.34 | 0.53 | 0.77 | 0.69 | 0.98 | 0.84 |
| 5.25 | 0.83 | 1.07 | 0.83 | 0.47 | 1.28 | 0.63 | 0.80 | 0.31 | 0.92 | 0.57 |
| 5.35 | 0.53 | 1.13 | 0.98 | 0.41 | 1.18 | 0.82 | 0.81 | 0.08 | 0.87 | 0.53 |
| 5.45 | 0.31 | 1.16 | 1.09 | 0.41 | 1.11 | 0.91 | 0.89 | 0.03 | 0.83 | 0.59 |
| 5.55 | 0.11 | 1.21 | 1.27 | 0.43 | 0.99 | 0.97 | 0.95 | 0 | 0.76 | 0.50 |
| 5.65 | 0.06 | 1.25 | 1.43 | 0.33 | 0.89 | 1.00 | 0.98 | 0 | 0.76 | 0.48 |
| 5.75 | 0.06 | 1.31 | 1.19 | 0.29 | 0.83 | 1.06 | 1.01 | 0 | 0.88 | 0.39 |
| 5.85 | 0.01 | 1.39 | 1.11 | 0.19 | 0.74 | 1.13 | 1.03 | 0 | 1.10 | 0.24 |
| 5.95 | 0.09 | 1.36 | 0.91 | 0.25 | 0.70 | 1.18 | 1.07 | 0 | 1.33 | 0.19 |

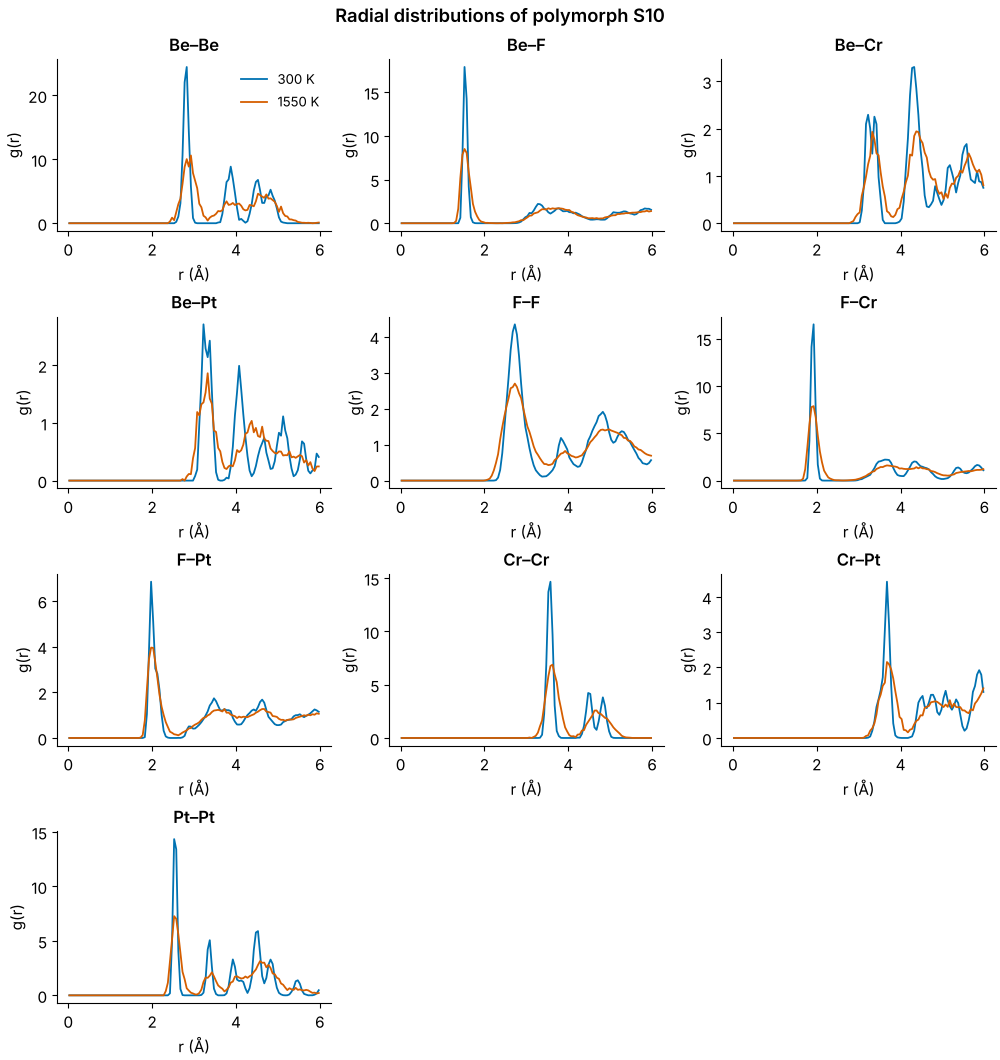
The radial distribution of each pair of elements in polymorph S10, at 300 and 1550 K.

The number of neighbours is the integral of 4πr²ρ g(r) out to the minimum after the first peak, on the finer steps. A peak under 0.8 doesn't count, and a pair is left out unless g(r), smoothed, then falls to under 1 and under 0.6 of the peak within the range gathered.

| T (K) | Pair | Peak (Å) | Height | Minimum (Å) | Of the second round the first | Of the first round the second |
| --- | --- | --- | --- | --- | --- | --- |
| 300 | Be–Be | 2.83 | 24.5 | 3.20 | 2.00 | 2.00 |
| 600 | Be–Be | 2.78 | 17.3 | 3.30 | 2.00 | 2.00 |
| 925 | Be–Be | 2.83 | 13.9 | 3.30 | 2.00 | 2.00 |
| 1250 | Be–Be | 2.88 | 11.5 | 3.30 | 2.03 | 2.03 |
| 1550 | Be–Be | 2.93 | 10.6 | 3.35 | 2.01 | 2.01 |
| 300 | Be–F | 1.53 | 17.9 | 1.95 | 4.00 | 0.33 |
| 600 | Be–F | 1.53 | 14.8 | 2.00 | 4.00 | 0.33 |
| 925 | Be–F | 1.53 | 11.4 | 2.20 | 4.00 | 0.33 |
| 1250 | Be–F | 1.53 | 10.0 | 2.25 | 4.00 | 0.33 |
| 1550 | Be–F | 1.53 | 8.5 | 2.35 | 4.00 | 0.33 |
| 300 | Be–Cr | 3.23 | 2.3 | 3.75 | 1.00 | 0.50 |
| 600 | Be–Cr | 3.38 | 2.1 | 3.80 | 1.00 | 0.50 |
| 925 | Be–Cr | 3.38 | 2.1 | 3.80 | 1.00 | 0.50 |
| 1250 | Be–Cr | 3.33 | 2.0 | 3.85 | 1.02 | 0.51 |
| 1550 | Be–Cr | 3.33 | 1.9 | 3.85 | 1.01 | 0.51 |
| 300 | Be–Pt | 3.23 | 2.7 | 3.70 | 1.00 | 0.50 |
| 600 | Be–Pt | 3.28 | 2.3 | 3.70 | 1.00 | 0.50 |
| 925 | Be–Pt | 3.33 | 2.1 | 3.70 | 1.02 | 0.51 |
| 1250 | Be–Pt | 3.33 | 1.8 | 3.80 | 1.01 | 0.50 |
| 1550 | Be–Pt | 3.33 | 1.9 | 3.80 | 1.02 | 0.51 |
| 300 | F–F | 2.73 | 4.3 | 3.45 | 10.56 | 10.56 |
| 600 | F–F | 2.73 | 3.6 | 3.50 | 10.67 | 10.67 |
| 925 | F–F | 2.68 | 3.2 | 3.50 | 10.65 | 10.65 |
| 1250 | F–F | 2.68 | 2.8 | 3.55 | 10.68 | 10.68 |
| 1550 | F–F | 2.73 | 2.7 | 3.55 | 10.61 | 10.61 |
| 300 | F–Cr | 1.93 | 16.5 | 2.30 | 1.00 | 6.00 |
| 600 | F–Cr | 1.93 | 12.6 | 2.50 | 1.00 | 6.00 |
| 925 | F–Cr | 1.93 | 10.3 | 2.55 | 1.00 | 6.00 |
| 1250 | F–Cr | 1.88 | 8.8 | 2.60 | 1.00 | 6.00 |
| 1550 | F–Cr | 1.93 | 7.9 | 2.65 | 1.00 | 6.00 |
| 300 | F–Pt | 1.98 | 6.8 | 2.55 | 0.67 | 4.00 |
| 600 | F–Pt | 1.98 | 5.6 | 2.60 | 0.67 | 4.00 |
| 925 | F–Pt | 1.98 | 4.7 | 2.60 | 0.67 | 4.00 |
| 1250 | F–Pt | 1.98 | 4.3 | 2.60 | 0.67 | 3.99 |
| 1550 | F–Pt | 1.98 | 4.0 | 2.65 | 0.67 | 3.99 |
| 300 | Cr–Cr | 3.58 | 14.7 | 4.00 | 4.00 | 4.00 |
| 600 | Cr–Cr | 3.58 | 10.5 | 4.05 | 4.00 | 4.00 |
| 925 | Cr–Cr | 3.58 | 8.6 | 4.10 | 4.00 | 4.00 |
| 1250 | Cr–Cr | 3.62 | 7.6 | 4.15 | 4.00 | 4.00 |
| 1550 | Cr–Cr | 3.62 | 6.9 | 4.15 | 4.00 | 4.00 |
| 300 | Cr–Pt | 3.68 | 4.4 | 4.10 | 1.50 | 1.50 |
| 600 | Cr–Pt | 3.68 | 3.1 | 4.10 | 1.50 | 1.50 |
| 925 | Cr–Pt | 3.73 | 2.7 | 4.15 | 1.50 | 1.50 |
| 1250 | Cr–Pt | 3.68 | 2.3 | 4.20 | 1.52 | 1.52 |
| 1550 | Cr–Pt | 3.68 | 2.2 | 4.20 | 1.52 | 1.52 |
| 300 | Pt–Pt | 2.53 | 14.3 | 2.90 | 1.50 | 1.50 |
| 600 | Pt–Pt | 2.58 | 10.8 | 3.00 | 1.50 | 1.50 |
| 925 | Pt–Pt | 2.53 | 8.5 | 3.00 | 1.50 | 1.50 |
| 1250 | Pt–Pt | 2.58 | 7.5 | 3.00 | 1.50 | 1.50 |
| 1550 | Pt–Pt | 2.53 | 7.3 | 3.05 | 1.50 | 1.50 |

### Vibrational spectra

Each element's spectrum is the power of the Fourier transform of its velocities, in overlapping windows of 4 ps, with the frequencies corrected for the time step. For comparison the 918 harmonic modes of the same box were found at 0 K by finite displacements, up to 27.7 THz, and none is imaginary beyond 0.3i THz. The difference between the two is from expansion and anharmonic motion.

The spectrum of Be in 1/THz, smoothed by a Gaussian of σ = 0.30 THz, up to 31.8 THz and without the empty rows:

| THz | Harmonic | 300 K | 600 K | 925 K | 1250 K | 1550 K |
| --- | --- | --- | --- | --- | --- | --- |
| 0.25 | 0.001 | 0.000 | 0.000 | 0.000 | 0.000 | 0.000 |
| 0.75 | 0.001 | 0.001 | 0.001 | 0.001 | 0.001 | 0.001 |
| 1.25 | 0.002 | 0.002 | 0.002 | 0.002 | 0.004 | 0.003 |
| 1.75 | 0.006 | 0.004 | 0.006 | 0.006 | 0.008 | 0.007 |
| 2.25 | 0.008 | 0.006 | 0.008 | 0.008 | 0.010 | 0.009 |
| 2.75 | 0.009 | 0.009 | 0.011 | 0.009 | 0.011 | 0.011 |
| 3.25 | 0.014 | 0.014 | 0.018 | 0.015 | 0.015 | 0.015 |
| 3.75 | 0.019 | 0.017 | 0.021 | 0.018 | 0.017 | 0.016 |
| 4.25 | 0.018 | 0.015 | 0.017 | 0.017 | 0.015 | 0.014 |
| 4.75 | 0.014 | 0.014 | 0.013 | 0.014 | 0.013 | 0.014 |
| 5.25 | 0.011 | 0.011 | 0.012 | 0.012 | 0.013 | 0.014 |
| 5.75 | 0.012 | 0.012 | 0.014 | 0.014 | 0.013 | 0.015 |
| 6.25 | 0.014 | 0.014 | 0.017 | 0.014 | 0.015 | 0.015 |
| 6.75 | 0.016 | 0.015 | 0.016 | 0.013 | 0.015 | 0.014 |
| 7.25 | 0.015 | 0.014 | 0.015 | 0.014 | 0.014 | 0.013 |
| 7.75 | 0.014 | 0.013 | 0.014 | 0.013 | 0.013 | 0.014 |
| 8.25 | 0.011 | 0.011 | 0.011 | 0.012 | 0.013 | 0.013 |
| 8.75 | 0.008 | 0.010 | 0.011 | 0.012 | 0.013 | 0.013 |
| 9.25 | 0.013 | 0.013 | 0.014 | 0.012 | 0.013 | 0.014 |
| 9.75 | 0.015 | 0.014 | 0.015 | 0.012 | 0.014 | 0.016 |
| 10.25 | 0.016 | 0.014 | 0.015 | 0.013 | 0.015 | 0.017 |
| 10.75 | 0.011 | 0.011 | 0.014 | 0.014 | 0.018 | 0.019 |
| 11.25 | 0.008 | 0.012 | 0.015 | 0.019 | 0.021 | 0.022 |
| 11.75 | 0.017 | 0.020 | 0.021 | 0.023 | 0.022 | 0.026 |
| 12.25 | 0.028 | 0.024 | 0.022 | 0.022 | 0.021 | 0.024 |
| 12.75 | 0.015 | 0.016 | 0.018 | 0.019 | 0.019 | 0.022 |
| 13.25 | 0.011 | 0.012 | 0.014 | 0.017 | 0.019 | 0.023 |
| 13.75 | 0.009 | 0.012 | 0.016 | 0.019 | 0.021 | 0.025 |
| 14.25 | 0.018 | 0.017 | 0.019 | 0.021 | 0.022 | 0.027 |
| 14.75 | 0.015 | 0.020 | 0.022 | 0.022 | 0.024 | 0.028 |
| 15.25 | 0.024 | 0.026 | 0.024 | 0.023 | 0.027 | 0.028 |
| 15.75 | 0.022 | 0.023 | 0.023 | 0.025 | 0.028 | 0.027 |
| 16.25 | 0.023 | 0.020 | 0.024 | 0.023 | 0.025 | 0.024 |
| 16.75 | 0.014 | 0.021 | 0.021 | 0.019 | 0.022 | 0.026 |
| 17.25 | 0.016 | 0.019 | 0.016 | 0.019 | 0.022 | 0.027 |
| 17.75 | 0.017 | 0.013 | 0.017 | 0.021 | 0.024 | 0.028 |
| 18.25 | 0.014 | 0.017 | 0.016 | 0.019 | 0.026 | 0.029 |
| 18.75 | 0.015 | 0.012 | 0.014 | 0.019 | 0.028 | 0.031 |
| 19.25 | 0.006 | 0.011 | 0.018 | 0.021 | 0.030 | 0.038 |
| 19.75 | 0.011 | 0.013 | 0.015 | 0.023 | 0.037 | 0.050 |
| 20.25 | 0.009 | 0.007 | 0.012 | 0.028 | 0.048 | 0.061 |
| 20.75 | 0.002 | 0.005 | 0.013 | 0.044 | 0.060 | 0.067 |
| 21.25 | 0.000 | 0.006 | 0.022 | 0.069 | 0.071 | 0.073 |
| 21.75 | 0.000 | 0.009 | 0.045 | 0.094 | 0.088 | 0.082 |
| 22.25 | 0.000 | 0.032 | 0.093 | 0.112 | 0.100 | 0.085 |
| 22.75 | 0.002 | 0.118 | 0.136 | 0.119 | 0.105 | 0.087 |
| 23.25 | 0.067 | 0.209 | 0.142 | 0.120 | 0.111 | 0.089 |
| 23.75 | 0.271 | 0.160 | 0.129 | 0.112 | 0.099 | 0.088 |
| 24.25 | 0.174 | 0.139 | 0.127 | 0.102 | 0.089 | 0.081 |
| 24.75 | 0.132 | 0.138 | 0.114 | 0.098 | 0.085 | 0.074 |
| 25.25 | 0.158 | 0.126 | 0.094 | 0.101 | 0.083 | 0.070 |
| 25.75 | 0.155 | 0.087 | 0.104 | 0.094 | 0.069 | 0.062 |
| 26.25 | 0.075 | 0.116 | 0.122 | 0.071 | 0.051 | 0.047 |
| 26.75 | 0.124 | 0.142 | 0.094 | 0.046 | 0.037 | 0.037 |
| 27.25 | 0.165 | 0.087 | 0.050 | 0.027 | 0.028 | 0.028 |
| 27.75 | 0.120 | 0.027 | 0.022 | 0.019 | 0.020 | 0.020 |
| 28.25 | 0.017 | 0.009 | 0.012 | 0.013 | 0.015 | 0.016 |
| 28.75 | 0.000 | 0.005 | 0.008 | 0.009 | 0.012 | 0.013 |
| 29.25 | 0.000 | 0.004 | 0.006 | 0.007 | 0.010 | 0.011 |
| 29.75 | 0.000 | 0.003 | 0.004 | 0.006 | 0.008 | 0.009 |
| 30.25 | 0.000 | 0.002 | 0.004 | 0.005 | 0.007 | 0.008 |
| 30.75 | 0.000 | 0.002 | 0.003 | 0.005 | 0.006 | 0.007 |
| 31.25 | 0.000 | 0.001 | 0.003 | 0.004 | 0.005 | 0.006 |
| 31.75 | 0.000 | 0.001 | 0.002 | 0.003 | 0.005 | 0.006 |

The spectrum of F in 1/THz, smoothed by a Gaussian of σ = 0.30 THz, up to 31.8 THz and without the empty rows:

| THz | Harmonic | 300 K | 600 K | 925 K | 1250 K | 1550 K |
| --- | --- | --- | --- | --- | --- | --- |
| 0.25 | 0.001 | 0.000 | 0.000 | 0.000 | 0.000 | 0.000 |
| 0.75 | 0.001 | 0.002 | 0.001 | 0.001 | 0.002 | 0.003 |
| 1.25 | 0.006 | 0.006 | 0.006 | 0.007 | 0.009 | 0.010 |
| 1.75 | 0.016 | 0.014 | 0.017 | 0.017 | 0.021 | 0.021 |
| 2.25 | 0.020 | 0.017 | 0.022 | 0.021 | 0.025 | 0.024 |
| 2.75 | 0.027 | 0.027 | 0.030 | 0.028 | 0.034 | 0.034 |
| 3.25 | 0.045 | 0.044 | 0.050 | 0.048 | 0.049 | 0.052 |
| 3.75 | 0.061 | 0.054 | 0.065 | 0.064 | 0.061 | 0.067 |
| 4.25 | 0.072 | 0.065 | 0.069 | 0.074 | 0.071 | 0.073 |
| 4.75 | 0.074 | 0.073 | 0.070 | 0.074 | 0.078 | 0.074 |
| 5.25 | 0.078 | 0.075 | 0.076 | 0.077 | 0.076 | 0.075 |
| 5.75 | 0.071 | 0.070 | 0.070 | 0.071 | 0.072 | 0.072 |
| 6.25 | 0.060 | 0.064 | 0.069 | 0.066 | 0.072 | 0.073 |
| 6.75 | 0.068 | 0.070 | 0.074 | 0.075 | 0.077 | 0.078 |
| 7.25 | 0.086 | 0.080 | 0.085 | 0.086 | 0.084 | 0.085 |
| 7.75 | 0.085 | 0.083 | 0.084 | 0.086 | 0.085 | 0.089 |
| 8.25 | 0.075 | 0.079 | 0.077 | 0.081 | 0.084 | 0.086 |
| 8.75 | 0.070 | 0.069 | 0.074 | 0.080 | 0.084 | 0.085 |
| 9.25 | 0.076 | 0.078 | 0.083 | 0.083 | 0.084 | 0.086 |
| 9.75 | 0.069 | 0.086 | 0.087 | 0.077 | 0.079 | 0.075 |
| 10.25 | 0.087 | 0.076 | 0.068 | 0.063 | 0.063 | 0.063 |
| 10.75 | 0.058 | 0.057 | 0.051 | 0.050 | 0.050 | 0.051 |
| 11.25 | 0.041 | 0.043 | 0.040 | 0.041 | 0.043 | 0.045 |
| 11.75 | 0.032 | 0.036 | 0.036 | 0.038 | 0.041 | 0.045 |
| 12.25 | 0.030 | 0.035 | 0.036 | 0.038 | 0.041 | 0.047 |
| 12.75 | 0.031 | 0.034 | 0.033 | 0.038 | 0.045 | 0.052 |
| 13.25 | 0.031 | 0.028 | 0.033 | 0.046 | 0.054 | 0.055 |
| 13.75 | 0.020 | 0.032 | 0.046 | 0.062 | 0.060 | 0.055 |
| 14.25 | 0.046 | 0.052 | 0.062 | 0.069 | 0.057 | 0.051 |
| 14.75 | 0.055 | 0.068 | 0.068 | 0.062 | 0.048 | 0.046 |
| 15.25 | 0.069 | 0.077 | 0.061 | 0.051 | 0.041 | 0.038 |
| 15.75 | 0.078 | 0.061 | 0.048 | 0.039 | 0.036 | 0.032 |
| 16.25 | 0.054 | 0.049 | 0.038 | 0.031 | 0.033 | 0.031 |
| 16.75 | 0.042 | 0.035 | 0.030 | 0.031 | 0.035 | 0.035 |
| 17.25 | 0.028 | 0.027 | 0.031 | 0.041 | 0.036 | 0.032 |
| 17.75 | 0.025 | 0.039 | 0.047 | 0.042 | 0.030 | 0.024 |
| 18.25 | 0.046 | 0.061 | 0.045 | 0.027 | 0.021 | 0.017 |
| 18.75 | 0.061 | 0.041 | 0.024 | 0.017 | 0.014 | 0.013 |
| 19.25 | 0.031 | 0.017 | 0.015 | 0.012 | 0.011 | 0.010 |
| 19.75 | 0.014 | 0.012 | 0.011 | 0.009 | 0.008 | 0.008 |
| 20.25 | 0.009 | 0.007 | 0.006 | 0.006 | 0.007 | 0.007 |
| 20.75 | 0.004 | 0.003 | 0.004 | 0.005 | 0.006 | 0.007 |
| 21.25 | 0.001 | 0.002 | 0.003 | 0.005 | 0.006 | 0.006 |
| 21.75 | 0.000 | 0.001 | 0.003 | 0.006 | 0.006 | 0.006 |
| 22.25 | 0.000 | 0.002 | 0.004 | 0.006 | 0.006 | 0.006 |
| 22.75 | 0.000 | 0.005 | 0.006 | 0.006 | 0.006 | 0.005 |
| 23.25 | 0.002 | 0.009 | 0.006 | 0.006 | 0.006 | 0.005 |
| 23.75 | 0.010 | 0.007 | 0.005 | 0.005 | 0.005 | 0.005 |
| 24.25 | 0.007 | 0.006 | 0.005 | 0.004 | 0.004 | 0.004 |
| 24.75 | 0.005 | 0.005 | 0.004 | 0.004 | 0.004 | 0.004 |
| 25.25 | 0.005 | 0.004 | 0.003 | 0.004 | 0.004 | 0.004 |
| 25.75 | 0.004 | 0.003 | 0.003 | 0.003 | 0.003 | 0.003 |
| 26.25 | 0.002 | 0.003 | 0.003 | 0.003 | 0.003 | 0.003 |
| 26.75 | 0.003 | 0.003 | 0.003 | 0.002 | 0.002 | 0.002 |
| 27.25 | 0.003 | 0.002 | 0.002 | 0.002 | 0.002 | 0.002 |
| 27.75 | 0.003 | 0.001 | 0.001 | 0.002 | 0.002 | 0.002 |
| 28.25 | 0.000 | 0.001 | 0.001 | 0.001 | 0.001 | 0.001 |
| 28.75 | 0.000 | 0.000 | 0.001 | 0.001 | 0.001 | 0.001 |
| 29.25 | 0.000 | 0.000 | 0.001 | 0.001 | 0.001 | 0.001 |
| 29.75 | 0.000 | 0.000 | 0.001 | 0.001 | 0.001 | 0.001 |
| 30.25 | 0.000 | 0.000 | 0.000 | 0.001 | 0.001 | 0.001 |
| 30.75 | 0.000 | 0.000 | 0.000 | 0.001 | 0.001 | 0.001 |
| 31.25 | 0.000 | 0.000 | 0.000 | 0.001 | 0.001 | 0.001 |
| 31.75 | 0.000 | 0.000 | 0.000 | 0.000 | 0.001 | 0.001 |

The spectrum of Cr in 1/THz, smoothed by a Gaussian of σ = 0.30 THz, up to 31.8 THz and without the empty rows:

| THz | Harmonic | 300 K | 600 K | 925 K | 1250 K | 1550 K |
| --- | --- | --- | --- | --- | --- | --- |
| 0.25 | 0.004 | 0.000 | 0.000 | 0.000 | 0.001 | 0.000 |
| 0.75 | 0.003 | 0.003 | 0.002 | 0.003 | 0.004 | 0.004 |
| 1.25 | 0.009 | 0.009 | 0.008 | 0.009 | 0.013 | 0.013 |
| 1.75 | 0.019 | 0.015 | 0.019 | 0.020 | 0.025 | 0.022 |
| 2.25 | 0.026 | 0.021 | 0.026 | 0.025 | 0.029 | 0.028 |
| 2.75 | 0.033 | 0.035 | 0.036 | 0.035 | 0.044 | 0.045 |
| 3.25 | 0.057 | 0.058 | 0.064 | 0.068 | 0.070 | 0.073 |
| 3.75 | 0.082 | 0.074 | 0.091 | 0.090 | 0.088 | 0.093 |
| 4.25 | 0.089 | 0.082 | 0.090 | 0.091 | 0.090 | 0.091 |
| 4.75 | 0.083 | 0.080 | 0.078 | 0.082 | 0.084 | 0.081 |
| 5.25 | 0.073 | 0.069 | 0.075 | 0.076 | 0.074 | 0.075 |
| 5.75 | 0.064 | 0.066 | 0.066 | 0.068 | 0.068 | 0.069 |
| 6.25 | 0.062 | 0.065 | 0.068 | 0.062 | 0.067 | 0.064 |
| 6.75 | 0.062 | 0.063 | 0.064 | 0.061 | 0.066 | 0.061 |
| 7.25 | 0.073 | 0.066 | 0.067 | 0.063 | 0.066 | 0.064 |
| 7.75 | 0.072 | 0.067 | 0.067 | 0.065 | 0.067 | 0.070 |
| 8.25 | 0.059 | 0.058 | 0.059 | 0.057 | 0.061 | 0.064 |
| 8.75 | 0.037 | 0.036 | 0.042 | 0.044 | 0.050 | 0.053 |
| 9.25 | 0.025 | 0.027 | 0.033 | 0.038 | 0.045 | 0.052 |
| 9.75 | 0.019 | 0.028 | 0.035 | 0.042 | 0.050 | 0.057 |
| 10.25 | 0.029 | 0.037 | 0.041 | 0.052 | 0.056 | 0.062 |
| 10.75 | 0.043 | 0.051 | 0.049 | 0.057 | 0.060 | 0.066 |
| 11.25 | 0.051 | 0.052 | 0.050 | 0.059 | 0.065 | 0.070 |
| 11.75 | 0.041 | 0.052 | 0.056 | 0.065 | 0.073 | 0.077 |
| 12.25 | 0.044 | 0.067 | 0.068 | 0.073 | 0.077 | 0.082 |
| 12.75 | 0.069 | 0.077 | 0.072 | 0.079 | 0.076 | 0.080 |
| 13.25 | 0.078 | 0.069 | 0.072 | 0.083 | 0.075 | 0.072 |
| 13.75 | 0.056 | 0.072 | 0.079 | 0.087 | 0.074 | 0.065 |
| 14.25 | 0.084 | 0.079 | 0.083 | 0.084 | 0.067 | 0.056 |
| 14.75 | 0.077 | 0.091 | 0.087 | 0.073 | 0.055 | 0.050 |
| 15.25 | 0.091 | 0.106 | 0.078 | 0.060 | 0.048 | 0.040 |
| 15.75 | 0.111 | 0.082 | 0.061 | 0.046 | 0.037 | 0.031 |
| 16.25 | 0.072 | 0.060 | 0.048 | 0.032 | 0.028 | 0.025 |
| 16.75 | 0.051 | 0.045 | 0.032 | 0.024 | 0.023 | 0.022 |
| 17.25 | 0.036 | 0.028 | 0.023 | 0.023 | 0.021 | 0.020 |
| 17.75 | 0.024 | 0.022 | 0.024 | 0.023 | 0.018 | 0.016 |
| 18.25 | 0.018 | 0.029 | 0.026 | 0.016 | 0.013 | 0.012 |
| 18.75 | 0.033 | 0.026 | 0.016 | 0.010 | 0.009 | 0.009 |
| 19.25 | 0.024 | 0.010 | 0.008 | 0.007 | 0.007 | 0.007 |
| 19.75 | 0.007 | 0.005 | 0.005 | 0.005 | 0.005 | 0.006 |
| 20.25 | 0.003 | 0.003 | 0.003 | 0.004 | 0.004 | 0.005 |
| 20.75 | 0.001 | 0.002 | 0.002 | 0.003 | 0.004 | 0.005 |
| 21.25 | 0.000 | 0.001 | 0.002 | 0.003 | 0.004 | 0.004 |
| 21.75 | 0.000 | 0.001 | 0.001 | 0.003 | 0.003 | 0.004 |
| 22.25 | 0.000 | 0.001 | 0.002 | 0.002 | 0.003 | 0.004 |
| 22.75 | 0.000 | 0.001 | 0.001 | 0.002 | 0.003 | 0.003 |
| 23.25 | 0.000 | 0.001 | 0.001 | 0.002 | 0.003 | 0.003 |
| 23.75 | 0.001 | 0.001 | 0.002 | 0.002 | 0.003 | 0.003 |
| 24.25 | 0.000 | 0.001 | 0.002 | 0.002 | 0.002 | 0.002 |
| 24.75 | 0.001 | 0.001 | 0.002 | 0.002 | 0.002 | 0.002 |
| 25.25 | 0.001 | 0.001 | 0.001 | 0.002 | 0.002 | 0.002 |
| 25.75 | 0.001 | 0.001 | 0.001 | 0.002 | 0.002 | 0.002 |
| 26.25 | 0.000 | 0.001 | 0.001 | 0.001 | 0.002 | 0.002 |
| 26.75 | 0.000 | 0.001 | 0.001 | 0.001 | 0.001 | 0.002 |
| 27.25 | 0.000 | 0.001 | 0.001 | 0.001 | 0.001 | 0.001 |
| 27.75 | 0.000 | 0.001 | 0.001 | 0.001 | 0.001 | 0.001 |
| 28.25 | 0.000 | 0.000 | 0.001 | 0.001 | 0.001 | 0.001 |
| 28.75 | 0.000 | 0.000 | 0.001 | 0.001 | 0.001 | 0.001 |
| 29.25 | 0.000 | 0.000 | 0.001 | 0.001 | 0.001 | 0.001 |
| 29.75 | 0.000 | 0.000 | 0.001 | 0.001 | 0.001 | 0.001 |
| 30.25 | 0.000 | 0.000 | 0.000 | 0.001 | 0.001 | 0.001 |
| 30.75 | 0.000 | 0.000 | 0.000 | 0.000 | 0.001 | 0.001 |
| 31.25 | 0.000 | 0.000 | 0.000 | 0.000 | 0.001 | 0.001 |

The spectrum of Pt in 1/THz, smoothed by a Gaussian of σ = 0.30 THz, up to 31.8 THz and without the empty rows:

| THz | Harmonic | 300 K | 600 K | 925 K | 1250 K | 1550 K |
| --- | --- | --- | --- | --- | --- | --- |
| 0.25 | 0.014 | 0.001 | 0.000 | 0.001 | 0.001 | 0.001 |
| 0.75 | 0.007 | 0.012 | 0.009 | 0.011 | 0.016 | 0.021 |
| 1.25 | 0.063 | 0.079 | 0.075 | 0.080 | 0.107 | 0.126 |
| 1.75 | 0.202 | 0.201 | 0.223 | 0.228 | 0.263 | 0.278 |
| 2.25 | 0.249 | 0.216 | 0.260 | 0.239 | 0.255 | 0.244 |
| 2.75 | 0.159 | 0.159 | 0.173 | 0.162 | 0.179 | 0.159 |
| 3.25 | 0.134 | 0.138 | 0.155 | 0.152 | 0.153 | 0.150 |
| 3.75 | 0.131 | 0.133 | 0.146 | 0.153 | 0.142 | 0.156 |
| 4.25 | 0.128 | 0.131 | 0.133 | 0.145 | 0.138 | 0.144 |
| 4.75 | 0.116 | 0.136 | 0.123 | 0.145 | 0.139 | 0.139 |
| 5.25 | 0.141 | 0.149 | 0.135 | 0.145 | 0.124 | 0.118 |
| 5.75 | 0.141 | 0.140 | 0.117 | 0.109 | 0.096 | 0.087 |
| 6.25 | 0.096 | 0.100 | 0.087 | 0.071 | 0.066 | 0.063 |
| 6.75 | 0.057 | 0.057 | 0.053 | 0.050 | 0.045 | 0.043 |
| 7.25 | 0.036 | 0.038 | 0.038 | 0.040 | 0.034 | 0.034 |
| 7.75 | 0.032 | 0.035 | 0.036 | 0.035 | 0.030 | 0.031 |
| 8.25 | 0.034 | 0.038 | 0.032 | 0.028 | 0.025 | 0.023 |
| 8.75 | 0.040 | 0.029 | 0.022 | 0.020 | 0.019 | 0.018 |
| 9.25 | 0.020 | 0.018 | 0.016 | 0.017 | 0.014 | 0.014 |
| 9.75 | 0.013 | 0.019 | 0.016 | 0.014 | 0.012 | 0.012 |
| 10.25 | 0.021 | 0.018 | 0.012 | 0.011 | 0.010 | 0.010 |
| 10.75 | 0.013 | 0.012 | 0.010 | 0.010 | 0.009 | 0.009 |
| 11.25 | 0.009 | 0.009 | 0.008 | 0.008 | 0.007 | 0.008 |
| 11.75 | 0.006 | 0.007 | 0.007 | 0.006 | 0.007 | 0.007 |
| 12.25 | 0.005 | 0.007 | 0.006 | 0.006 | 0.007 | 0.008 |
| 12.75 | 0.005 | 0.006 | 0.005 | 0.007 | 0.008 | 0.009 |
| 13.25 | 0.004 | 0.005 | 0.006 | 0.009 | 0.010 | 0.011 |
| 13.75 | 0.004 | 0.007 | 0.010 | 0.013 | 0.011 | 0.011 |
| 14.25 | 0.012 | 0.013 | 0.012 | 0.015 | 0.012 | 0.011 |
| 14.75 | 0.012 | 0.012 | 0.013 | 0.014 | 0.010 | 0.009 |
| 15.25 | 0.012 | 0.016 | 0.013 | 0.011 | 0.007 | 0.007 |
| 15.75 | 0.018 | 0.014 | 0.009 | 0.007 | 0.006 | 0.006 |
| 16.25 | 0.011 | 0.009 | 0.006 | 0.005 | 0.005 | 0.005 |
| 16.75 | 0.007 | 0.004 | 0.004 | 0.005 | 0.006 | 0.006 |
| 17.25 | 0.002 | 0.003 | 0.005 | 0.007 | 0.006 | 0.005 |
| 17.75 | 0.003 | 0.007 | 0.008 | 0.007 | 0.004 | 0.003 |
| 18.25 | 0.009 | 0.012 | 0.007 | 0.004 | 0.003 | 0.002 |
| 18.75 | 0.010 | 0.007 | 0.003 | 0.002 | 0.002 | 0.002 |
| 19.25 | 0.005 | 0.002 | 0.001 | 0.001 | 0.001 | 0.001 |
| 19.75 | 0.001 | 0.001 | 0.001 | 0.001 | 0.001 | 0.001 |
| 20.25 | 0.001 | 0.001 | 0.001 | 0.001 | 0.001 | 0.001 |
| 20.75 | 0.000 | 0.000 | 0.000 | 0.000 | 0.001 | 0.001 |

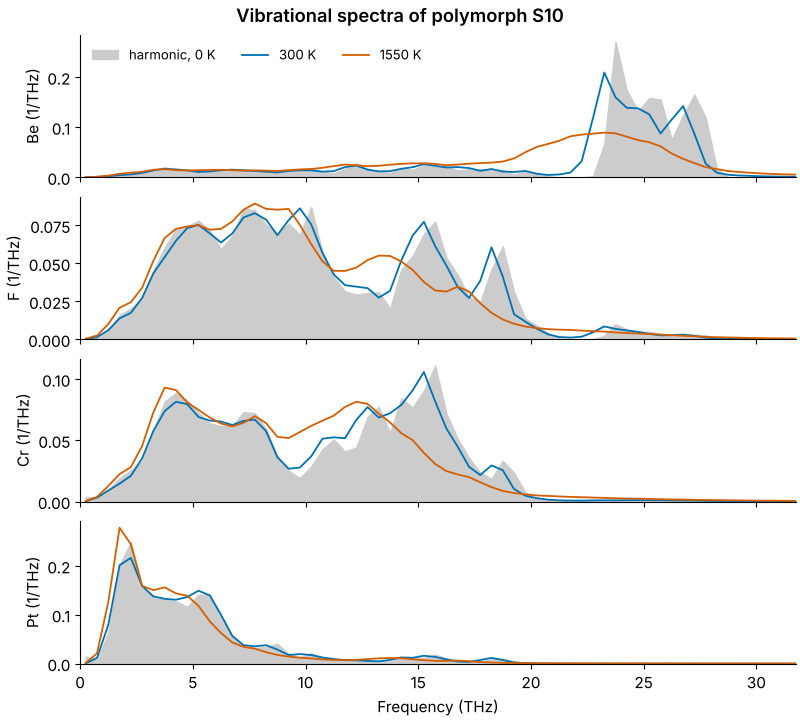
Each element's vibrational spectrum in polymorph S10, from its velocities at 300 and 1550 K, over the harmonic spectrum of the same box at 0 K (grey). Each curve has an area of 1.

Each element's mean frequency is the first moment of its spectrum before smoothing, from 0.2 THz to a quarter above the highest harmonic mode. Broad tails count in it, so it can rise while the peaks fall. The table has it in THz, with the error from the scatter between parts of the run, and its change from the harmonic one.

| Element | Harmonic | 300 K | 600 K | 925 K | 1250 K | 1550 K |
| --- | --- | --- | --- | --- | --- | --- |
| Be | 21.61 | 21.17 ± 0.19 (−2.0%) | 20.56 ± 0.11 (−4.9%) | 20.21 ± 0.08 (−6.5%) | 19.79 ± 0.06 (−8.5%) | 19.47 ± 0.09 (−9.9%) |
| F | 10.51 | 10.60 ± 0.05 (+0.9%) | 10.30 ± 0.02 (−2.0%) | 10.22 ± 0.04 (−2.8%) | 10.01 ± 0.03 (−4.8%) | 9.90 ± 0.05 (−5.8%) |
| Cr | 10.32 | 10.43 ± 0.04 (+1.0%) | 10.08 ± 0.06 (−2.4%) | 9.92 ± 0.02 (−3.9%) | 9.63 ± 0.02 (−6.7%) | 9.54 ± 0.06 (−7.6%) |
| Pt | 4.96 | 5.04 ± 0.06 (+1.7%) | 4.76 ± 0.08 (−4.0%) | 4.77 ± 0.01 (−3.9%) | 4.49 ± 0.04 (−9.4%) | 4.42 ± 0.10 (−10.8%) |

In the heating the potential warned, for 91% of the configurations, that its answers are less reliable.

In the runs beside the melt the potential warned, for 77% of the configurations, that its answers are less reliable.

In the runs at fixed temperatures the potential warned, for 100% of the configurations, that its answers are less reliable.

## Valence photoemission of BeCr2Pt2F12, polymorph S10

An X-ray ejects a valence electron from close to a nucleus, where its orbital is much as in the free atom. So the spectrum is the density of filled states, with each element's s, p, d and f parts weighted by that atomic shell's cross-section: I(E) = Σ (σ/s) × D(E), with s the share that is explained below. The weights fall at different rates as the photons harden, so two photon energies tell the orbitals apart.

The states are from r²SCAN+U, at a cutoff of 500 eV, on the structure that r²SCAN+rVV10 relaxed, and are repeated in LAK, a meta-GGA of another design, for an error bar. Their energies are Kohn–Sham levels, which put localised bands at too small a binding energy. Spin–orbit splitting, satellites, lifetimes and the angle of emission are left out. Spectra are broadened to 0.6 eV at half height.

A cross-section is for a whole electron, while D(E) counts only the part of each state that lies inside the atoms' spheres. So each cross-section is divided by the share of the free atom's orbital that lies inside the same sphere. That is rough where the share is small, as for a cation's empty outer shells.

Nothing bound by more than 34 eV is shown.

Polymorph S10 has the space group P1 and 34 atoms in its cell. Taken as metals: Pt.

Spins in S10 are collinear and opposed, the lowest order found in this cell; in CrF3 are parallel (ferromagnetic), as relaxed, which need not be the lowest order. The atoms of S10 stay where they were relaxed with parallel spins, and ± leaves out relaxing them again. U − J is 2.5 eV on Cr (set by HSE06's moment), in r²SCAN and LAK alike. The orbitals' filling isn't controlled, so a shell that can be filled in several ways need not be in the lowest, or in the same one in every run.

For reference, CrF3, PtF4, BeF2 and Pt are relaxed in the same way and put through the same calculation. They made up the lowest mixture of competing phases at 0 K in the learned potential of the structure search. DFT may favour another mixture, so a sample that split could hold other phases, with other spectra.

The cross-sections are calculated for free atoms in their ground configurations, in the Hartree–Fock–Slater model, without relativity. For each electron of a shell l they are σ = (4π²αω/3)[l R(l − 1)² + (l + 1) R(l + 1)²]/(2l + 1), with R the radial dipole integral to the continuum. Each orbital is given the cross-section of the element's outermost shell of that kind. Where the filled s or p shell beneath is in the valence too, states within 6 eV of that deep band's peak are given the deep shell's cross-section instead. A d or f part with no such shell in the valence is mostly the neighbours' tails, and gets no weight.

| Shell | Level in the free atom (eV) | Barns per electron at 1.5 keV | Barns per electron at 6 keV | Radius set for the sphere (Å) | Share inside it |
| --- | --- | --- | --- | --- | --- |
| Be 2s | -8.2 | 48.1 | 0.629 | 1.1 | 0.376 |
| Be 2p | -4.6 | 0.39 | 0.00131 | 1.1 | 0.264 |
| F 2s | -35.9 | 1400 | 29.8 | 0.85 | 0.908 |
| F 2p | -17.0 | 126 | 0.679 | 0.85 | 0.846 |
| Cr 4s | -5.9 | 211 | 9.93 | 1.39 | 0.279 |
| Cr 4p | -3.2 | 46.3 | 0.737 | 1.39 | 0.0743 |
| Cr 3d | -6.5 | 173 | 0.605 | 1.39 | 0.927 |
| Pt 6s | -6.4 | 265 | 20.5 | 1.36 | 0.286 |
| Pt 6p | -3.3 | 84.2 | 5.91 | 1.36 | 0.0683 |
| Pt 5d | -11.4 | 2360 | 83.9 | 1.36 | 0.923 |

### BeCr2Pt2F12, polymorph S10

In r²SCAN+U, on a 6×6×2 mesh, the highest filled level is at 2.6133 eV. The settings and the last cycles are below, and then, as a sample of VASP's projections, those of the highest filled band of spin up at the first k-point. The atoms are 2 Be, 24 F, 4 Cr, 4 Pt, in that order.

```
ENCUT = 500
ISMEAR = 0
SIGMA = 0.03
ISPIN = 2
LDAU = True
LDAUL = -1 -1 2 -1
LDAUU = 0.0 0.0 2.5 0.0
METAGGA = R2SCAN
LORBIT = 1
RWIGS = 1.1 0.85 1.39 1.36

       N       E                     dE             d eps       ncg     rms          rms(c)
DAV:  20    -0.435471153287E+03   -0.25582E-04   -0.12513E-03 48280   0.228E-01    0.132E-01
DAV:  21    -0.435471144591E+03    0.86952E-05   -0.21537E-05 19552   0.548E-02
   1 F= -.43547114E+03 E0= -.43547098E+03  d E =-.323524E-03  mag=     0.0003

band   150 # energy    2.55210333 # occ.  0.99999887
ion      s     py     pz     px    dxy    dyz    dz2    dxz  x2-y2  fy3x2   fxyz   fyz2    fz3   fxz2   fzx2    fx3    tot
    1  0.000  0.000  0.000  0.000  0.000  0.000  0.000  0.000  0.000  0.000  0.000  0.000  0.000  0.000  0.000  0.000  0.000
    2  0.001  0.000  0.001  0.001  0.000  0.000  0.000  0.000  0.000  0.000  0.000  0.000  0.000  0.000  0.000  0.000  0.003
    3  0.000  0.000  0.000  0.000  0.000  0.000  0.000  0.000  0.000  0.000  0.000  0.000  0.000  0.000  0.000  0.000  0.000
    4  0.000  0.000  0.000  0.000  0.000  0.000  0.000  0.000  0.000  0.000  0.000  0.000  0.000  0.000  0.000  0.000  0.000
    5  0.000  0.000  0.000  0.000  0.000  0.000  0.000  0.000  0.000  0.000  0.000  0.000  0.000  0.000  0.000  0.000  0.000
    6  0.000  0.000  0.000  0.000  0.000  0.000  0.000  0.000  0.000  0.000  0.000  0.000  0.000  0.000  0.000  0.000  0.000
    7  0.000  0.000  0.001  0.000  0.000  0.000  0.000  0.000  0.000  0.000  0.000  0.000  0.000  0.000  0.000  0.000  0.001
    8  0.000  0.000  0.000  0.000  0.000  0.000  0.000  0.000  0.000  0.000  0.000  0.000  0.000  0.000  0.000  0.000  0.000
    9  0.000  0.000  0.000  0.000  0.000  0.000  0.000  0.000  0.000  0.000  0.000  0.000  0.000  0.000  0.000  0.000  0.000
   10  0.000  0.000  0.000  0.000  0.000  0.000  0.000  0.000  0.000  0.000  0.000  0.000  0.000  0.000  0.000  0.000  0.000
   11  0.000  0.000  0.000  0.000  0.000  0.000  0.000  0.000  0.000  0.000  0.000  0.000  0.000  0.000  0.000  0.000  0.000
   12  0.000  0.000  0.000  0.000  0.000  0.000  0.000  0.000  0.000  0.000  0.000  0.000  0.000  0.000  0.000  0.000  0.000
   13  0.000  0.000  0.000  0.000  0.000  0.000  0.000  0.000  0.000  0.000  0.000  0.000  0.000  0.000  0.000  0.000  0.000
   14  0.000  0.000  0.000  0.000  0.000  0.000  0.000  0.000  0.000  0.000  0.000  0.000  0.000  0.000  0.000  0.000  0.000
   15  0.000  0.000  0.000  0.000  0.000  0.000  0.000  0.000  0.000  0.000  0.000  0.000  0.000  0.000  0.000  0.000  0.000
   16  0.000  0.000  0.000  0.000  0.000  0.000  0.000  0.000  0.000  0.000  0.000  0.000  0.000  0.000  0.000  0.000  0.000
   17  0.000  0.000  0.000  0.000  0.000  0.000  0.000  0.000  0.000  0.000  0.000  0.000  0.000  0.000  0.000  0.000  0.000
   18  0.000  0.000  0.002  0.009  0.000  0.000  0.000  0.000  0.000  0.000  0.000  0.000  0.000  0.000  0.000  0.000  0.011
   19  0.000  0.009  0.007  0.032  0.000  0.000  0.000  0.000  0.000  0.000  0.000  0.000  0.000  0.000  0.000  0.000  0.049
   20  0.000  0.000  0.000  0.000  0.000  0.000  0.000  0.000  0.000  0.000  0.000  0.000  0.000  0.000  0.000  0.000  0.000
   21  0.000  0.000  0.000  0.000  0.000  0.000  0.000  0.000  0.000  0.000  0.000  0.000  0.000  0.000  0.000  0.000  0.000
   22  0.000  0.008  0.013  0.033  0.000  0.000  0.000  0.000  0.000  0.000  0.000  0.000  0.000  0.000  0.000  0.000  0.054
   23  0.000  0.000  0.000  0.000  0.000  0.000  0.000  0.000  0.000  0.000  0.000  0.000  0.000  0.000  0.000  0.000  0.000
   24  0.000  0.000  0.000  0.000  0.000  0.000  0.000  0.000  0.000  0.000  0.000  0.000  0.000  0.000  0.000  0.000  0.000
   25  0.000  0.001  0.000  0.005  0.000  0.000  0.000  0.000  0.000  0.000  0.000  0.000  0.000  0.000  0.000  0.000  0.007
   26  0.000  0.000  0.001  0.000  0.000  0.000  0.000  0.000  0.000  0.000  0.000  0.000  0.000  0.000  0.000  0.000  0.002
   27  0.000  0.000  0.000  0.000  0.000  0.000  0.000  0.000  0.000  0.000  0.000  0.000  0.000  0.000  0.000  0.000  0.000
   28  0.000  0.000  0.000  0.000  0.000  0.000  0.000  0.000  0.000  0.000  0.000  0.000  0.000  0.000  0.000  0.000  0.000
   29  0.000  0.000  0.000  0.000  0.004  0.000  0.004  0.000  0.002  0.000  0.000  0.000  0.000  0.000  0.000  0.000  0.011
   30  0.000  0.000  0.000  0.000  0.000  0.000  0.000  0.000  0.000  0.000  0.000  0.000  0.000  0.000  0.000  0.000  0.000
   31  0.000  0.000  0.000  0.000  0.000  0.000  0.000  0.000  0.000  0.000  0.000  0.000  0.000  0.000  0.000  0.000  0.000
   32  0.021  0.000  0.000  0.000  0.227  0.022  0.314  0.002  0.147  0.000  0.000  0.000  0.000  0.000  0.000  0.000  0.734
   33  0.000  0.000  0.000  0.000  0.000  0.000  0.000  0.000  0.000  0.000  0.000  0.000  0.000  0.000  0.000  0.000  0.000
   34  0.000  0.000  0.000  0.000  0.000  0.000  0.000  0.000  0.000  0.000  0.000  0.000  0.000  0.000  0.000  0.000  0.000
tot    0.023  0.018  0.026  0.080  0.232  0.023  0.318  0.003  0.150  0.000  0.000  0.000  0.000  0.000  0.000  0.000  0.875
```

In LAK+U, on a 6×6×2 mesh, the highest filled level is at 2.7737 eV. The settings and the last cycles are below, and then, as a sample of VASP's projections, those of the highest filled band of spin up at the first k-point. The atoms are 2 Be, 24 F, 4 Cr, 4 Pt, in that order.

```
ENCUT = 500
ISMEAR = 0
SIGMA = 0.03
ISPIN = 2
LDAU = True
LDAUL = -1 -1 2 -1
LDAUU = 0.0 0.0 2.5 0.0
METAGGA = LAK
LORBIT = 1
RWIGS = 1.1 0.85 1.39 1.36

       N       E                     dE             d eps       ncg     rms          rms(c)
DAV:   4     0.785083617433E+02    0.73619E-05   -0.12425E-05 20312   0.430E-02    0.294E-02
DAV:   5     0.785083688348E+02    0.70914E-05   -0.87076E-06 18824   0.410E-02
   1 F= 0.78508369E+02 E0= 0.78508573E+02  d E =-.408387E-03  mag=     0.0009

band   150 # energy    2.65852639 # occ.  1.00000000
ion      s     py     pz     px    dxy    dyz    dz2    dxz  x2-y2  fy3x2   fxyz   fyz2    fz3   fxz2   fzx2    fx3    tot
    1  0.000  0.000  0.000  0.000  0.000  0.000  0.000  0.000  0.000  0.000  0.000  0.000  0.000  0.000  0.000  0.000  0.000
    2  0.000  0.000  0.000  0.000  0.000  0.000  0.000  0.000  0.000  0.000  0.000  0.000  0.000  0.000  0.000  0.000  0.002
    3  0.000  0.000  0.000  0.000  0.000  0.000  0.000  0.000  0.000  0.000  0.000  0.000  0.000  0.000  0.000  0.000  0.000
    4  0.000  0.000  0.000  0.000  0.000  0.000  0.000  0.000  0.000  0.000  0.000  0.000  0.000  0.000  0.000  0.000  0.000
    5  0.000  0.000  0.000  0.000  0.000  0.000  0.000  0.000  0.000  0.000  0.000  0.000  0.000  0.000  0.000  0.000  0.000
    6  0.000  0.000  0.000  0.000  0.000  0.000  0.000  0.000  0.000  0.000  0.000  0.000  0.000  0.000  0.000  0.000  0.000
    7  0.000  0.000  0.001  0.000  0.000  0.000  0.000  0.000  0.000  0.000  0.000  0.000  0.000  0.000  0.000  0.000  0.001
    8  0.000  0.000  0.000  0.000  0.000  0.000  0.000  0.000  0.000  0.000  0.000  0.000  0.000  0.000  0.000  0.000  0.001
    9  0.000  0.000  0.000  0.000  0.000  0.000  0.000  0.000  0.000  0.000  0.000  0.000  0.000  0.000  0.000  0.000  0.000
   10  0.000  0.000  0.000  0.000  0.000  0.000  0.000  0.000  0.000  0.000  0.000  0.000  0.000  0.000  0.000  0.000  0.000
   11  0.000  0.000  0.000  0.000  0.000  0.000  0.000  0.000  0.000  0.000  0.000  0.000  0.000  0.000  0.000  0.000  0.000
   12  0.000  0.000  0.000  0.000  0.000  0.000  0.000  0.000  0.000  0.000  0.000  0.000  0.000  0.000  0.000  0.000  0.000
   13  0.000  0.000  0.000  0.000  0.000  0.000  0.000  0.000  0.000  0.000  0.000  0.000  0.000  0.000  0.000  0.000  0.000
   14  0.000  0.000  0.000  0.000  0.000  0.000  0.000  0.000  0.000  0.000  0.000  0.000  0.000  0.000  0.000  0.000  0.000
   15  0.000  0.000  0.000  0.000  0.000  0.000  0.000  0.000  0.000  0.000  0.000  0.000  0.000  0.000  0.000  0.000  0.000
   16  0.000  0.000  0.000  0.000  0.000  0.000  0.000  0.000  0.000  0.000  0.000  0.000  0.000  0.000  0.000  0.000  0.000
   17  0.000  0.000  0.000  0.000  0.000  0.000  0.000  0.000  0.000  0.000  0.000  0.000  0.000  0.000  0.000  0.000  0.000
   18  0.000  0.001  0.001  0.007  0.000  0.000  0.000  0.000  0.000  0.000  0.000  0.000  0.000  0.000  0.000  0.000  0.010
   19  0.000  0.006  0.005  0.028  0.000  0.000  0.000  0.000  0.000  0.000  0.000  0.000  0.000  0.000  0.000  0.000  0.039
   20  0.000  0.000  0.000  0.000  0.000  0.000  0.000  0.000  0.000  0.000  0.000  0.000  0.000  0.000  0.000  0.000  0.001
   21  0.000  0.000  0.000  0.000  0.000  0.000  0.000  0.000  0.000  0.000  0.000  0.000  0.000  0.000  0.000  0.000  0.000
   22  0.000  0.004  0.008  0.027  0.000  0.000  0.000  0.000  0.000  0.000  0.000  0.000  0.000  0.000  0.000  0.000  0.040
   23  0.000  0.000  0.000  0.000  0.000  0.000  0.000  0.000  0.000  0.000  0.000  0.000  0.000  0.000  0.000  0.000  0.000
   24  0.000  0.000  0.000  0.000  0.000  0.000  0.000  0.000  0.000  0.000  0.000  0.000  0.000  0.000  0.000  0.000  0.000
   25  0.000  0.002  0.000  0.004  0.000  0.000  0.000  0.000  0.000  0.000  0.000  0.000  0.000  0.000  0.000  0.000  0.007
   26  0.000  0.000  0.002  0.000  0.000  0.000  0.000  0.000  0.000  0.000  0.000  0.000  0.000  0.000  0.000  0.000  0.002
   27  0.000  0.000  0.000  0.000  0.000  0.000  0.000  0.000  0.000  0.000  0.000  0.000  0.000  0.000  0.000  0.000  0.000
   28  0.000  0.000  0.000  0.000  0.000  0.000  0.000  0.000  0.000  0.000  0.000  0.000  0.000  0.000  0.000  0.000  0.000
   29  0.000  0.000  0.000  0.000  0.002  0.000  0.001  0.000  0.002  0.000  0.000  0.000  0.000  0.000  0.000  0.000  0.006
   30  0.000  0.000  0.000  0.000  0.000  0.000  0.000  0.000  0.000  0.000  0.000  0.000  0.000  0.000  0.000  0.000  0.000
   31  0.000  0.000  0.000  0.000  0.000  0.000  0.000  0.000  0.000  0.000  0.000  0.000  0.000  0.000  0.000  0.000  0.000
   32  0.039  0.000  0.000  0.000  0.307  0.004  0.316  0.006  0.060  0.000  0.000  0.000  0.000  0.000  0.000  0.000  0.730
   33  0.000  0.000  0.000  0.000  0.000  0.000  0.000  0.000  0.000  0.000  0.000  0.000  0.000  0.000  0.000  0.000  0.000
   34  0.000  0.000  0.000  0.000  0.000  0.000  0.000  0.000  0.000  0.000  0.000  0.000  0.000  0.000  0.000  0.000  0.000
tot    0.040  0.012  0.019  0.068  0.309  0.005  0.317  0.007  0.062  0.000  0.000  0.000  0.000  0.000  0.000  0.000  0.840
```

The filled states of r²SCAN+U, per eV and atom, summed from VASP's projections with a Gaussian of standard deviation 0.15 eV, and the two spectra in barns per eV and atom, are below. Rows with next to no filled states are left out.

| Binding energy (eV) | Be s | Be p | Be d | F s | F p | Cr s | Cr p | Cr d | Cr f | Pt s | Pt p | Pt d | At 1.5 keV | At 6 keV |
| --- | --- | --- | --- | --- | --- | --- | --- | --- | --- | --- | --- | --- | --- | --- |
| -0.4 | 0.000 | 0.000 | 0.000 | 0.000 | 0.000 | 0.000 | 0.000 | 0.000 | 0.000 | 0.000 | 0.000 | 0.001 | 63.1 | 2.27 |
| -0.2 | 0.000 | 0.000 | 0.000 | 0.000 | 0.004 | 0.000 | 0.000 | 0.000 | 0.000 | 0.002 | 0.000 | 0.035 | 234 | 8.4 |
| 0.0 | 0.000 | 0.000 | 0.000 | 0.000 | 0.026 | 0.000 | 0.000 | 0.002 | 0.000 | 0.009 | 0.000 | 0.222 | 501 | 17.9 |
| 0.2 | 0.000 | 0.001 | 0.000 | 0.000 | 0.051 | 0.000 | 0.000 | 0.004 | 0.000 | 0.008 | 0.000 | 0.353 | 633 | 22.6 |
| 0.4 | 0.000 | 0.001 | 0.000 | 0.000 | 0.039 | 0.000 | 0.000 | 0.003 | 0.000 | 0.002 | 0.000 | 0.197 | 485 | 17.2 |
| 0.6 | 0.000 | 0.000 | 0.000 | 0.000 | 0.011 | 0.000 | 0.000 | 0.001 | 0.000 | 0.000 | 0.000 | 0.046 | 236 | 8.34 |
| 0.8 | 0.000 | 0.000 | 0.000 | 0.000 | 0.001 | 0.000 | 0.000 | 0.000 | 0.000 | 0.000 | 0.000 | 0.004 | 104 | 3.69 |
| 1.0 | 0.000 | 0.000 | 0.000 | 0.000 | 0.006 | 0.000 | 0.000 | 0.001 | 0.000 | 0.000 | 0.000 | 0.024 | 143 | 5.05 |
| 1.2 | 0.000 | 0.000 | 0.000 | 0.000 | 0.026 | 0.000 | 0.000 | 0.005 | 0.000 | 0.001 | 0.001 | 0.113 | 292 | 10.3 |
| 1.4 | 0.000 | 0.000 | 0.000 | 0.000 | 0.048 | 0.000 | 0.000 | 0.017 | 0.000 | 0.002 | 0.001 | 0.201 | 430 | 15 |
| 1.6 | 0.000 | 0.000 | 0.000 | 0.000 | 0.067 | 0.000 | 0.000 | 0.065 | 0.000 | 0.002 | 0.002 | 0.191 | 467 | 15.7 |
| 1.8 | 0.000 | 0.000 | 0.000 | 0.000 | 0.128 | 0.000 | 0.001 | 0.238 | 0.001 | 0.002 | 0.002 | 0.125 | 442 | 13.9 |
| 2.0 | 0.000 | 0.000 | 0.000 | 0.001 | 0.194 | 0.000 | 0.001 | 0.424 | 0.001 | 0.002 | 0.002 | 0.124 | 438 | 13.2 |
| 2.2 | 0.000 | 0.000 | 0.000 | 0.001 | 0.151 | 0.000 | 0.001 | 0.318 | 0.001 | 0.003 | 0.002 | 0.142 | 464 | 14.5 |
| 2.4 | 0.000 | 0.000 | 0.000 | 0.001 | 0.100 | 0.000 | 0.001 | 0.091 | 0.001 | 0.005 | 0.004 | 0.182 | 492 | 16.4 |
| 2.6 | 0.000 | 0.000 | 0.000 | 0.001 | 0.097 | 0.000 | 0.001 | 0.024 | 0.001 | 0.005 | 0.004 | 0.208 | 468 | 16.2 |
| 2.8 | 0.000 | 0.000 | 0.000 | 0.000 | 0.066 | 0.000 | 0.000 | 0.009 | 0.000 | 0.003 | 0.002 | 0.126 | 377 | 13.1 |
| 3.0 | 0.000 | 0.000 | 0.000 | 0.000 | 0.075 | 0.000 | 0.000 | 0.005 | 0.001 | 0.002 | 0.002 | 0.084 | 308 | 10.6 |
| 3.2 | 0.000 | 0.000 | 0.000 | 0.000 | 0.173 | 0.000 | 0.001 | 0.006 | 0.002 | 0.004 | 0.005 | 0.107 | 320 | 10.6 |
| 3.4 | 0.000 | 0.000 | 0.001 | 0.001 | 0.428 | 0.000 | 0.001 | 0.010 | 0.004 | 0.005 | 0.008 | 0.120 | 366 | 11.2 |
| 3.6 | 0.000 | 0.001 | 0.003 | 0.001 | 0.806 | 0.000 | 0.002 | 0.019 | 0.008 | 0.004 | 0.006 | 0.107 | 390 | 10.9 |
| 3.8 | 0.000 | 0.002 | 0.005 | 0.002 | 0.978 | 0.001 | 0.004 | 0.028 | 0.010 | 0.003 | 0.005 | 0.089 | 383 | 9.88 |
| 4.0 | 0.001 | 0.003 | 0.007 | 0.002 | 0.875 | 0.001 | 0.005 | 0.029 | 0.009 | 0.003 | 0.004 | 0.081 | 357 | 8.9 |
| 4.2 | 0.001 | 0.004 | 0.006 | 0.003 | 0.765 | 0.001 | 0.006 | 0.031 | 0.008 | 0.003 | 0.004 | 0.073 | 332 | 8.19 |
| 4.4 | 0.001 | 0.004 | 0.005 | 0.004 | 0.761 | 0.003 | 0.008 | 0.038 | 0.009 | 0.003 | 0.004 | 0.069 | 313 | 7.67 |
| 4.6 | 0.001 | 0.005 | 0.005 | 0.004 | 0.731 | 0.003 | 0.009 | 0.043 | 0.009 | 0.003 | 0.004 | 0.062 | 296 | 7.19 |
| 4.8 | 0.001 | 0.005 | 0.005 | 0.004 | 0.652 | 0.003 | 0.009 | 0.042 | 0.007 | 0.003 | 0.004 | 0.058 | 278 | 6.79 |
| 5.0 | 0.001 | 0.005 | 0.005 | 0.004 | 0.585 | 0.002 | 0.010 | 0.040 | 0.006 | 0.003 | 0.004 | 0.058 | 262 | 6.5 |
| 5.2 | 0.001 | 0.005 | 0.005 | 0.003 | 0.526 | 0.002 | 0.011 | 0.040 | 0.006 | 0.002 | 0.004 | 0.055 | 250 | 6.25 |
| 5.4 | 0.001 | 0.005 | 0.004 | 0.003 | 0.512 | 0.002 | 0.016 | 0.046 | 0.006 | 0.002 | 0.004 | 0.051 | 245 | 6.08 |
| 5.6 | 0.001 | 0.005 | 0.003 | 0.003 | 0.528 | 0.002 | 0.021 | 0.054 | 0.006 | 0.002 | 0.004 | 0.051 | 249 | 6.14 |
| 5.8 | 0.001 | 0.006 | 0.002 | 0.003 | 0.547 | 0.003 | 0.024 | 0.060 | 0.006 | 0.003 | 0.004 | 0.055 | 258 | 6.36 |
| 6.0 | 0.001 | 0.008 | 0.002 | 0.002 | 0.566 | 0.003 | 0.025 | 0.068 | 0.006 | 0.003 | 0.006 | 0.055 | 265 | 6.52 |
| 6.2 | 0.001 | 0.011 | 0.002 | 0.002 | 0.587 | 0.005 | 0.025 | 0.086 | 0.005 | 0.003 | 0.007 | 0.052 | 268 | 6.53 |
| 6.4 | 0.002 | 0.014 | 0.002 | 0.002 | 0.595 | 0.006 | 0.022 | 0.106 | 0.004 | 0.003 | 0.007 | 0.049 | 270 | 6.58 |
| 6.6 | 0.002 | 0.018 | 0.003 | 0.002 | 0.586 | 0.010 | 0.017 | 0.107 | 0.003 | 0.004 | 0.007 | 0.052 | 275 | 6.96 |
| 6.8 | 0.003 | 0.024 | 0.003 | 0.002 | 0.547 | 0.017 | 0.012 | 0.079 | 0.002 | 0.005 | 0.007 | 0.059 | 285 | 7.73 |
| 7.0 | 0.004 | 0.024 | 0.003 | 0.002 | 0.491 | 0.025 | 0.007 | 0.050 | 0.001 | 0.007 | 0.007 | 0.065 | 303 | 8.87 |
| 7.2 | 0.007 | 0.019 | 0.003 | 0.002 | 0.457 | 0.026 | 0.005 | 0.033 | 0.001 | 0.011 | 0.008 | 0.084 | 322 | 10.1 |
| 7.4 | 0.008 | 0.014 | 0.002 | 0.002 | 0.397 | 0.017 | 0.004 | 0.021 | 0.001 | 0.015 | 0.009 | 0.098 | 313 | 10.2 |
| 7.6 | 0.011 | 0.009 | 0.001 | 0.001 | 0.288 | 0.007 | 0.002 | 0.009 | 0.000 | 0.012 | 0.007 | 0.078 | 254 | 8.35 |
| 7.8 | 0.018 | 0.005 | 0.001 | 0.001 | 0.178 | 0.003 | 0.001 | 0.004 | 0.000 | 0.007 | 0.003 | 0.039 | 173 | 5.66 |
| 8.0 | 0.018 | 0.003 | 0.000 | 0.001 | 0.120 | 0.002 | 0.001 | 0.002 | 0.000 | 0.005 | 0.001 | 0.024 | 120 | 3.92 |
| 8.2 | 0.004 | 0.001 | 0.000 | 0.002 | 0.085 | 0.000 | 0.000 | 0.001 | 0.000 | 0.006 | 0.001 | 0.033 | 102 | 3.44 |
| 8.4 | 0.000 | 0.000 | 0.000 | 0.001 | 0.063 | 0.000 | 0.000 | 0.000 | 0.000 | 0.006 | 0.001 | 0.029 | 96.9 | 3.36 |
| 8.6 | 0.000 | 0.000 | 0.000 | 0.001 | 0.063 | 0.000 | 0.000 | 0.000 | 0.000 | 0.006 | 0.001 | 0.029 | 95.3 | 3.35 |
| 8.8 | 0.000 | 0.000 | 0.000 | 0.001 | 0.071 | 0.000 | 0.000 | 0.000 | 0.000 | 0.007 | 0.001 | 0.031 | 97.6 | 3.45 |
| 9.0 | 0.000 | 0.000 | 0.000 | 0.001 | 0.080 | 0.000 | 0.000 | 0.000 | 0.000 | 0.008 | 0.001 | 0.033 | 95 | 3.38 |
| 9.2 | 0.000 | 0.000 | 0.000 | 0.000 | 0.071 | 0.000 | 0.000 | 0.000 | 0.000 | 0.008 | 0.001 | 0.028 | 74.2 | 2.65 |
| 9.4 | 0.000 | 0.000 | 0.000 | 0.000 | 0.020 | 0.000 | 0.000 | 0.000 | 0.000 | 0.003 | 0.000 | 0.008 | 39.4 | 1.41 |
| 9.6 | 0.000 | 0.000 | 0.000 | 0.000 | 0.002 | 0.000 | 0.000 | 0.000 | 0.000 | 0.000 | 0.000 | 0.001 | 12.9 | 0.465 |
| 23.8 | 0.000 | 0.000 | 0.000 | 0.001 | 0.000 | 0.000 | 0.000 | 0.000 | 0.000 | 0.000 | 0.000 | 0.000 | 77 | 1.64 |
| 24.0 | 0.000 | 0.000 | 0.000 | 0.049 | 0.000 | 0.000 | 0.001 | 0.001 | 0.001 | 0.000 | 0.000 | 0.000 | 351 | 7.47 |
| 24.2 | 0.000 | 0.001 | 0.000 | 0.498 | 0.001 | 0.001 | 0.013 | 0.008 | 0.006 | 0.000 | 0.001 | 0.001 | 940 | 20 |
| 24.4 | 0.000 | 0.006 | 0.003 | 1.293 | 0.002 | 0.002 | 0.027 | 0.026 | 0.012 | 0.001 | 0.003 | 0.003 | 1550 | 33.1 |
| 24.6 | 0.001 | 0.016 | 0.008 | 1.284 | 0.002 | 0.006 | 0.019 | 0.023 | 0.008 | 0.001 | 0.003 | 0.004 | 1690 | 36.2 |
| 24.8 | 0.002 | 0.016 | 0.008 | 0.842 | 0.002 | 0.010 | 0.007 | 0.009 | 0.003 | 0.002 | 0.002 | 0.004 | 1350 | 29 |
| 25.0 | 0.005 | 0.007 | 0.003 | 0.473 | 0.001 | 0.010 | 0.003 | 0.002 | 0.001 | 0.001 | 0.001 | 0.002 | 918 | 19.9 |
| 25.2 | 0.007 | 0.003 | 0.001 | 0.369 | 0.001 | 0.005 | 0.001 | 0.001 | 0.000 | 0.002 | 0.002 | 0.003 | 647 | 14.1 |
| 25.4 | 0.008 | 0.002 | 0.001 | 0.354 | 0.001 | 0.001 | 0.000 | 0.000 | 0.000 | 0.002 | 0.003 | 0.004 | 466 | 10.2 |
| 25.6 | 0.004 | 0.001 | 0.000 | 0.133 | 0.000 | 0.000 | 0.000 | 0.000 | 0.000 | 0.001 | 0.001 | 0.001 | 271 | 5.97 |
| 25.8 | 0.000 | 0.000 | 0.000 | 0.017 | 0.000 | 0.000 | 0.000 | 0.000 | 0.000 | 0.000 | 0.000 | 0.000 | 139 | 3.07 |
| 26.0 | 0.000 | 0.000 | 0.000 | 0.058 | 0.000 | 0.000 | 0.000 | 0.000 | 0.000 | 0.000 | 0.001 | 0.001 | 143 | 3.19 |
| 26.2 | 0.000 | 0.000 | 0.000 | 0.173 | 0.001 | 0.000 | 0.000 | 0.000 | 0.000 | 0.001 | 0.002 | 0.003 | 208 | 4.66 |
| 26.4 | 0.000 | 0.000 | 0.000 | 0.173 | 0.001 | 0.000 | 0.000 | 0.000 | 0.000 | 0.002 | 0.002 | 0.004 | 208 | 4.68 |
| 26.6 | 0.000 | 0.000 | 0.000 | 0.065 | 0.000 | 0.000 | 0.000 | 0.000 | 0.000 | 0.001 | 0.000 | 0.002 | 129 | 2.89 |
| 26.8 | 0.000 | 0.000 | 0.000 | 0.006 | 0.000 | 0.000 | 0.000 | 0.000 | 0.000 | 0.000 | 0.000 | 0.000 | 47.6 | 1.07 |

The peaks at 1.5 keV are below. A peak's place in LAK is the energy that has the same share of the electrons above it.

| Phase | Binding energy (eV) | In LAK (eV) | Height (b/eV per atom) | Made of |
| --- | --- | --- | --- | --- |
| S10 | 0.2 ± 0.1 | 0.3 | 633 | Pt d 98% |
| S10 | 2.4 ± 0.2 | 2.6 | 492 | Pt d 89% |
| S10 | 3.6 ± 0.1 | 3.7 | 390 | Pt d 68%, F p 27% |
| S10 | 7.3 ± 0.1 | 7.4 | 323 | Pt d 66%, F p 19% |
| S10 | 24.5 ± 0.7 | 25.2 | 1700 | F s 98% |
| S10 | 26.3 ± 0.7 | 27.0 | 221 | F s 95% |

### CrF3, a competing phase

In r²SCAN+U, on a 7×7×6 mesh, the highest filled level is at 1.0882 eV. The settings and the last cycles are below, and then, as a sample of VASP's projections, those of the highest filled band of spin up at the first k-point. The atoms are 6 F, 2 Cr, in that order.

```
ENCUT = 500
ISMEAR = 0
SIGMA = 0.03
ISPIN = 2
LDAU = True
LDAUL = -1 2
LDAUU = 0.0 2.5
METAGGA = R2SCAN
LORBIT = 1
RWIGS = 0.85 1.39

       N       E                     dE             d eps       ncg     rms          rms(c)
DAV:  15    -0.749894155686E+02    0.33344E-05   -0.94014E-05 22992   0.122E-01    0.458E-02
DAV:  16    -0.749894133892E+02    0.21794E-05   -0.18457E-05 13036   0.877E-02
   1 F= -.74989413E+02 E0= -.74989413E+02  d E =-.913820E-39  mag=     6.0000

band    38 # energy    1.08815281 # occ.  1.00000000
ion      s     py     pz     px    dxy    dyz    dz2    dxz  x2-y2  fy3x2   fxyz   fyz2    fz3   fxz2   fzx2    fx3    tot
    1  0.000  0.014  0.021  0.000  0.000  0.000  0.000  0.000  0.000  0.000  0.000  0.000  0.000  0.000  0.000  0.000  0.035
    2  0.000  0.004  0.021  0.011  0.000  0.000  0.000  0.000  0.000  0.000  0.000  0.000  0.000  0.000  0.000  0.000  0.035
    3  0.000  0.004  0.021  0.011  0.000  0.000  0.000  0.000  0.000  0.000  0.000  0.000  0.000  0.000  0.000  0.000  0.035
    4  0.000  0.014  0.021  0.000  0.000  0.000  0.000  0.000  0.000  0.000  0.000  0.000  0.000  0.000  0.000  0.000  0.035
    5  0.000  0.004  0.021  0.011  0.000  0.000  0.000  0.000  0.000  0.000  0.000  0.000  0.000  0.000  0.000  0.000  0.035
    6  0.000  0.004  0.021  0.011  0.000  0.000  0.000  0.000  0.000  0.000  0.000  0.000  0.000  0.000  0.000  0.000  0.035
    7  0.000  0.000  0.000  0.000  0.000  0.000  0.363  0.000  0.000  0.000  0.000  0.000  0.000  0.000  0.000  0.000  0.363
    8  0.000  0.000  0.000  0.000  0.000  0.000  0.363  0.000  0.000  0.000  0.000  0.000  0.000  0.000  0.000  0.000  0.363
tot    0.000  0.042  0.126  0.042  0.000  0.000  0.726  0.000  0.000  0.000  0.000  0.000  0.000  0.000  0.000  0.000  0.937
```

In LAK+U, on a 7×7×6 mesh, the highest filled level is at 0.9462 eV. The settings and the last cycles are below, and then, as a sample of VASP's projections, those of the highest filled band of spin up at the first k-point. The atoms are 6 F, 2 Cr, in that order.

```
ENCUT = 500
ISMEAR = 0
SIGMA = 0.03
ISPIN = 2
LDAU = True
LDAUL = -1 2
LDAUU = 0.0 2.5
METAGGA = LAK
LORBIT = 1
RWIGS = 0.85 1.39

       N       E                     dE             d eps       ncg     rms          rms(c)
DAV:  18    -0.372335389478E+02   -0.21459E-04   -0.22193E-05 13408   0.831E-02    0.594E-03
DAV:  19    -0.372335423020E+02   -0.33542E-05   -0.56645E-06 11036   0.607E-02
   1 F= -.37233542E+02 E0= -.37233542E+02  d E =-.758453E-36  mag=     6.0000

band    38 # energy    0.94619602 # occ.  1.00000000
ion      s     py     pz     px    dxy    dyz    dz2    dxz  x2-y2  fy3x2   fxyz   fyz2    fz3   fxz2   fzx2    fx3    tot
    1  0.000  0.014  0.021  0.000  0.000  0.000  0.000  0.000  0.000  0.000  0.000  0.000  0.000  0.000  0.000  0.000  0.036
    2  0.000  0.004  0.021  0.011  0.000  0.000  0.000  0.000  0.000  0.000  0.000  0.000  0.000  0.000  0.000  0.000  0.036
    3  0.000  0.004  0.021  0.011  0.000  0.000  0.000  0.000  0.000  0.000  0.000  0.000  0.000  0.000  0.000  0.000  0.036
    4  0.000  0.014  0.021  0.000  0.000  0.000  0.000  0.000  0.000  0.000  0.000  0.000  0.000  0.000  0.000  0.000  0.036
    5  0.000  0.004  0.021  0.011  0.000  0.000  0.000  0.000  0.000  0.000  0.000  0.000  0.000  0.000  0.000  0.000  0.036
    6  0.000  0.004  0.021  0.011  0.000  0.000  0.000  0.000  0.000  0.000  0.000  0.000  0.000  0.000  0.000  0.000  0.036
    7  0.000  0.000  0.000  0.000  0.000  0.000  0.358  0.000  0.000  0.000  0.000  0.000  0.000  0.000  0.000  0.000  0.358
    8  0.000  0.000  0.000  0.000  0.000  0.000  0.358  0.000  0.000  0.000  0.000  0.000  0.000  0.000  0.000  0.000  0.358
tot    0.000  0.043  0.129  0.044  0.000  0.000  0.716  0.000  0.000  0.000  0.000  0.000  0.000  0.000  0.000  0.000  0.933
```

The filled states of r²SCAN+U, per eV and atom, summed from VASP's projections with a Gaussian of standard deviation 0.15 eV, and the two spectra in barns per eV and atom, are below. Rows with next to no filled states are left out.

| Binding energy (eV) | F s | F p | Cr s | Cr p | Cr d | Cr f | At 1.5 keV | At 6 keV |
| --- | --- | --- | --- | --- | --- | --- | --- | --- |
| -0.4 | 0.000 | 0.001 | 0.000 | 0.000 | 0.001 | 0.000 | 7.12 | 0.0299 |
| -0.2 | 0.000 | 0.015 | 0.000 | 0.000 | 0.041 | 0.000 | 27.6 | 0.117 |
| 0.0 | 0.000 | 0.100 | 0.000 | 0.001 | 0.266 | 0.001 | 65.1 | 0.281 |
| 0.2 | 0.001 | 0.184 | 0.001 | 0.001 | 0.490 | 0.002 | 101 | 0.443 |
| 0.4 | 0.001 | 0.183 | 0.001 | 0.002 | 0.501 | 0.002 | 114 | 0.515 |
| 0.6 | 0.001 | 0.153 | 0.001 | 0.003 | 0.455 | 0.002 | 107 | 0.488 |
| 0.8 | 0.001 | 0.122 | 0.001 | 0.003 | 0.384 | 0.002 | 86.8 | 0.394 |
| 1.0 | 0.000 | 0.071 | 0.000 | 0.001 | 0.241 | 0.002 | 60.5 | 0.268 |
| 1.2 | 0.000 | 0.033 | 0.000 | 0.001 | 0.139 | 0.001 | 36.2 | 0.155 |
| 1.4 | 0.000 | 0.012 | 0.000 | 0.000 | 0.069 | 0.000 | 20.3 | 0.0875 |
| 1.6 | 0.000 | 0.008 | 0.000 | 0.000 | 0.017 | 0.000 | 20.5 | 0.11 |
| 1.8 | 0.000 | 0.130 | 0.000 | 0.001 | 0.003 | 0.002 | 52.6 | 0.319 |
| 2.0 | 0.001 | 0.718 | 0.001 | 0.004 | 0.012 | 0.011 | 121 | 0.755 |
| 2.2 | 0.002 | 1.436 | 0.003 | 0.010 | 0.035 | 0.025 | 193 | 1.22 |
| 2.4 | 0.003 | 1.552 | 0.004 | 0.014 | 0.056 | 0.031 | 220 | 1.41 |
| 2.6 | 0.003 | 1.147 | 0.003 | 0.013 | 0.062 | 0.024 | 199 | 1.31 |
| 2.8 | 0.003 | 0.856 | 0.003 | 0.014 | 0.063 | 0.019 | 165 | 1.12 |
| 3.0 | 0.003 | 0.747 | 0.002 | 0.015 | 0.067 | 0.017 | 140 | 0.963 |
| 3.2 | 0.003 | 0.604 | 0.002 | 0.013 | 0.071 | 0.014 | 122 | 0.851 |
| 3.4 | 0.003 | 0.533 | 0.002 | 0.011 | 0.095 | 0.013 | 112 | 0.78 |
| 3.6 | 0.002 | 0.485 | 0.002 | 0.011 | 0.110 | 0.011 | 111 | 0.782 |
| 3.8 | 0.002 | 0.493 | 0.002 | 0.018 | 0.115 | 0.011 | 122 | 0.91 |
| 4.0 | 0.002 | 0.612 | 0.004 | 0.037 | 0.124 | 0.015 | 146 | 1.18 |
| 4.2 | 0.002 | 0.740 | 0.005 | 0.061 | 0.125 | 0.018 | 175 | 1.5 |
| 4.4 | 0.003 | 0.855 | 0.007 | 0.077 | 0.135 | 0.018 | 195 | 1.74 |
| 4.6 | 0.002 | 0.822 | 0.010 | 0.071 | 0.147 | 0.014 | 197 | 1.8 |
| 4.8 | 0.002 | 0.732 | 0.012 | 0.057 | 0.165 | 0.010 | 187 | 1.75 |
| 5.0 | 0.001 | 0.647 | 0.014 | 0.041 | 0.188 | 0.007 | 176 | 1.77 |
| 5.2 | 0.001 | 0.612 | 0.024 | 0.030 | 0.200 | 0.005 | 174 | 2.08 |
| 5.4 | 0.002 | 0.644 | 0.052 | 0.024 | 0.197 | 0.004 | 174 | 2.58 |
| 5.6 | 0.002 | 0.543 | 0.074 | 0.014 | 0.134 | 0.002 | 154 | 2.76 |
| 5.8 | 0.001 | 0.332 | 0.061 | 0.006 | 0.072 | 0.001 | 108 | 2.21 |
| 6.0 | 0.000 | 0.109 | 0.023 | 0.001 | 0.023 | 0.000 | 55.2 | 1.22 |
| 6.2 | 0.000 | 0.012 | 0.003 | 0.000 | 0.002 | 0.000 | 18.9 | 0.438 |
| 22.4 | 0.008 | 0.000 | 0.000 | 0.000 | 0.000 | 0.000 | 234 | 4.94 |
| 22.6 | 0.218 | 0.000 | 0.000 | 0.008 | 0.004 | 0.004 | 870 | 18.4 |
| 22.8 | 1.366 | 0.002 | 0.002 | 0.046 | 0.033 | 0.020 | 1880 | 39.7 |
| 23.0 | 2.215 | 0.003 | 0.007 | 0.062 | 0.067 | 0.027 | 2430 | 51.4 |
| 23.2 | 1.257 | 0.002 | 0.018 | 0.026 | 0.037 | 0.011 | 2010 | 42.8 |
| 23.4 | 0.641 | 0.001 | 0.024 | 0.009 | 0.010 | 0.004 | 1230 | 26.3 |
| 23.6 | 0.335 | 0.001 | 0.017 | 0.003 | 0.003 | 0.001 | 632 | 13.7 |
| 23.8 | 0.109 | 0.000 | 0.007 | 0.001 | 0.000 | 0.000 | 274 | 5.97 |
| 24.0 | 0.016 | 0.000 | 0.001 | 0.000 | 0.000 | 0.000 | 89.3 | 1.96 |
| 24.2 | 0.001 | 0.000 | 0.000 | 0.000 | 0.000 | 0.000 | 19.8 | 0.435 |

The peaks at 1.5 keV are below. A peak's place in LAK is the energy that has the same share of the electrons above it.

| Phase | Binding energy (eV) | In LAK (eV) | Height (b/eV per atom) | Made of |
| --- | --- | --- | --- | --- |
| CrF3 | 0.4 ± <0.1 | 0.4 | 114 | Cr d 76%, F p 22% |
| CrF3 | 2.4 ± 0.2 | 2.2 | 220 | F p 89% |
| CrF3 | 4.5 ± 0.2 | 4.3 | 198 | F p 60%, Cr p 21%, Cr d 13% |
| CrF3 | 23.0 ± 0.4 | 23.4 | 2430 | F s 98% |

### PtF4, a competing phase

In r²SCAN, on a 6×6×6 mesh, the highest filled level is at 0.7437 eV. The settings and the last cycles are below, and then, as a sample of VASP's projections, those of the highest filled band at the first k-point. The atoms are 8 F, 2 Pt, in that order.

```
ENCUT = 500
ISMEAR = 0
SIGMA = 0.03
METAGGA = R2SCAN
LORBIT = 1
RWIGS = 0.85 1.36

       N       E                     dE             d eps       ncg     rms          rms(c)
DAV:   6    -0.142042993456E+03    0.92577E-05   -0.20379E-04  7360   0.211E-01    0.770E-02
DAV:   7    -0.142042989075E+03    0.43806E-05   -0.11956E-05  3648   0.378E-02
   1 F= -.14204299E+03 E0= -.14204299E+03  d E =-.320681E-24

band    46 # energy    0.74372185 # occ.  2.00000000
ion      s     py     pz     px    dxy    dyz    dz2    dxz  x2-y2  fy3x2   fxyz   fyz2    fz3   fxz2   fzx2    fx3    tot
    1  0.000  0.022  0.076  0.027  0.000  0.000  0.000  0.000  0.000  0.000  0.000  0.000  0.000  0.000  0.000  0.000  0.125
    2  0.000  0.022  0.076  0.027  0.000  0.000  0.000  0.000  0.000  0.000  0.000  0.000  0.000  0.000  0.000  0.000  0.125
    3  0.000  0.000  0.001  0.001  0.000  0.000  0.000  0.000  0.000  0.000  0.000  0.000  0.000  0.000  0.000  0.000  0.003
    4  0.000  0.000  0.001  0.001  0.000  0.000  0.000  0.000  0.000  0.000  0.000  0.000  0.000  0.000  0.000  0.000  0.003
    5  0.000  0.000  0.001  0.001  0.000  0.000  0.000  0.000  0.000  0.000  0.000  0.000  0.000  0.000  0.000  0.000  0.003
    6  0.000  0.000  0.001  0.001  0.000  0.000  0.000  0.000  0.000  0.000  0.000  0.000  0.000  0.000  0.000  0.000  0.003
    7  0.000  0.022  0.076  0.027  0.000  0.000  0.000  0.000  0.000  0.000  0.000  0.000  0.000  0.000  0.000  0.000  0.125
    8  0.000  0.022  0.076  0.027  0.000  0.000  0.000  0.000  0.000  0.000  0.000  0.000  0.000  0.000  0.000  0.000  0.125
    9  0.002  0.000  0.000  0.000  0.074  0.000  0.106  0.000  0.003  0.000  0.000  0.000  0.002  0.000  0.000  0.000  0.188
   10  0.002  0.000  0.000  0.000  0.074  0.000  0.106  0.000  0.003  0.000  0.000  0.000  0.002  0.000  0.000  0.000  0.188
tot    0.006  0.088  0.309  0.112  0.150  0.000  0.212  0.000  0.006  0.000  0.000  0.000  0.003  0.000  0.000  0.000  0.886
```

In LAK, on a 6×6×6 mesh, the highest filled level is at 0.7572 eV. The settings and the last cycles are below, and then, as a sample of VASP's projections, those of the highest filled band at the first k-point. The atoms are 8 F, 2 Pt, in that order.

```
ENCUT = 500
ISMEAR = 0
SIGMA = 0.03
METAGGA = LAK
LORBIT = 1
RWIGS = 0.85 1.36

       N       E                     dE             d eps       ncg     rms          rms(c)
DAV:   8     0.805132147801E+02   -0.12658E-04   -0.33761E-06  3608   0.202E-02    0.796E-03
DAV:   9     0.805132135186E+02   -0.12615E-05   -0.10947E-06  3560   0.138E-02
   1 F= 0.80513214E+02 E0= 0.80513214E+02  d E =-.479312E-26

band    46 # energy    0.75724358 # occ.  2.00000000
ion      s     py     pz     px    dxy    dyz    dz2    dxz  x2-y2  fy3x2   fxyz   fyz2    fz3   fxz2   fzx2    fx3    tot
    1  0.000  0.022  0.075  0.027  0.000  0.000  0.000  0.000  0.000  0.000  0.000  0.000  0.000  0.000  0.000  0.000  0.125
    2  0.000  0.023  0.076  0.027  0.000  0.000  0.000  0.000  0.000  0.000  0.000  0.000  0.000  0.000  0.000  0.000  0.126
    3  0.000  0.000  0.001  0.001  0.000  0.000  0.000  0.000  0.000  0.000  0.000  0.000  0.000  0.000  0.000  0.000  0.003
    4  0.000  0.000  0.001  0.001  0.000  0.000  0.000  0.000  0.000  0.000  0.000  0.000  0.000  0.000  0.000  0.000  0.003
    5  0.000  0.000  0.001  0.001  0.000  0.000  0.000  0.000  0.000  0.000  0.000  0.000  0.000  0.000  0.000  0.000  0.003
    6  0.000  0.000  0.001  0.001  0.000  0.000  0.000  0.000  0.000  0.000  0.000  0.000  0.000  0.000  0.000  0.000  0.003
    7  0.000  0.023  0.076  0.027  0.000  0.000  0.000  0.000  0.000  0.000  0.000  0.000  0.000  0.000  0.000  0.000  0.126
    8  0.000  0.022  0.075  0.027  0.000  0.000  0.000  0.000  0.000  0.000  0.000  0.000  0.000  0.000  0.000  0.000  0.125
    9  0.002  0.000  0.000  0.000  0.072  0.000  0.107  0.000  0.003  0.000  0.000  0.000  0.001  0.000  0.000  0.000  0.186
   10  0.002  0.000  0.000  0.000  0.072  0.000  0.107  0.000  0.003  0.000  0.000  0.000  0.001  0.000  0.000  0.000  0.186
tot    0.005  0.090  0.308  0.113  0.145  0.000  0.215  0.000  0.006  0.000  0.000  0.000  0.003  0.000  0.000  0.000  0.886
```

The filled states of r²SCAN, per eV and atom, summed from VASP's projections with a Gaussian of standard deviation 0.15 eV, and the two spectra in barns per eV and atom, are below. Rows with next to no filled states are left out.

| Binding energy (eV) | F s | F p | Pt s | Pt p | Pt d | Pt f | At 1.5 keV | At 6 keV |
| --- | --- | --- | --- | --- | --- | --- | --- | --- |
| -0.4 | 0.000 | 0.002 | 0.000 | 0.000 | 0.002 | 0.000 | 78.8 | 2.67 |
| -0.2 | 0.000 | 0.048 | 0.000 | 0.000 | 0.041 | 0.000 | 315 | 10.7 |
| 0.0 | 0.001 | 0.277 | 0.001 | 0.001 | 0.255 | 0.002 | 781 | 26.5 |
| 0.2 | 0.001 | 0.568 | 0.001 | 0.002 | 0.583 | 0.003 | 1250 | 42.6 |
| 0.4 | 0.002 | 0.566 | 0.001 | 0.002 | 0.597 | 0.004 | 1400 | 47.6 |
| 0.6 | 0.002 | 0.409 | 0.001 | 0.003 | 0.428 | 0.003 | 1240 | 42.3 |
| 0.8 | 0.002 | 0.371 | 0.001 | 0.003 | 0.392 | 0.003 | 988 | 33.7 |
| 1.0 | 0.001 | 0.267 | 0.001 | 0.002 | 0.275 | 0.003 | 669 | 22.8 |
| 1.2 | 0.000 | 0.066 | 0.000 | 0.001 | 0.068 | 0.001 | 328 | 11.1 |
| 1.4 | 0.000 | 0.008 | 0.000 | 0.000 | 0.004 | 0.000 | 123 | 3.94 |
| 1.6 | 0.000 | 0.116 | 0.000 | 0.000 | 0.009 | 0.001 | 101 | 2.56 |
| 1.8 | 0.000 | 0.624 | 0.000 | 0.002 | 0.050 | 0.006 | 159 | 3.76 |
| 2.0 | 0.000 | 0.619 | 0.000 | 0.002 | 0.052 | 0.006 | 179 | 4.31 |
| 2.2 | 0.000 | 0.182 | 0.000 | 0.001 | 0.020 | 0.002 | 178 | 4.6 |
| 2.4 | 0.001 | 0.385 | 0.000 | 0.001 | 0.060 | 0.005 | 249 | 6.94 |
| 2.6 | 0.001 | 0.670 | 0.000 | 0.003 | 0.121 | 0.008 | 369 | 10.5 |
| 2.8 | 0.002 | 0.809 | 0.001 | 0.005 | 0.153 | 0.010 | 426 | 12.3 |
| 3.0 | 0.001 | 0.639 | 0.000 | 0.005 | 0.117 | 0.008 | 380 | 11.1 |
| 3.2 | 0.001 | 0.290 | 0.001 | 0.004 | 0.058 | 0.005 | 332 | 9.92 |
| 3.4 | 0.003 | 0.496 | 0.003 | 0.009 | 0.106 | 0.010 | 395 | 12.1 |
| 3.6 | 0.004 | 0.814 | 0.005 | 0.017 | 0.173 | 0.015 | 500 | 15.5 |
| 3.8 | 0.004 | 0.783 | 0.007 | 0.021 | 0.166 | 0.014 | 526 | 16.5 |
| 4.0 | 0.005 | 0.647 | 0.010 | 0.025 | 0.115 | 0.011 | 488 | 15.7 |
| 4.2 | 0.008 | 0.626 | 0.012 | 0.031 | 0.113 | 0.011 | 480 | 15.8 |
| 4.4 | 0.010 | 0.595 | 0.013 | 0.033 | 0.144 | 0.009 | 514 | 17.2 |
| 4.6 | 0.011 | 0.570 | 0.012 | 0.031 | 0.173 | 0.007 | 533 | 18 |
| 4.8 | 0.008 | 0.427 | 0.010 | 0.020 | 0.148 | 0.004 | 514 | 17.4 |
| 5.0 | 0.008 | 0.385 | 0.012 | 0.013 | 0.144 | 0.003 | 512 | 17.3 |
| 5.2 | 0.010 | 0.446 | 0.016 | 0.011 | 0.181 | 0.004 | 547 | 18.4 |
| 5.4 | 0.011 | 0.424 | 0.014 | 0.008 | 0.197 | 0.004 | 572 | 19.2 |
| 5.6 | 0.008 | 0.345 | 0.011 | 0.006 | 0.179 | 0.002 | 584 | 19.6 |
| 5.8 | 0.007 | 0.359 | 0.012 | 0.005 | 0.202 | 0.002 | 624 | 21 |
| 6.0 | 0.007 | 0.455 | 0.011 | 0.008 | 0.262 | 0.003 | 641 | 21.6 |
| 6.2 | 0.005 | 0.358 | 0.006 | 0.007 | 0.211 | 0.003 | 528 | 17.8 |
| 6.4 | 0.001 | 0.134 | 0.001 | 0.002 | 0.084 | 0.001 | 331 | 11.2 |
| 6.6 | 0.001 | 0.056 | 0.002 | 0.001 | 0.032 | 0.000 | 235 | 8.06 |
| 6.8 | 0.003 | 0.182 | 0.012 | 0.008 | 0.074 | 0.002 | 323 | 11.2 |
| 7.0 | 0.008 | 0.474 | 0.027 | 0.020 | 0.206 | 0.004 | 446 | 15.5 |
| 7.2 | 0.006 | 0.330 | 0.014 | 0.013 | 0.159 | 0.003 | 399 | 13.8 |
| 7.4 | 0.001 | 0.063 | 0.002 | 0.002 | 0.034 | 0.000 | 260 | 9.01 |
| 7.6 | 0.001 | 0.060 | 0.004 | 0.001 | 0.034 | 0.000 | 278 | 9.69 |
| 7.8 | 0.004 | 0.330 | 0.027 | 0.005 | 0.184 | 0.001 | 451 | 15.8 |
| 8.0 | 0.005 | 0.466 | 0.040 | 0.007 | 0.253 | 0.002 | 506 | 17.8 |
| 8.2 | 0.002 | 0.166 | 0.015 | 0.003 | 0.089 | 0.001 | 330 | 11.6 |
| 8.4 | 0.000 | 0.014 | 0.001 | 0.000 | 0.007 | 0.000 | 123 | 4.32 |
| 22.0 | 0.001 | 0.000 | 0.000 | 0.000 | 0.000 | 0.000 | 96.2 | 2.18 |
| 22.2 | 0.060 | 0.000 | 0.000 | 0.001 | 0.002 | 0.000 | 424 | 9.61 |
| 22.4 | 0.607 | 0.005 | 0.004 | 0.010 | 0.017 | 0.005 | 1060 | 24.1 |
| 22.6 | 1.404 | 0.011 | 0.011 | 0.023 | 0.038 | 0.011 | 1540 | 35 |
| 22.8 | 0.966 | 0.008 | 0.010 | 0.016 | 0.023 | 0.008 | 1310 | 29.8 |
| 23.0 | 0.212 | 0.002 | 0.003 | 0.004 | 0.004 | 0.002 | 662 | 15 |
| 23.2 | 0.011 | 0.000 | 0.000 | 0.000 | 0.000 | 0.000 | 197 | 4.47 |
| 24.0 | 0.010 | 0.000 | 0.000 | 0.000 | 0.000 | 0.000 | 196 | 4.39 |
| 24.2 | 0.227 | 0.001 | 0.000 | 0.004 | 0.004 | 0.002 | 630 | 14.1 |
| 24.4 | 0.954 | 0.003 | 0.002 | 0.016 | 0.019 | 0.007 | 1180 | 26.6 |
| 24.6 | 1.085 | 0.004 | 0.009 | 0.013 | 0.027 | 0.006 | 1380 | 31.1 |
| 24.8 | 0.706 | 0.003 | 0.015 | 0.005 | 0.016 | 0.002 | 1070 | 24.1 |
| 25.0 | 0.254 | 0.001 | 0.008 | 0.001 | 0.004 | 0.000 | 561 | 12.7 |
| 25.2 | 0.028 | 0.000 | 0.001 | 0.000 | 0.000 | 0.000 | 195 | 4.42 |
| 25.4 | 0.001 | 0.000 | 0.000 | 0.000 | 0.000 | 0.000 | 42.1 | 0.958 |

The peaks at 1.5 keV are below. A peak's place in LAK is the energy that has the same share of the electrons above it.

| Phase | Binding energy (eV) | In LAK (eV) | Height (b/eV per atom) | Made of |
| --- | --- | --- | --- | --- |
| PtF4 | 0.4 ± <0.1 | 0.4 | 1400 | Pt d 94% |
| PtF4 | 2.8 ± <0.1 | 2.8 | 426 | Pt d 75%, F p 23% |
| PtF4 | 5.9 ± 0.1 | 5.8 | 643 | Pt d 87% |
| PtF4 | 7.1 ± 0.1 | 7.0 | 447 | Pt d 81%, F p 10% |
| PtF4 | 7.9 ± 0.1 | 7.8 | 510 | Pt d 84% |
| PtF4 | 22.6 ± 0.6 | 23.2 | 1540 | F s 94% |
| PtF4 | 24.6 ± 0.6 | 25.2 | 1380 | F s 95% |

### BeF2, a competing phase

In r²SCAN, on a 7×7×5 mesh, the highest filled level is at -2.9899 eV. The settings and the last cycles are below, and then, as a sample of VASP's projections, those of the highest filled band at the first k-point. The atoms are 3 Be, 6 F, in that order.

```
ENCUT = 500
ISMEAR = 0
SIGMA = 0.03
METAGGA = R2SCAN
LORBIT = 1
RWIGS = 1.1 0.85

       N       E                     dE             d eps       ncg     rms          rms(c)
DAV:   6    -0.631454697211E+02   -0.21332E-04   -0.15776E-05  1992   0.525E-02    0.582E-03
DAV:   7    -0.631454712989E+02   -0.15777E-05   -0.51557E-06  1920   0.414E-02
   1 F= -.63145471E+02 E0= -.63145471E+02  d E =-.839850E-33

band    24 # energy   -3.09499804 # occ.  2.00000000
ion      s     py     pz     px    dxy    dyz    dz2    dxz  x2-y2    tot
    1  0.000  0.000  0.000  0.000  0.001  0.000  0.000  0.000  0.002  0.003
    2  0.000  0.000  0.002  0.000  0.001  0.001  0.000  0.000  0.002  0.006
    3  0.000  0.000  0.001  0.000  0.002  0.000  0.000  0.000  0.000  0.004
    4  0.000  0.006  0.011  0.025  0.000  0.000  0.000  0.000  0.000  0.042
    5  0.000  0.100  0.110  0.015  0.000  0.000  0.000  0.000  0.000  0.225
    6  0.000  0.029  0.057  0.038  0.000  0.000  0.000  0.000  0.000  0.124
    7  0.000  0.067  0.118  0.054  0.000  0.000  0.000  0.000  0.000  0.239
    8  0.000  0.012  0.071  0.066  0.000  0.000  0.000  0.000  0.000  0.150
    9  0.000  0.013  0.004  0.012  0.000  0.000  0.000  0.000  0.000  0.029
tot    0.001  0.227  0.375  0.210  0.004  0.001  0.000  0.001  0.004  0.822
```

In LAK, on a 7×7×5 mesh, the highest filled level is at -3.0063 eV. The settings and the last cycles are below, and then, as a sample of VASP's projections, those of the highest filled band at the first k-point. The atoms are 3 Be, 6 F, in that order.

```
ENCUT = 500
ISMEAR = 0
SIGMA = 0.03
METAGGA = LAK
LORBIT = 1
RWIGS = 1.1 0.85

       N       E                     dE             d eps       ncg     rms          rms(c)
DAV:   6    -0.527782346851E+02    0.91568E-05   -0.10955E-04  3456   0.126E-01    0.464E-03
DAV:   7    -0.527782421135E+02   -0.74284E-05   -0.22563E-06  1920   0.219E-02
   1 F= -.52778242E+02 E0= -.52778242E+02  d E =-.361414E-13

band    24 # energy   -3.11195530 # occ.  2.00000000
ion      s     py     pz     px    dxy    dyz    dz2    dxz  x2-y2    tot
    1  0.000  0.000  0.001  0.000  0.001  0.000  0.000  0.000  0.001  0.004
    2  0.000  0.000  0.002  0.000  0.000  0.001  0.000  0.000  0.002  0.006
    3  0.000  0.000  0.000  0.000  0.002  0.000  0.000  0.000  0.000  0.003
    4  0.000  0.000  0.002  0.022  0.000  0.000  0.000  0.000  0.000  0.024
    5  0.000  0.112  0.121  0.011  0.000  0.000  0.000  0.000  0.000  0.245
    6  0.000  0.026  0.079  0.059  0.000  0.000  0.000  0.000  0.000  0.164
    7  0.000  0.071  0.105  0.039  0.000  0.000  0.000  0.000  0.000  0.216
    8  0.000  0.005  0.048  0.054  0.000  0.000  0.000  0.000  0.000  0.107
    9  0.000  0.008  0.016  0.028  0.000  0.000  0.000  0.000  0.000  0.052
tot    0.001  0.223  0.375  0.214  0.004  0.001  0.000  0.001  0.004  0.821
```

The filled states of r²SCAN, per eV and atom, summed from VASP's projections with a Gaussian of standard deviation 0.15 eV, and the two spectra in barns per eV and atom, are below. Rows with next to no filled states are left out.

| Binding energy (eV) | Be s | Be p | Be d | F s | F p | At 1.5 keV | At 6 keV |
| --- | --- | --- | --- | --- | --- | --- | --- |
| -0.4 | 0.000 | 0.000 | 0.000 | 0.000 | 0.005 | 11.1 | 0.0613 |
| -0.2 | 0.000 | 0.000 | 0.001 | 0.000 | 0.120 | 40.3 | 0.223 |
| 0.0 | 0.001 | 0.003 | 0.007 | 0.000 | 0.633 | 91.2 | 0.506 |
| 0.2 | 0.002 | 0.006 | 0.017 | 0.001 | 1.037 | 144 | 0.807 |
| 0.4 | 0.003 | 0.012 | 0.035 | 0.002 | 1.267 | 180 | 1.02 |
| 0.6 | 0.006 | 0.020 | 0.046 | 0.003 | 1.415 | 187 | 1.08 |
| 0.8 | 0.005 | 0.022 | 0.034 | 0.003 | 1.060 | 167 | 0.986 |
| 1.0 | 0.004 | 0.022 | 0.031 | 0.003 | 0.849 | 140 | 0.843 |
| 1.2 | 0.004 | 0.025 | 0.031 | 0.003 | 0.774 | 121 | 0.742 |
| 1.4 | 0.005 | 0.027 | 0.028 | 0.003 | 0.673 | 110 | 0.685 |
| 1.6 | 0.007 | 0.024 | 0.026 | 0.004 | 0.624 | 104 | 0.67 |
| 1.8 | 0.009 | 0.028 | 0.026 | 0.005 | 0.642 | 99.4 | 0.667 |
| 2.0 | 0.007 | 0.036 | 0.022 | 0.006 | 0.596 | 86.3 | 0.595 |
| 2.2 | 0.003 | 0.028 | 0.013 | 0.004 | 0.379 | 59.4 | 0.413 |
| 2.4 | 0.001 | 0.008 | 0.003 | 0.001 | 0.085 | 32.6 | 0.222 |
| 2.6 | 0.001 | 0.017 | 0.004 | 0.000 | 0.078 | 26 | 0.161 |
| 2.8 | 0.002 | 0.056 | 0.013 | 0.001 | 0.244 | 41.2 | 0.247 |
| 3.0 | 0.007 | 0.101 | 0.020 | 0.001 | 0.440 | 65.2 | 0.39 |
| 3.2 | 0.011 | 0.140 | 0.024 | 0.002 | 0.591 | 84.3 | 0.505 |
| 3.4 | 0.011 | 0.161 | 0.023 | 0.002 | 0.646 | 90.8 | 0.546 |
| 3.6 | 0.019 | 0.135 | 0.017 | 0.002 | 0.547 | 85.1 | 0.525 |
| 3.8 | 0.035 | 0.094 | 0.012 | 0.002 | 0.431 | 75.4 | 0.491 |
| 4.0 | 0.055 | 0.066 | 0.010 | 0.002 | 0.379 | 68.9 | 0.478 |
| 4.2 | 0.070 | 0.048 | 0.008 | 0.002 | 0.354 | 65.9 | 0.477 |
| 4.4 | 0.094 | 0.029 | 0.005 | 0.002 | 0.341 | 62.2 | 0.46 |
| 4.6 | 0.103 | 0.020 | 0.004 | 0.001 | 0.331 | 49.8 | 0.372 |
| 4.8 | 0.033 | 0.005 | 0.001 | 0.000 | 0.101 | 27.8 | 0.208 |
| 5.0 | 0.003 | 0.000 | 0.000 | 0.000 | 0.008 | 9.54 | 0.0714 |
| 20.8 | 0.000 | 0.001 | 0.000 | 0.011 | 0.000 | 255 | 5.42 |
| 21.0 | 0.000 | 0.019 | 0.009 | 0.288 | 0.001 | 847 | 18 |
| 21.2 | 0.003 | 0.092 | 0.045 | 1.400 | 0.003 | 1610 | 34.1 |
| 21.4 | 0.014 | 0.095 | 0.046 | 1.542 | 0.004 | 1860 | 39.5 |
| 21.6 | 0.030 | 0.039 | 0.019 | 0.856 | 0.002 | 1520 | 32.2 |
| 21.8 | 0.044 | 0.018 | 0.009 | 0.671 | 0.002 | 1080 | 22.8 |
| 22.0 | 0.040 | 0.008 | 0.004 | 0.484 | 0.002 | 705 | 14.9 |
| 22.2 | 0.016 | 0.002 | 0.001 | 0.179 | 0.001 | 368 | 7.8 |
| 22.4 | 0.002 | 0.000 | 0.000 | 0.025 | 0.000 | 133 | 2.81 |
| 22.6 | 0.000 | 0.000 | 0.000 | 0.001 | 0.000 | 30.6 | 0.648 |

The peaks at 1.5 keV are below. A peak's place in LAK is the energy that has the same share of the electrons above it.

| Phase | Binding energy (eV) | In LAK (eV) | Height (b/eV per atom) | Made of |
| --- | --- | --- | --- | --- |
| BeF2 | 0.5 ± <0.1 | 0.5 | 188 | F p 98% |
| BeF2 | 3.4 ± <0.1 | 3.4 | 90.8 | F p 95% |
| BeF2 | 21.4 ± 0.6 | 22.0 | 1860 | F s 100% |

### Pt, a competing phase

In r²SCAN, on a 16×16×16 mesh, the Fermi level is at 10.3588 eV. The settings and the last cycles are below, and then, as a sample of VASP's projections, those of the highest filled band at the first k-point. The atoms are 1 Pt, in that order.

```
ENCUT = 500
ISMEAR = 0
SIGMA = 0.1
METAGGA = R2SCAN
LORBIT = 1
RWIGS = 1.36

       N       E                     dE             d eps       ncg     rms          rms(c)
DAV:   6    -0.514091381164E+02   -0.25314E-05   -0.12028E-06  4880   0.107E-02    0.248E-03
DAV:   7    -0.514091381252E+02   -0.88448E-08   -0.21981E-08  2480   0.182E-03
   1 F= -.51409138E+02 E0= -.51403668E+02  d E =-.109403E-01

band    10 # energy    8.64367842 # occ.  2.00000000
ion      s     py     pz     px    dxy    dyz    dz2    dxz  x2-y2  fy3x2   fxyz   fyz2    fz3   fxz2   fzx2    fx3    tot
    1  0.000  0.000  0.000  0.000  0.000  0.000  0.934  0.000  0.001  0.000  0.000  0.000  0.000  0.000  0.000  0.000  0.935
```

In LAK, on a 16×16×16 mesh, the Fermi level is at 10.6459 eV. The settings and the last cycles are below, and then, as a sample of VASP's projections, those of the highest filled band at the first k-point. The atoms are 1 Pt, in that order.

```
ENCUT = 500
ISMEAR = 0
SIGMA = 0.1
METAGGA = LAK
LORBIT = 1
RWIGS = 1.36

       N       E                     dE             d eps       ncg     rms          rms(c)
DAV:   6     0.537878686490E+02   -0.30265E-05   -0.19395E-06  5792   0.161E-02    0.739E-03
DAV:   7     0.537878680258E+02   -0.62328E-06   -0.58226E-07  3864   0.811E-03
   1 F= 0.53787868E+02 E0= 0.53793410E+02  d E =-.110834E-01

band    10 # energy    8.88527256 # occ.  2.00000000
ion      s     py     pz     px    dxy    dyz    dz2    dxz  x2-y2  fy3x2   fxyz   fyz2    fz3   fxz2   fzx2    fx3    tot
    1  0.000  0.000  0.000  0.000  0.000  0.000  0.000  0.000  0.935  0.000  0.000  0.000  0.000  0.000  0.000  0.000  0.935
```

The filled states of r²SCAN, per eV and atom, summed from VASP's projections with a Gaussian of standard deviation 0.15 eV, and the two spectra in barns per eV and atom, are below. Rows with next to no filled states are left out.

| Binding energy (eV) | Pt s | Pt p | Pt d | Pt f | At 1.5 keV | At 6 keV |
| --- | --- | --- | --- | --- | --- | --- |
| -0.4 | 0.000 | 0.000 | 0.015 | 0.000 | 324 | 11.6 |
| -0.2 | 0.002 | 0.002 | 0.230 | 0.001 | 1070 | 38.3 |
| 0.0 | 0.008 | 0.011 | 0.958 | 0.004 | 2170 | 78 |
| 0.2 | 0.013 | 0.023 | 1.392 | 0.007 | 2950 | 106 |
| 0.4 | 0.010 | 0.021 | 1.180 | 0.008 | 3070 | 111 |
| 0.6 | 0.006 | 0.018 | 1.146 | 0.008 | 2840 | 102 |
| 0.8 | 0.006 | 0.018 | 0.975 | 0.008 | 2500 | 90.1 |
| 1.0 | 0.007 | 0.023 | 0.685 | 0.006 | 2340 | 84.7 |
| 1.2 | 0.010 | 0.032 | 1.040 | 0.010 | 2560 | 92.6 |
| 1.4 | 0.011 | 0.041 | 1.200 | 0.012 | 2720 | 98.7 |
| 1.6 | 0.007 | 0.030 | 0.917 | 0.009 | 2650 | 96.1 |
| 1.8 | 0.008 | 0.021 | 0.935 | 0.009 | 2750 | 99.5 |
| 2.0 | 0.015 | 0.042 | 1.303 | 0.014 | 3030 | 110 |
| 2.2 | 0.019 | 0.061 | 1.262 | 0.013 | 3050 | 112 |
| 2.4 | 0.019 | 0.062 | 0.995 | 0.010 | 2770 | 101 |
| 2.6 | 0.012 | 0.045 | 0.915 | 0.009 | 2500 | 91.6 |
| 2.8 | 0.007 | 0.045 | 0.868 | 0.007 | 2460 | 90 |
| 3.0 | 0.013 | 0.055 | 0.944 | 0.008 | 2730 | 100 |
| 3.2 | 0.028 | 0.067 | 1.227 | 0.010 | 3320 | 122 |
| 3.4 | 0.035 | 0.087 | 1.612 | 0.012 | 3890 | 143 |
| 3.6 | 0.031 | 0.095 | 1.671 | 0.011 | 4000 | 147 |
| 3.8 | 0.025 | 0.072 | 1.320 | 0.009 | 3680 | 135 |
| 4.0 | 0.029 | 0.071 | 1.242 | 0.009 | 3330 | 122 |
| 4.2 | 0.028 | 0.068 | 1.165 | 0.009 | 3080 | 113 |
| 4.4 | 0.022 | 0.056 | 1.062 | 0.009 | 2890 | 106 |
| 4.6 | 0.015 | 0.057 | 1.073 | 0.009 | 2740 | 101 |
| 4.8 | 0.011 | 0.055 | 0.970 | 0.008 | 2570 | 94.3 |
| 5.0 | 0.011 | 0.058 | 0.905 | 0.006 | 2360 | 86.7 |
| 5.2 | 0.011 | 0.051 | 0.793 | 0.005 | 2140 | 79 |
| 5.4 | 0.018 | 0.043 | 0.707 | 0.004 | 2020 | 74.5 |
| 5.6 | 0.033 | 0.042 | 0.755 | 0.005 | 2040 | 75.7 |
| 5.8 | 0.048 | 0.037 | 0.799 | 0.005 | 2170 | 80.8 |
| 6.0 | 0.075 | 0.039 | 0.885 | 0.005 | 2300 | 86.5 |
| 6.2 | 0.100 | 0.039 | 0.894 | 0.004 | 2350 | 89.2 |
| 6.4 | 0.127 | 0.039 | 0.853 | 0.004 | 2250 | 86.5 |
| 6.6 | 0.149 | 0.038 | 0.752 | 0.003 | 1970 | 77 |
| 6.8 | 0.143 | 0.032 | 0.517 | 0.002 | 1560 | 62.4 |
| 7.0 | 0.147 | 0.028 | 0.366 | 0.001 | 1150 | 47.6 |
| 7.2 | 0.144 | 0.024 | 0.247 | 0.001 | 815 | 35.1 |
| 7.4 | 0.112 | 0.017 | 0.151 | 0.000 | 536 | 24.2 |
| 7.6 | 0.081 | 0.013 | 0.063 | 0.000 | 325 | 15.8 |
| 7.8 | 0.088 | 0.015 | 0.031 | 0.000 | 198 | 10.7 |
| 8.0 | 0.069 | 0.011 | 0.017 | 0.000 | 128 | 7.62 |
| 8.2 | 0.043 | 0.006 | 0.007 | 0.000 | 89.4 | 5.69 |
| 8.4 | 0.053 | 0.007 | 0.006 | 0.000 | 74.4 | 4.98 |
| 8.6 | 0.060 | 0.007 | 0.005 | 0.000 | 66.5 | 4.59 |
| 8.8 | 0.040 | 0.004 | 0.003 | 0.000 | 54.5 | 3.86 |
| 9.0 | 0.035 | 0.003 | 0.001 | 0.000 | 44.9 | 3.26 |
| 9.2 | 0.040 | 0.003 | 0.001 | 0.000 | 40.4 | 2.98 |
| 9.4 | 0.036 | 0.002 | 0.001 | 0.000 | 35.1 | 2.62 |
| 9.6 | 0.023 | 0.001 | 0.000 | 0.000 | 28.5 | 2.15 |
| 9.8 | 0.027 | 0.001 | 0.000 | 0.000 | 23.2 | 1.77 |
| 10.0 | 0.018 | 0.001 | 0.000 | 0.000 | 17.6 | 1.35 |
| 10.2 | 0.011 | 0.000 | 0.000 | 0.000 | 11 | 0.846 |

The peaks at 1.5 keV are below. A peak's place in LAK is the energy that has the same share of the electrons above it.

| Phase | Binding energy (eV) | In LAK (eV) | Height (b/eV per atom) | Made of |
| --- | --- | --- | --- | --- |
| Pt | 0.3 ± <0.1 | 0.3 | 3080 | Pt d 99% |
| Pt | 2.1 ± <0.1 | 2.1 | 3090 | Pt d 98% |
| Pt | 3.5 ± <0.1 | 3.5 | 4010 | Pt d 97% |
| Pt | 6.2 ± <0.1 | 6.2 | 2350 | Pt d 94% |

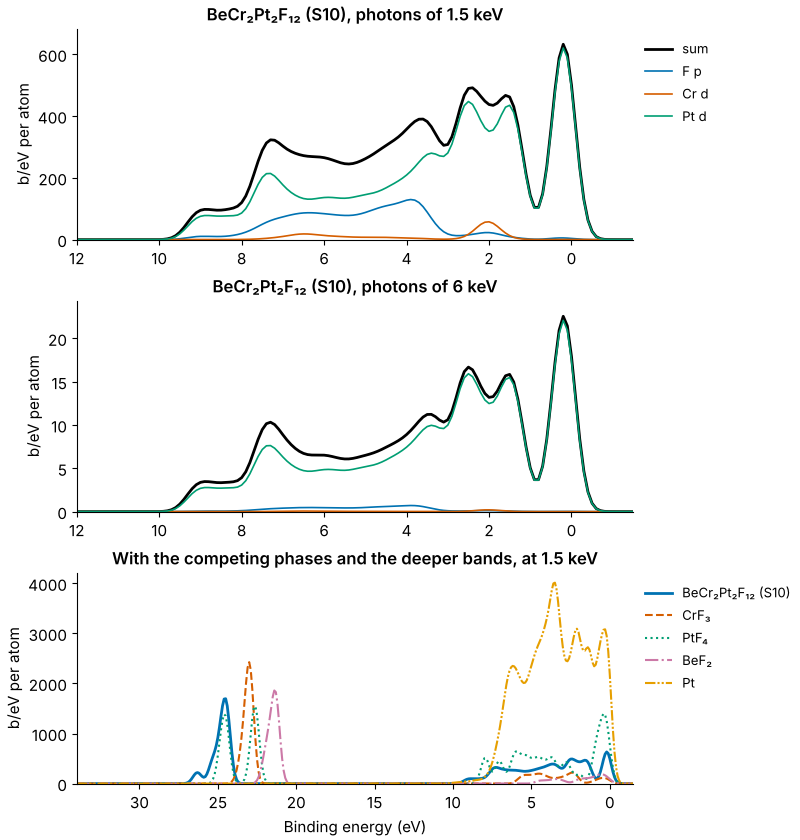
The valence photoemission of BeCr2Pt2F12 (S10) in r²SCAN+U without spin–orbit coupling, by orbital at two photon energies, and beside its competing phases. Each crystal's energies are counted from its own valence top, or Fermi level if it has no gap, and lines are drawn 0.6 eV wide. The first two panels are scaled to the upper band, so a deeper peak may run off them.

### Wall times

Each is the whole time from the start to the converged result. Like runs can differ several times over from one machine to another.

```
VASP, r²SCAN+U, valence states, BeCr2Pt2F12 (S10), 34 atoms, 500 eV, 6×6×2 k-points: 34.4 min on 16 virtual CPU cores (AMD EPYC)
VASP, LAK+U, valence states, BeCr2Pt2F12 (S10), 34 atoms, 500 eV, 6×6×2 k-points: 149.3 min on 16 virtual CPU cores (Intel(R) Xeon(R) Processor)
VASP, r²SCAN+U, valence states, CrF3, 8 atoms, 500 eV, 7×7×6 k-points: 2.2 min on 16 virtual CPU cores (AMD EPYC)
VASP, LAK+U, valence states, CrF3, 8 atoms, 500 eV, 7×7×6 k-points: 1.7 min on 16 virtual CPU cores (AMD EPYC)
VASP, r²SCAN, valence states, PtF4, 10 atoms, 500 eV, 6×6×6 k-points: 0.70 min on 16 virtual CPU cores (AMD EPYC)
VASP, LAK, valence states, PtF4, 10 atoms, 500 eV, 6×6×6 k-points: 1.0 min on 16 virtual CPU cores (AMD EPYC)
VASP, r²SCAN, valence states, BeF2, 9 atoms, 500 eV, 7×7×5 k-points: 0.48 min on 16 virtual CPU cores (AMD EPYC)
VASP, LAK, valence states, BeF2, 9 atoms, 500 eV, 7×7×5 k-points: 0.33 min on 16 virtual CPU cores (AMD EPYC)
VASP, r²SCAN, valence states, Pt, 1 atoms, 500 eV, 16×16×16 k-points: 0.23 min on 16 virtual CPU cores (Intel(R) Xeon(R) Processor)
VASP, LAK, valence states, Pt, 1 atoms, 500 eV, 16×16×16 k-points: 0.23 min on 16 virtual CPU cores (AMD EPYC)
```

## Native point defects in polymorph S10 of BeCr₂Pt₂F₁₂

### The set-up

The host is state S10. Its space group is P1, with 34 atoms in its smallest cell.

Each defect is put in a supercell of 68 atoms, whose edges are 6.56, 6.58 and 18.73 Å and whose angles are 90.5°, 92.5° and 94.0°. A defect lies 6.56 Å from its nearest image. The supercell's vectors are the rows (−1, −1, 0), (−1, 1, 0) and (0, 0, −1) in the small cell's. The cell is held at the perfect crystal's size and shape, as suits a dilute defect, and all the atoms move, with no symmetry imposed.

The energies are from VASP in r²SCAN+rVV10, with plane waves to 420 eV and lighter PAW datasets than the crystal's own relaxation had, as is usual for supercells. The supercell has one k-point, (0.230, −0.230, 0.458), chosen so that the waves of the shortest lattice vectors are small there, which is meant to average a defect level's dispersion. A second point, (0.272, 0.187, 0.458), is used to measure the error of that choice. VASP's output for the small cell, with these settings, ended as follows.

```
       N       E                     dE             d eps       ncg     rms          rms(c)
...
DAV:  19    -0.420089803270E+03    0.70078E-04   -0.61053E-04 20523   0.106E-01    0.101E-01
DAV:  20    -0.420089837503E+03   -0.34233E-04   -0.56819E-05 14577   0.464E-02    0.118E-01
DAV:  21    -0.420089749790E+03    0.87713E-04   -0.21152E-04 19452   0.444E-02    0.915E-02
DAV:  22    -0.420089803660E+03   -0.53870E-04   -0.13865E-04 19572   0.624E-02    0.137E-01
DAV:  23    -0.420089701396E+03    0.10226E-03   -0.40028E-05 11307   0.418E-02    0.572E-02
DAV:  24    -0.420089727607E+03   -0.26211E-04   -0.21518E-05 10929   0.299E-02    0.282E-02
DAV:  25    -0.420089746129E+03   -0.18522E-04   -0.12208E-05 10263   0.264E-02    0.279E-02
DAV:  26    -0.420089745277E+03    0.85172E-06   -0.93853E-06 10359   0.227E-02
   1 F= -.42008975E+03 E0= -.42008953E+03  d E =-.433450E-03  mag=     0.0027

  free  energy   TOTEN  =      -420.08974528 eV
  energy  without entropy=     -420.08931183  energy(sigma->0) =     -420.08952855
```

The perfect supercell's runs took 12 min of wall time on 16 CPU cores. VASP's last iterations for it, and its energy in eV, were these.

```
       N       E                     dE             d eps       ncg     rms          rms(c)
...
DAV:   6    -0.840061860042E+03    0.38765E-03   -0.63665E-03  1952   0.322E-01    0.265E-01
DAV:   7    -0.840060472923E+03    0.13871E-02   -0.34488E-03  1384   0.228E-01    0.115E-01
DAV:   8    -0.840060037881E+03    0.43504E-03   -0.97342E-04  1232   0.163E-01    0.862E-02
DAV:   9    -0.840059676983E+03    0.36090E-03   -0.30033E-04   696   0.152E-01    0.665E-02
DAV:  10    -0.840059213171E+03    0.46381E-03   -0.92423E-04  1032   0.249E-01    0.531E-02
DAV:  11    -0.840059192813E+03    0.20358E-04   -0.13285E-03  1208   0.130E-01
   1 F= -.84005919E+03 E0= -.84005919E+03  d E =-.207460E-12  mag=     0.0000

  free  energy   TOTEN  =      -840.05919281 eV
  energy  without entropy=     -840.05919281  energy(sigma->0) =     -840.05919281
```

With the second sampling of k, which measures the error of the first, it gave this.

```
   1 F= -.83999580E+03 E0= -.83999539E+03  d E =-.815652E-03  mag=    -0.0001
```

Its levels round the gap, in eV, were these.

```
 spin component 1
 k-point     1 :       0.2300   -0.2300    0.4580
  band No.  band energies     occupation
    263       2.3197      1.00000
    264       2.3295      1.00000
    265       2.3586      1.00000
    266       2.3981      1.00000
    267       2.4773      1.00000
    268       2.4922      1.00000
    269       2.7152      0.00000
    270       2.7266      0.00000
    271       3.0099      0.00000
    272       3.2608      0.00000
    273       3.4553      0.00000
    274       3.5692      0.00000
 spin component 2
 k-point     1 :       0.2300   -0.2300    0.4580
  band No.  band energies     occupation
    263       2.3063      1.00000
    264       2.3301      1.00000
    265       2.3730      1.00000
    266       2.3731      1.00000
    267       2.4815      1.00000
    268       2.4847      1.00000
    269       2.7151      0.00000
    270       2.7263      0.00000
    271       3.0106      0.00000
    272       3.2613      0.00000
    273       3.4549      0.00000
    274       3.5695      0.00000
```

It printed this electrostatic potential at each atom, as an electron's energy in eV. Its atoms are Be 1 to 4, F 5 to 52, Cr 53 to 60 and Pt 61 to 68.

```
       1 -36.2002       2 -36.2354       3 -36.2002       4 -36.2354       5 -81.1148
       6 -81.1507       7 -81.1429       8 -81.2136       9 -81.1072      10 -81.1743
      11 -81.2098      12 -81.2102      13 -81.1343      14 -81.2634      15 -83.0507
      16 -82.1308      17 -82.1661      18 -83.0627      19 -81.1497      20 -81.3467
      21 -81.1838      22 -81.1419      23 -81.1451      24 -81.3029      25 -81.1325
      26 -81.2627      27 -81.1768      28 -81.1549      29 -81.1150      30 -81.1506
      31 -81.1431      32 -81.2136      33 -81.1070      34 -81.1745      35 -81.2098
      36 -81.2101      37 -81.1344      38 -81.2634      39 -83.0506      40 -82.1307
      41 -82.1662      42 -83.0628      43 -81.1497      44 -81.3467      45 -81.1839
      46 -81.1419      47 -81.1451      48 -81.3029      49 -81.1324      50 -81.2626
      51 -81.1769      52 -81.1549      53-159.4168      54-159.3663      55-159.3256
      56-159.5094      57-159.4167      58-159.3663      59-159.3256      60-159.5094
      61 -78.0387      62 -75.4290      63 -77.9846      64 -78.0049      65 -78.0387
      66 -75.4289      67 -77.9846      68 -78.0049
```

With these settings the largest force in the small cell was 0.187 eV/Å, so its atoms were relaxed again, which left 0.030 eV/Å on a 5×5×2 mesh. All the work on the small cell took 33 min of wall time on 60 CPU cores. The perfect supercell's energy is −840.0592 eV, or −12.3538 eV per atom, against −420.0895/34 = −12.3556 from the small cell on that mesh. Defects are compared with the perfect supercell, and the second sampling shows how much of that difference cancels. The ions' moments start with 2 Cr up and 2 Cr down in the cell of 34 atoms, an order taken from the study of its magnetism. A Hubbard term is added, with U − J = 2.5 eV on the d shell of Cr (fitted so that the shell has HSE06's moment), in the crystal and in every phase that holds that element.

A defect's formation energy is

E_f = E_defect − E_perfect + E_corr − Σ n_i μ_i + q (E_v + E_F),

where n_i atoms of element i are added from a reservoir at the chemical potential μ_i, q is the defect's charge, E_v is the top of the valence band, E_F is the Fermi level above it, and E_corr removes what the charge owes to the cell's finite size. The sections that follow find each term.

### The band edges and the screening

These are the small cell's levels, in eV, at the k-points that hold the valence band's top and the conduction band's bottom.

```
 spin component 2
 k-point     9 :       0.0000    0.4000    0.0000
  band No.  band energies     occupation
    131       2.0437      1.00000
    132       2.3065      1.00000
    133       2.3691      1.00000
    134       2.5017      0.95645
    135       2.6006      0.00000
    136       3.4130      0.00000
    137       3.4912      0.00000

 spin component 1
 k-point     3 :       0.4000    0.0000    0.0000
  band No.  band energies     occupation
    132       2.2928      1.00000
    133       2.3378      1.00000
    134       2.3785      1.00000
    135       2.5510      0.03808
    136       3.3979      0.00000
    137       3.6802      0.00000
    138       4.9613      0.00000
```

In the small cell the valence band's top is at 2.502 eV and the conduction band's bottom at 2.551 eV, from the cell's mean electrostatic potential. That is a gap of 0.05 eV with the Hubbard term, against 0.20 eV with the fuller PAW datasets and cutoff of the crystal's own relaxation and no such term, where the spins were also parallel.

The edges aren't shifted to a hybrid functional's here, so E_v = 2.502 eV and the gap of 0.05 eV are those of r²SCAN+rVV10+U. The calculation of the optical properties, which has its error bar, gave this polymorph an HSE06 gap of 1.00 eV, 0.95 eV wider than the one used here. So a level's distance from an edge may be off by about that much, and the free carriers are probably overcounted.

A charged defect is screened by both the electrons and the relaxed ions, so its correction needs the static permittivity.

The tensor is the one that DFT gave for this polymorph's dielectric response, and its principal values are 5.4, 5.7 and 8.4.

| Static permittivity | x | y | z |
|---|---|---|---|
| x | 8.34 | 0.05 | −0.21 |
| y | 0.05 | 5.38 | −0.05 |
| z | −0.21 | −0.05 | 5.67 |

### The chemical potentials

The potentials must add up to the crystal's energy, and mustn't be so high that another phase would grow instead. From the competing phases that the structure search had relaxed in its learned potential, those that bound this region were picked, with the pure elements, and calculated with the supercells' settings. Each takes the form that that potential puts lowest at 0 K, or a nearly equal one, so molecular elements are solids or lone molecules with no thermal energy. A U suits ions and not metals, so the pure metals that have one, and their alloys, may be far too high, the more so if they ran without moments. That shifts their Δμ and every value against the pure elements, but cancels under any condition that those phases don't bound. A phase whose cell had already been relaxed in DFT, for the crystal's stability, keeps that cell, and only its atoms move.

VASP's last line for each phase is this, with the cell that it's for.

```
Cr2F6           1 F= -.69309232E+02 E0= -.69309232E+02  d E =-.261979E-29  mag=     6.0000
F4              1 F= -.11426469E+02 E0= -.11426469E+02  d E =-.148604E-58
Be3F6           1 F= -.61535658E+02 E0= -.61535658E+02  d E =-.289018E-12
Pt2F8           1 F= -.13928883E+03 E0= -.13928883E+03  d E =-.986033E-19
Cr1             1 F= -.11787879E+02 E0= -.11787307E+02  d E =-.114522E-02
Be2             1 F= -.86744441E+01 E0= -.86741289E+01  d E =-.630323E-03
Pt1             1 F= -.51352331E+02 E0= -.51348745E+02  d E =-.717106E-02
```

A phase's energy is its E0 over its atoms, and its formation energy is that less the pure elements' in the same proportions. For the crystal that is −12.3556 − (0.0588 × (−4.3371) + 0.1176 × (−11.7873) + 0.1176 × (−51.3487) + 0.7059 × (−2.8566)) = −2.656 eV per atom.

| Phase | Space group | Energy (eV/atom) | Formation energy (eV/atom) | In the learned potential | Source |
|---|---|---|---|---|---|
| CrF₃ | R-3c | −8.6637 | −3.574 | −2.918 | DFT |
| F | C2/c | −2.8566 | 0.000 | 0.000 | DFT |
| BeF₂ | P3_121 | −6.8373 | −3.487 | −3.537 | DFT |
| PtF₄ | Fdd2 | −13.9289 | −1.374 | −1.237 | DFT |
| Cr | Im-3m | −11.7873 | 0.000 | 0.000 | DFT |
| Be | P6_3/mmc | −4.3371 | 0.000 | 0.000 | DFT |
| Pt | Fm-3m | −51.3487 | 0.000 | 0.000 | DFT |
| BeCr₂Pt₂F₁₂ | P1 | −12.3556 | −2.656 |  | DFT |

With these settings the crystal lies 45 meV per atom above a mixture of CrF₃, BeF₂, PtF₄ and Pt, so no chemical potentials make it stable. A choice has to be made, and the one made here is to raise every other phase by those 45 meV per atom. The crystal then just touches that mixture, and the potentials can move only as far as the mixture's own can. This describes a metastable crystal that is kept from splitting, and a potential can exceed its pure element's by that much.

Writing Δμ for a potential less the pure element's, the crystal requires 0.0588 Δμ(Be) + 0.1176 Δμ(Cr) + 0.1176 Δμ(Pt) + 0.7059 Δμ(F) = −2.656 eV. The region's corners are these, in eV.

| Δμ(Be) | Δμ(Cr) | Δμ(Pt) | Δμ(F) | Phases that it touches |
|---|---|---|---|---|
| −6.98 | −9.10 | 0.05 | −1.67 | CrF₃, BeF₂, PtF₄, Pt |

So the neighbouring phases leave the potentials no room, and there is only one condition, fixed by those rival phases.

### Choosing each defect's site

The small cell has 34 distinct sites, and the widest corners of the atoms' Voronoi cells give 8 distinct voids. Its vectors are (4.482, 0.002, 0.007), (−0.020, 4.806, −0.005) and (−0.744, −0.444, 18.707) Å.

| Site | Fractional coordinates | In the small cell | Nearest atom (Å) |
|---|---|---|---|
| Be1 | 0.900 0.906 0.938 | 1 |  |
| Be2 | 0.404 0.250 0.938 | 1 |  |
| Cr1 | 0.188 0.054 0.724 | 1 |  |
| Cr2 | 0.877 0.013 0.289 | 1 |  |
| Cr3 | 0.358 0.501 0.219 | 1 |  |
| Cr4 | 0.705 0.558 0.795 | 1 |  |
| Pt1 | 0.033 0.392 0.507 | 1 |  |
| Pt2 | 0.804 0.540 0.077 | 1 |  |
| Pt3 | 0.664 0.089 0.568 | 1 |  |
| Pt4 | 0.400 0.078 0.445 | 1 |  |
| F1 | 0.129 0.692 0.290 | 1 |  |
| F2 | 0.624 0.335 0.289 | 1 |  |
| F3 | 0.963 0.239 0.796 | 1 |  |
| F4 | 0.448 0.877 0.793 | 1 |  |
| F5 | 0.100 0.181 0.216 | 1 |  |
| F6 | 0.612 0.824 0.222 | 1 |  |
| F7 | 0.444 0.375 0.725 | 1 |  |
| F8 | 0.929 0.735 0.724 | 1 |  |
| F9 | 0.680 0.876 0.371 | 1 |  |
| F10 | 0.922 0.226 0.659 | 1 |  |
| F11 | 0.387 0.419 0.574 | 1 |  |
| F12 | 0.889 0.748 0.570 | 1 |  |
| F13 | 0.176 0.735 0.443 | 1 |  |
| F14 | 0.679 0.408 0.439 | 1 |  |
| F15 | 0.485 0.400 0.869 | 1 |  |
| F16 | 0.585 0.325 0.147 | 1 |  |
| F17 | 0.484 0.431 0.006 | 1 |  |
| F18 | 0.066 0.189 0.938 | 1 |  |
| F19 | 0.953 0.734 0.868 | 1 |  |
| F20 | 0.119 0.673 0.147 | 1 |  |
| F21 | 0.386 0.900 0.643 | 1 |  |
| F22 | 0.146 0.198 0.354 | 1 |  |
| F23 | 0.019 0.749 0.004 | 1 |  |
| F24 | 0.565 0.966 0.943 | 1 |  |
| void 1 | 0.133 0.139 0.087 | 1 | 2.44 |
| void 2 | 0.461 0.928 0.069 | 1 | 2.43 |
| void 3 | 0.664 0.989 0.063 | 1 | 2.27 |
| void 4 | 0.843 0.994 0.094 | 1 | 2.21 |
| void 5 | 0.784 0.111 0.041 | 1 | 2.15 |
| void 6 | 0.849 0.017 0.470 | 1 | 2.07 |
| void 7 | 0.216 0.026 0.543 | 1 | 2.06 |
| void 8 | 0.200 0.327 0.084 | 1 | 2.05 |

Every vacancy, interstitial and antisite was first relaxed, shaken and neutral, in the potential PET-MAD, with the far atoms held, and the lowest site of each kind went on to DFT. Cations and anions were put on one another's sites only where their electronegativities are close. Such a potential knows no charge states, so a charged defect may prefer another site. The table gives the energy that it returned for each, in eV, with a star where the relaxation hadn't ended. The perfect supercell's was −400.936.

| Defect | Sites | Chosen |
|---|---|---|
| Be vacancy | Be1 −389.621; Be2 −389.711 | Be2 |
| Be interstitial | void 1 −406.877*; void 2 −407.274*; void 3 −405.261*; void 4 −405.888; void 5 −404.673; void 6 −406.871; void 7 −406.853; void 8 −405.308 | void 2 |
| Be-on-Cr antisite | Cr1 −396.635; Cr2 −396.640; Cr3 −396.864; Cr4 −396.940 | Cr4 |
| Be-on-Pt antisite | Pt1 −402.693; Pt2 −404.143; Pt3 −403.419; Pt4 −403.432 | Pt2 |
| Cr vacancy | Cr1 −386.425; Cr2 −386.460; Cr3 −386.664; Cr4 −386.169 | Cr3 |
| Cr interstitial | void 1 −409.389*; void 2 −409.505*; void 3 −408.661*; void 4 −409.527; void 5 −408.508*; void 6 −410.307; void 7 −409.300; void 8 −409.440* | void 6 |
| Cr-on-Be antisite | Be1 −401.260; Be2 −401.190* | Be1 |
| Cr-on-Pt antisite | Pt1 −406.843; Pt2 −406.104; Pt3 −406.897; Pt4 −406.879 | Pt3 |
| Pt vacancy | Pt1 −393.257; Pt2 −394.571; Pt3 −394.264*; Pt4 −394.311 | Pt2 |
| Pt interstitial | void 1 −403.344; void 2 −403.279; void 3 −403.284; void 4 −403.229; void 5 −403.215; void 6 −403.517; void 7 −403.465; void 8 −403.343 | void 6 |
| Pt-on-Be antisite | Be1 −396.058*; Be2 −393.982* | Be1 |
| Pt-on-Cr antisite | Cr1 −392.264; Cr2 −392.220; Cr3 −392.327; Cr4 −392.159 | Cr3 |
| F vacancy | F1 −393.551; F2 −393.601; F3 −393.703; F4 −393.541; F5 −393.630*; F6 −393.531; F7 −393.517; F8 −393.477; F9 −394.645; F10 −394.790; F11 −395.855; F12 −395.997; F13 −396.010; F14 −395.886; F15 −393.585; F16 −395.128; F17 −393.951; F18 −393.365; F19 −393.598; F20 −394.726; F21 −394.626; F22 −394.776; F23 −393.913; F24 −393.548* | F13 |
| F interstitial | void 1 −403.714; void 2 −403.616; void 3 −403.617; void 4 −403.716; void 5 −403.711; void 6 −403.814; void 7 −403.812; void 8 −403.714 | void 6 |

Together these 86 relaxations took 3 min of wall time on 60 CPU cores.

### How a charged supercell is read

A charged supercell has a neutralising background, and its charge meets its own images. The correction is that of Kumagai and Oba: the energy of a point charge's lattice in the permittivity above is taken away, and so is q times the constant by which the potential at the far atoms differs from that point charge's. The scatter about that constant, to which strain, shifted layers and any carrier held far from the defect also add, goes into the error bar. One thing is added to their method. A host atom whose potential misses the far atoms' median by over 1.5 V, and five times their median miss, has usually changed its charge or its bonds. So it and its nearest neighbours aren't counted among the far atoms.

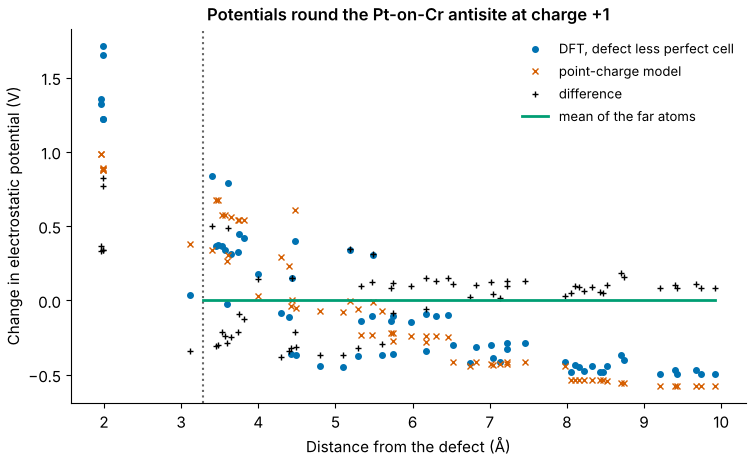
The change in potential at each atom round the Pt-on-Cr antisite at charge +1, against that of a screened point charge. Beyond the dotted line, at 3.28 Å, the difference averages 0.002 V and scatters by 0.207 V.

Each defect's orbitals are measured from the perfect supercell's highest filled level, 2.492 eV, after aligning the two cells' mean potentials. Those well inside its gap, which ends at 0.22 eV on this scale, are listed, with the last filled and first empty ones. That highest level isn't E_v, since the supercell's one k-point misses the true band edges. In the same functional those lie at 0.01 and 0.06 eV on this scale. Atoms are numbered as in each supercell.

An orbital spans 1/Σw² atoms, where w are its shares in the atoms' spheres. The perfect supercell's highest filled and lowest empty orbitals span 2.5 and 8.6. A carrier counts as gone to a band if its orbital spans over 40% as many atoms as that band's, and lies no more than 0.35 eV into the gap from it. If the orbital closely resembles the band's own, twice that depth is allowed. An orbital that spans at most 12 atoms, and is centred within 3.2 Å of the defect, always counts as the defect's own. So does one that is mostly on a single ion, or whose band's edge is itself a level of single ions.

### The defects, one by one

Each energy's error bar adds these in quadrature, in this order: its change with the second sampling of k, the charge times the scatter of the far atoms' potentials, and the energy that the optimiser still expected to gain, or that of the last three steps where a large force was left. The sum goes up to the next 0.01 eV, unless it's within 0.003 eV of the one below, and is never under 0.01 eV. In VASP's lines F is the free energy and E0 the energy without smearing, which is the one used, and the count of steps starts again whenever the program did. Each defect's first charges were guessed from its ions' nominal charges or valence electrons, and go up to three steps towards neutral or just past it. The cheaper defects at least got a further charge where the last was stable and wouldn't repel another carrier, or lost a carrier to a band, and some a second start where two charges had relaxed to different structures. A transition level's error bar is found in the same way, from the difference of its two states' changes with k and from their other parts, over the change of charge.

The nominal charges, +2 for Be, +3 for Cr, +2 for Pt and −1 for F, balance the formula and choose the charges and dopants that are tried. They needn't be the ions' real ones.

#### The Be vacancy, on site Be2

##### Charge 0

VASP printed this energy after each step of the relaxation, in eV, and then these last iterations.

```
   1 F= -.82439958E+03 E0= -.82439614E+03  d E =-.688904E-02  mag=     2.0000
   1 F= -.82501742E+03 E0= -.82501346E+03  d E =-.825017E+03  mag=     2.0000
   2 F= -.82491210E+03 E0= -.82490824E+03  d E =-.824912E+03  mag=     2.0000
   3 F= -.82561634E+03 E0= -.82561242E+03  d E =-.825616E+03  mag=     2.0000
   4 F= -.82505664E+03 E0= -.82505252E+03  d E =-.825057E+03  mag=     2.0000
   5 F= -.82535790E+03 E0= -.82535381E+03  d E =-.825358E+03  mag=     2.0000
   6 F= -.82433286E+03 E0= -.82432725E+03  d E =-.824333E+03  mag=     2.0000
   7 F= -.82572782E+03 E0= -.82572376E+03  d E =-.825728E+03  mag=     2.0000
   8 F= -.82579295E+03 E0= -.82578891E+03  d E =-.825793E+03  mag=     2.0000
   9 F= -.82583071E+03 E0= -.82582689E+03  d E =-.825831E+03  mag=     2.0000
  10 F= -.82587613E+03 E0= -.82587244E+03  d E =-.825876E+03  mag=     2.0000
  11 F= -.82560574E+03 E0= -.82560216E+03  d E =-.825606E+03  mag=     2.0000
  12 F= -.82588429E+03 E0= -.82588071E+03  d E =-.825884E+03  mag=     2.0000
  13 F= -.82578665E+03 E0= -.82578308E+03  d E =-.825787E+03  mag=     2.0000
  14 F= -.82515998E+03 E0= -.82515509E+03  d E =-.825160E+03  mag=     2.0000
  15 F= -.82581840E+03 E0= -.82581440E+03  d E =-.825818E+03  mag=     2.0000
  16 F= -.82574455E+03 E0= -.82574029E+03  d E =-.825745E+03  mag=     2.0000
  17 F= -.82586177E+03 E0= -.82585755E+03  d E =-.825862E+03  mag=     2.0000
  18 F= -.82588444E+03 E0= -.82588015E+03  d E =-.825884E+03  mag=     2.0000
  19 F= -.82588580E+03 E0= -.82588154E+03  d E =-.825886E+03  mag=     2.0000
   1 F= -.82589077E+03 E0= -.82588640E+03  d E =-.873302E-02  mag=     2.0000
   1 F= -.82393846E+03 E0= -.82393496E+03  d E =-.700106E-02  mag=     2.0000
   1 F= -.82587632E+03 E0= -.82587246E+03  d E =-.773127E-02  mag=     2.0000
   1 F= -.82591475E+03 E0= -.82591051E+03  d E =-.847517E-02  mag=     2.0000
   1 F= -.82583759E+03 E0= -.82583300E+03  d E =-.918434E-02  mag=     2.0000
   1 F= -.82598443E+03 E0= -.82598078E+03  d E =-.730293E-02  mag=     2.0000
   1 F= -.82598281E+03 E0= -.82597965E+03  d E =-.630845E-02  mag=     2.0000
   1 F= -.82597554E+03 E0= -.82597211E+03  d E =-.684974E-02  mag=     2.0000
   1 F= -.82596688E+03 E0= -.82596313E+03  d E =-.748714E-02  mag=     2.0000
   1 F= -.82595199E+03 E0= -.82594804E+03  d E =-.790088E-02  mag=     2.0000
   1 F= -.82588035E+03 E0= -.82587648E+03  d E =-.772971E-02  mag=     2.0000
   1 F= -.82598631E+03 E0= -.82598248E+03  d E =-.765909E-02  mag=     2.0000
   1 F= -.82599432E+03 E0= -.82599005E+03  d E =-.854951E-02  mag=    -1.4792
   1 F= -.82607810E+03 E0= -.82607406E+03  d E =-.826078E+03  mag=    -1.5503
   2 F= -.82608393E+03 E0= -.82608000E+03  d E =-.826084E+03  mag=    -1.6079
   3 F= -.82614664E+03 E0= -.82614664E+03  d E =-.826147E+03  mag=    -1.5722
   4 F= -.82614153E+03 E0= -.82614136E+03  d E =-.826142E+03  mag=    -1.5628
   5 F= -.82615968E+03 E0= -.82615817E+03  d E =-.826160E+03  mag=    -1.5442
   1 F= -.82615847E+03 E0= -.82615723E+03  d E =-.247432E-02  mag=     2.0000
   1 F= -.82617601E+03 E0= -.82617370E+03  d E =-.462068E-02  mag=     2.0027
   1 F= -.82617994E+03 E0= -.82617774E+03  d E =-.440988E-02  mag=     2.0000
   1 F= -.82618480E+03 E0= -.82618304E+03  d E =-.351818E-02  mag=     2.0000
   1 F= -.82618326E+03 E0= -.82618167E+03  d E =-.318748E-02  mag=     2.0003
   1 F= -.82618847E+03 E0= -.82618775E+03  d E =-.145721E-02  mag=     2.0000
   1 F= -.82618687E+03 E0= -.82618541E+03  d E =-.293739E-02  mag=     1.9998

       N       E                     dE             d eps       ncg     rms          rms(c)
...
DAV:  19    -0.826176755474E+03   -0.14349E-03   -0.56236E-03  1664   0.233E-01    0.150E+00
DAV:  20    -0.826182207359E+03   -0.54519E-02   -0.26292E-03  1488   0.166E-01    0.939E-01
DAV:  21    -0.826185028750E+03   -0.28214E-02   -0.83210E-04   960   0.978E-02    0.722E-01
DAV:  22    -0.826185947480E+03   -0.91873E-03   -0.74144E-04   704   0.773E-02    0.293E-01
DAV:  23    -0.826186799904E+03   -0.85242E-03   -0.36777E-04   792   0.810E-02    0.366E-01
DAV:  24    -0.826186874209E+03   -0.74305E-04   -0.32349E-04   712   0.716E-02
   1 F= -.82618687E+03 E0= -.82618541E+03  d E =-.293739E-02  mag=     1.9998

  free  energy   TOTEN  =      -826.18687421 eV
  energy  without entropy=     -826.18393682  energy(sigma->0) =     -826.18540551
```

It started from PET-MAD's structure, with the bonds round one or two ions bent to hold the extra charge, slightly shaken. In 45 steps F fell by 1.79 eV, E0 ended at −826.1854 eV, and the largest force ended at 0.203 eV/Å. The cell's moment is 2.00 μB, against 0.00 without the defect. The last 13 of those steps, a run of their own, and the second sampling of k took 153 min of wall time on 16 CPU cores.

Its atoms are Be 1 to 3, F 4 to 51, Cr 52 to 59 and Pt 60 to 67. These are the relaxed atoms nearest to the defect, and any others that moved far, with the moments that VASP found in their spheres.

| Atom | From the defect (Å) | Offset x, y, z (Å) | Moved (Å) | Moment (μB) |
|---|---|---|---|---|
| F27 | 1.63 | 0.55 −1.51 0.31 | 0.33 | 0.02 |
| F42 | 1.65 | 0.47 0.90 −1.30 | 0.18 | 0.02 |
| F44 | 1.68 | 0.31 0.88 1.40 | 0.18 | 0.20 |
| F45 | 2.06 | −1.94 −0.04 0.68 | 0.90 | 0.18 |
| Be1 | 2.47 | 1.96 −1.51 0.00 | 0.34 | 0.00 |
| Be3 | 2.77 | −2.36 −1.45 0.13 | 0.30 | 0.01 |
| F21 | 2.82 | 2.81 −0.18 0.05 | 0.23 | 0.00 |
| F46 | 3.17 | −1.98 −2.15 −1.21 | 0.36 | −0.01 |
| F7 | 3.19 | 0.34 −1.64 −2.71 | 0.13 | 0.00 |
| F6 | 3.22 | −1.85 0.12 −2.63 | 0.17 | 0.00 |
| Pt65 | 3.30 | 1.71 1.21 2.55 | 0.06 | 0.54 |
| F26 | 3.31 | −1.87 −2.40 1.29 | 0.14 | 0.00 |
| F50 | 3.34 | −1.81 2.49 1.28 | 0.13 | 0.01 |
| Cr59 | 3.38 | 1.46 1.67 −2.55 | 0.22 | −2.60 |

VASP's levels round the last filled one were these, in eV.

```
 spin component 1
 k-point     1 :       0.2300   -0.2300    0.4580
  band No.  band energies     occupation
    263       0.9303      1.00000
    264       0.9492      1.00000
    265       1.0054      1.00000
    266       1.0254      1.00000
    267       1.0427      1.00000
    268       1.0950      1.00000
    269       2.5067      0.00000
    270       2.5324      0.00000
    271       2.8231      0.00000
    272       3.0910      0.00000
    273       3.2708      0.00000
    274       3.3885      0.00000
 spin component 2
 k-point     1 :       0.2300   -0.2300    0.4580
  band No.  band energies     occupation
    261       0.9769      1.00000
    262       1.0087      1.00000
    263       1.0472      1.00000
    264       1.2688      1.00000
    265       1.6762      1.00000
    266       1.9248      0.94956
    267       1.9713      0.05044
    268       2.3692      0.00000
    269       2.4959      0.00000
    270       2.5309      0.00000
    271       2.8249      0.00000
    272       3.0935      0.00000
```

The mean potential at the atoms differs from the perfect cell's so that +0.096 eV is added to each, and the perfect cell's highest filled level, 2.492 eV, is taken away. The shares are from VASP's projections on the atoms.

| Spin | Band | Level (eV) | Filling | Atoms spanned | Largest shares |
|---|---|---|---|---|---|
| up | 268 | −1.30 | 1.00 | 2.7 | Pt65 56%, F44 19%, F27 6% |
| up | 269 | 0.11 | 0.00 | 8.7 | Pt63 15%, Pt67 14%, Pt64 14% |
| down | 266 | −0.47 | 0.95 | 3 | Cr59 49%, F42 29%, Pt65 9% |
| down | 267 | −0.42 | 0.05 | 2.5 | Pt65 59%, F44 21%, Cr59 7% |
| down | 269 | 0.10 | 0.00 | 8.6 | Pt63 15%, Pt67 15%, Pt64 14% |

The orbital that holds the hole, or part of it, spans 2.5 atoms and lies near the valence band's edge, so the hole has gone to the band. From this start the defect doesn't localise that carrier, so this isn't counted as a charge state of its own. The carrier is taken as free, which leaves out any weaker binding.

##### Charge −1

VASP printed this energy after each step of the relaxation, in eV, and then these last iterations.

```
   1 F= -.82256361E+03 E0= -.82255824E+03  d E =-.107310E-01  mag=     1.0000
   1 F= -.82318115E+03 E0= -.82317778E+03  d E =-.823181E+03  mag=     1.0000
   2 F= -.82266565E+03 E0= -.82266254E+03  d E =-.822666E+03  mag=     1.0000
   3 F= -.82089174E+03 E0= -.82089001E+03  d E =-.820892E+03  mag=     1.0000
   4 F= -.82292085E+03 E0= -.82291869E+03  d E =-.822921E+03  mag=     1.0000
   5 F= -.82260079E+03 E0= -.82259826E+03  d E =-.822601E+03  mag=     1.0000
   6 F= -.82327400E+03 E0= -.82327171E+03  d E =-.823274E+03  mag=     1.0000
   7 F= -.82325353E+03 E0= -.82325041E+03  d E =-.823254E+03  mag=     1.0000
   8 F= -.82341094E+03 E0= -.82340789E+03  d E =-.823411E+03  mag=     1.0000
   9 F= -.82341155E+03 E0= -.82340965E+03  d E =-.823412E+03  mag=     1.0008
  10 F= -.82351958E+03 E0= -.82351947E+03  d E =-.823520E+03  mag=     1.0017
  11 F= -.82363643E+03 E0= -.82363495E+03  d E =-.823636E+03  mag=     1.0009
  12 F= -.82359480E+03 E0= -.82359265E+03  d E =-.823595E+03  mag=     1.0003
  13 F= -.82373042E+03 E0= -.82372810E+03  d E =-.823730E+03  mag=     1.0003
  14 F= -.82370392E+03 E0= -.82370176E+03  d E =-.823704E+03  mag=     1.0009
  15 F= -.82376844E+03 E0= -.82376660E+03  d E =-.823768E+03  mag=     1.0005
  16 F= -.82371390E+03 E0= -.82371205E+03  d E =-.823714E+03  mag=     1.0005
  17 F= -.82379831E+03 E0= -.82379639E+03  d E =-.823798E+03  mag=     1.0004
  18 F= -.82373689E+03 E0= -.82373485E+03  d E =-.823737E+03  mag=     1.0006
  19 F= -.82333540E+03 E0= -.82333316E+03  d E =-.823335E+03  mag=     1.0002
  20 F= -.82373787E+03 E0= -.82373567E+03  d E =-.823738E+03  mag=     1.0003
  21 F= -.82354478E+03 E0= -.82354244E+03  d E =-.823545E+03  mag=     1.0002
  22 F= -.82360505E+03 E0= -.82360188E+03  d E =-.823605E+03  mag=     1.0003
  23 F= -.82369693E+03 E0= -.82369531E+03  d E =-.823697E+03  mag=     1.0000
  24 F= -.82359017E+03 E0= -.82358771E+03  d E =-.823590E+03  mag=     1.0012
   1 F= -.82373836E+03 E0= -.82373740E+03  d E =-.193074E-02  mag=     1.0002
   1 F= -.82380229E+03 E0= -.82380164E+03  d E =-.130897E-02  mag=     1.0003

       N       E                     dE             d eps       ncg     rms          rms(c)
DAV:   1    -0.823802475252E+03   -0.82380E+03   -0.11368E-01  1824   0.669E-01    0.953E-01
DAV:   2    -0.823801597980E+03    0.87727E-03   -0.96145E-03   752   0.220E-01    0.668E-01
DAV:   3    -0.823802290509E+03   -0.69253E-03   -0.16081E-03   632   0.125E-01
   1 F= -.82380229E+03 E0= -.82380164E+03  d E =-.130897E-02  mag=     1.0003

  free  energy   TOTEN  =      -823.80229051 eV
  energy  without entropy=     -823.80098153  energy(sigma->0) =     -823.80163602
```

It started from the perfect crystal's positions, with the bonds round one or two ions bent to hold the extra charge, slightly shaken. In 27 steps F fell by 1.24 eV, E0 ended at −823.8016 eV, and the largest force ended at 0.618 eV/Å. The cell's moment is 1.00 μB, against 0.00 without the defect. The relaxation and the second sampling of k took 280 min of wall time on 16 CPU cores.

Its atoms are Be 1 to 3, F 4 to 51, Cr 52 to 59 and Pt 60 to 67. These are the relaxed atoms nearest to the defect, and any others that moved far, with the moments that VASP found in their spheres.

| Atom | From the defect (Å) | Offset x, y, z (Å) | Moved (Å) | Moment (μB) |
|---|---|---|---|---|
| F27 | 1.69 | 0.60 −1.58 0.14 | 0.26 | 0.02 |
| F42 | 1.71 | 0.51 0.69 −1.48 | 0.21 | −0.03 |
| F44 | 1.73 | 0.30 0.90 1.44 | 0.20 | 0.17 |
| F45 | 1.86 | −1.85 −0.12 0.09 | 0.41 | 0.04 |
| Be1 | 2.59 | 2.03 −1.61 −0.04 | 0.23 | 0.00 |
| Be3 | 2.72 | −2.27 −1.51 −0.07 | 0.16 | 0.00 |
| F21 | 2.91 | 2.89 −0.29 −0.03 | 0.09 | 0.00 |
| F26 | 3.24 | −1.86 −2.31 1.29 | 0.15 | 0.00 |
| F6 | 3.25 | −1.81 −0.04 −2.70 | 0.04 | 0.00 |
| F50 | 3.26 | −1.81 2.41 1.23 | 0.04 | 0.00 |
| F46 | 3.34 | −1.91 −2.40 −1.32 | 0.07 | −0.01 |
| F7 | 3.36 | 0.42 −1.78 −2.82 | 0.09 | 0.01 |
| Pt65 | 3.37 | 1.67 1.37 2.58 | 0.10 | 0.42 |
| F22 | 3.39 | −1.99 2.39 −1.35 | 0.09 | −0.02 |

VASP's levels round the last filled one were these, in eV.

```
 spin component 1
 k-point     1 :       0.2300   -0.2300    0.4580
  band No.  band energies     occupation
    263       1.4341      1.00000
    264       1.4810      1.00000
    265       1.5293      1.00000
    266       1.6295      1.00000
    267       1.6761      1.00000
    268       1.7282      1.00000
    269       2.2731      0.00002
    270       2.3027      0.00000
    271       2.6156      0.00000
    272       2.8387      0.00000
    273       2.9959      0.00000
    274       3.1201      0.00000
 spin component 2
 k-point     1 :       0.2300   -0.2300    0.4580
  band No.  band energies     occupation
    262       1.6289      1.00000
    263       1.7053      1.00000
    264       1.7339      1.00000
    265       2.0471      1.00000
    266       2.1466      1.00000
    267       2.1852      0.98105
    268       2.2439      0.01893
    269       2.2761      0.00001
    270       2.2902      0.00000
    271       2.5970      0.00000
    272       2.8090      0.00000
    273       2.9762      0.00000
```

The mean potential at the atoms differs from the perfect cell's so that +0.059 eV is added to each, and the perfect cell's highest filled level, 2.492 eV, is taken away. The shares are from VASP's projections on the atoms.

| Spin | Band | Level (eV) | Filling | Atoms spanned | Largest shares |
|---|---|---|---|---|---|
| up | 268 | −0.71 | 1.00 | 2.6 | Pt61 58%, F45 22%, F27 6% |
| up | 269 | −0.16 | 0.00 | 8.8 | Pt60 18%, Pt64 18%, Pt63 12% |
| down | 267 | −0.25 | 0.98 | 4.4 | Cr59 36%, F42 28%, Pt65 10% |
| down | 268 | −0.19 | 0.02 | 9.2 | Pt64 18%, Pt60 17%, Pt67 14% |

The orbital that holds the hole, or part of it, spans 9.2 atoms and lies near the valence band's edge, so the hole has gone to the band. From this start the defect doesn't localise that carrier, so this isn't counted as a charge state of its own. The carrier is taken as free, which leaves out any weaker binding.

#### The Be interstitial, from void 2

##### Charge +1

VASP printed this energy after each step of the relaxation, in eV, and then these last iterations.

```
   1 F= -.84715949E+03 E0= -.84715683E+03  d E =-.533305E-02  mag=    -0.8161
   1 F= -.84909485E+03 E0= -.84909485E+03  d E =-.849095E+03  mag=    -1.0002
   2 F= -.84975892E+03 E0= -.84975892E+03  d E =-.849759E+03  mag=    -1.0005
   3 F= -.85012119E+03 E0= -.85012119E+03  d E =-.850121E+03  mag=    -0.9998
   4 F= -.85008845E+03 E0= -.85008845E+03  d E =-.850088E+03  mag=    -0.9997
   5 F= -.85030472E+03 E0= -.85030472E+03  d E =-.850305E+03  mag=    -1.0001
   6 F= -.85033073E+03 E0= -.85033073E+03  d E =-.850331E+03  mag=    -1.0004
   7 F= -.85041041E+03 E0= -.85041041E+03  d E =-.850410E+03  mag=    -1.0002
   8 F= -.85040047E+03 E0= -.85040047E+03  d E =-.850400E+03  mag=    -0.9995
   9 F= -.85048418E+03 E0= -.85048418E+03  d E =-.850484E+03  mag=    -1.0002
  10 F= -.85047315E+03 E0= -.85047315E+03  d E =-.850473E+03  mag=    -1.0003
  11 F= -.85050422E+03 E0= -.85050422E+03  d E =-.850504E+03  mag=    -1.0000
  12 F= -.85049244E+03 E0= -.85049244E+03  d E =-.850492E+03  mag=    -0.9999
  13 F= -.85051352E+03 E0= -.85051352E+03  d E =-.850514E+03  mag=    -1.0000
  14 F= -.85051223E+03 E0= -.85051223E+03  d E =-.850512E+03  mag=    -1.0001
  15 F= -.85051583E+03 E0= -.85051583E+03  d E =-.850516E+03  mag=    -1.0000
  16 F= -.85051507E+03 E0= -.85051507E+03  d E =-.850515E+03  mag=    -1.0001
  17 F= -.85051751E+03 E0= -.85051751E+03  d E =-.850518E+03  mag=    -1.0002
  18 F= -.85051679E+03 E0= -.85051679E+03  d E =-.850517E+03  mag=    -1.0000
   1 F= -.85051812E+03 E0= -.85051812E+03  d E =-.891274E-19  mag=    -1.0000

       N       E                     dE             d eps       ncg     rms          rms(c)
...
DAV:   4    -0.850518752245E+03    0.12317E-01   -0.25049E-02  1644   0.107E+00    0.219E-01
DAV:   5    -0.850519133166E+03   -0.38092E-03   -0.13308E-02  1504   0.394E-01    0.190E-01
DAV:   6    -0.850518943901E+03    0.18927E-03   -0.17834E-03  1616   0.167E-01    0.145E-01
DAV:   7    -0.850518500152E+03    0.44375E-03   -0.47897E-04   792   0.132E-01    0.827E-02
DAV:   8    -0.850518245530E+03    0.25462E-03   -0.47685E-04   800   0.134E-01    0.491E-02
DAV:   9    -0.850518118372E+03    0.12716E-03   -0.23156E-04   664   0.115E-01
   1 F= -.85051812E+03 E0= -.85051812E+03  d E =-.891274E-19  mag=    -1.0000

  free  energy   TOTEN  =      -850.51811837 eV
  energy  without entropy=     -850.51811837  energy(sigma->0) =     -850.51811837
```

It has 1 electron more than the nominal charges would give. It started from PET-MAD's structure, with the bonds round one or two ions bent to hold the extra charge, slightly shaken. In 20 steps F fell by 3.36 eV, E0 ended at −850.5181 eV, and the largest force ended at 0.052 eV/Å. The cell's moment is −1.00 μB, against 0.00 without the defect. The relaxation and the second sampling of k took 107 min of wall time on 16 CPU cores.

Its atoms are Be 1 to 5, F 6 to 53, Cr 54 to 61 and Pt 62 to 69. These are the relaxed atoms nearest to the defect, and any others that moved far, with the moments that VASP found in their spheres.

| Atom | From the defect (Å) | Offset x, y, z (Å) | Moved (Å) | Moment (μB) |
|---|---|---|---|---|
| Be5 (the defect's) | 0.00 | 0.00 0.00 0.00 |  | −0.01 |
| F52 | 1.48 | −1.09 0.24 −0.97 | 0.25 | 0.00 |
| F21 | 1.50 | 0.68 1.23 0.52 | 2.11 | −0.03 |
| F49 | 1.62 | −0.52 −0.82 1.29 | 0.56 | −0.02 |
| F46 | 1.70 | 1.01 −1.09 −0.83 | 0.41 | 0.00 |
| Be1 | 2.87 | −1.41 1.10 −2.24 | 0.20 | 0.00 |
| Pt67 | 2.88 | 2.72 −0.92 0.27 | 0.09 | 0.01 |
| F53 | 2.95 | 1.60 1.28 −2.13 | 0.09 | 0.00 |
| F45 | 3.16 | 1.76 −2.12 1.55 | 0.16 | 0.01 |
| Be4 | 3.17 | 0.81 −2.05 −2.28 | 0.22 | 0.00 |
| Cr60 | 3.25 | 0.62 −1.35 2.89 | 0.17 | 2.70 |
| F23 | 3.29 | −0.60 2.41 −2.15 | 0.19 | 0.00 |
| F47 | 3.30 | −0.67 −2.37 −2.19 | 0.20 | 0.00 |
| Pt63 | 3.30 | −2.20 −2.27 0.96 | 1.52 | −0.92 |
| F29 | 3.86 | −2.90 1.49 −2.07 | 0.31 | 0.00 |
| F25 | 4.52 | −0.24 4.29 1.40 | 0.35 | 0.01 |

These pairs are much closer than any of their kind in the perfect crystal: Cr–Pt at 2.66 Å.

VASP's levels round the last filled one were these, in eV.

```
 spin component 1
 k-point     1 :       0.2300   -0.2300    0.4580
  band No.  band energies     occupation
    263       1.5411      1.00000
    264       1.6305      1.00000
    265       1.6388      1.00000
    266       1.6422      1.00000
    267       1.7289      1.00000
    268       2.0372      1.00000
    269       3.1338      0.00000
    270       3.1945      0.00000
    271       3.4317      0.00000
    272       3.7397      0.00000
    273       3.9259      0.00000
    274       4.0160      0.00000
 spin component 2
 k-point     1 :       0.2300   -0.2300    0.4580
  band No.  band energies     occupation
    264       1.5835      1.00000
    265       1.6058      1.00000
    266       1.6328      1.00000
    267       1.7229      1.00000
    268       1.9298      1.00000
    269       2.0198      1.00000
    270       3.1262      0.00000
    271       3.1922      0.00000
    272       3.4339      0.00000
    273       3.7422      0.00000
    274       3.9237      0.00000
    275       4.0408      0.00000
```

The mean potential at the atoms differs from the perfect cell's so that −0.147 eV is added to each, and the perfect cell's highest filled level, 2.492 eV, is taken away. The shares are from VASP's projections on the atoms.

| Spin | Band | Level (eV) | Filling | Atoms spanned | Largest shares |
|---|---|---|---|---|---|
| up | 268 | −0.60 | 1.00 | 2 | Pt67 64%, Pt63 29% |
| up | 269 | 0.49 | 0.00 | 8.5 | Pt69 16%, Pt66 14%, Pt68 14% |
| down | 269 | −0.62 | 1.00 | 2.7 | Pt63 56%, Pt67 22%, F22 7% |
| down | 270 | 0.49 | 0.00 | 8.5 | Pt69 15%, Pt66 14%, Pt62 14% |

VASP's potentials at the atoms were these, in eV.

```
       1 -36.2119       2 -35.9444       3 -36.2749       4 -36.6465       5 -37.1556
       6 -81.1142       7 -81.2998       8 -80.6053       9 -80.6922      10 -81.0890
      11 -81.2115      12 -80.6435      13 -80.6295      14 -80.6690      15 -80.6931
      16 -82.4881      17 -81.4989      18 -81.6741      19 -82.5459      20 -80.6962
      21 -81.3897      22 -80.3335      23 -81.0099      24 -80.8730      25 -81.8181
      26 -80.4673      27 -80.8919      28 -81.4828      29 -81.3555      30 -81.3147
      31 -81.4345      32 -80.6088      33 -80.7118      34 -81.9822      35 -81.5824
      36 -80.7152      37 -80.7337      38 -80.8241      39 -80.7262      40 -82.5010
      41 -81.5235      42 -81.6771      43 -82.5555      44 -81.1888      45 -81.8554
      46 -82.9584      47 -81.4458      48 -80.9445      49 -82.6944      50 -80.4634
      51 -80.9836      52 -81.5483      53 -81.0962      54-158.9070      55-159.4316
      56-159.3212      57-159.0940      58-158.9310      59-159.3386      60-160.0149
      61-159.1442      62 -77.5705      63 -75.6788      64 -77.4575      65 -77.4444
      66 -77.5552      67 -76.1208      68 -77.4850      69 -77.4425
```

The point-charge model gives +0.119 eV for the images. Beyond 3.28 Å the 58 far atoms' potentials differ from the model's by −0.129 V, with a scatter of 0.280 V. So E_corr = 0.119 − (+1)(−0.129) = +0.248 eV.

E_defect − E_perfect = −850.5181 − (−840.0592) = −10.459 eV.

With the second sampling of k the same atoms gave this.

```
   1 F= -.85052245E+03 E0= -.85052245E+03  d E =-.218496E-63  mag=    -1.0025
```

There the difference is −850.5225 − (−839.9954) = −10.527 eV. The error bar is √(0.068² + 0.280² + 0.004²), which is rounded to 0.29 eV.

Against the pure elements, with E_F = 0, E_f = −10.459 + (0.248) − (−4.337) + (+1)(2.502) = −3.37 ± 0.29 eV. It becomes −3.37 − (−6.98) = 3.61 eV when fixed by the rival phases.

#### The Be-on-Cr antisite, on site Cr4

##### Charge 0

VASP printed this energy after each step of the relaxation, in eV, and then these last iterations.

```
   1 F= -.82765935E+03 E0= -.82765479E+03  d E =-.910837E-02  mag=     2.0007
   1 F= -.82799035E+03 E0= -.82798557E+03  d E =-.827990E+03  mag=     2.0001
   2 F= -.82794167E+03 E0= -.82793650E+03  d E =-.827942E+03  mag=     2.0001
   3 F= -.82842299E+03 E0= -.82841966E+03  d E =-.828423E+03  mag=     1.9998
   1 F= -.82843276E+03 E0= -.82842759E+03  d E =-.103377E-01  mag=     2.0002
   1 F= -.82800028E+03 E0= -.82799529E+03  d E =-.828000E+03  mag=     2.0000
   2 F= -.82851699E+03 E0= -.82851176E+03  d E =-.828517E+03  mag=     2.0000
   3 F= -.82845832E+03 E0= -.82845311E+03  d E =-.828458E+03  mag=     2.0000
   4 F= -.82855891E+03 E0= -.82855345E+03  d E =-.828559E+03  mag=     2.0000
   5 F= -.82851202E+03 E0= -.82850989E+03  d E =-.828512E+03  mag=     2.0002
   6 F= -.82855013E+03 E0= -.82854554E+03  d E =-.828550E+03  mag=     2.0000
   1 F= -.82855119E+03 E0= -.82854573E+03  d E =-.109326E-01  mag=     1.9997
   1 F= -.82858363E+03 E0= -.82857824E+03  d E =-.107752E-01  mag=     2.0000
   1 F= -.82858479E+03 E0= -.82857944E+03  d E =-.107004E-01  mag=     2.0000
   1 F= -.82858813E+03 E0= -.82858275E+03  d E =-.107719E-01  mag=     2.0000
   1 F= -.82858814E+03 E0= -.82858280E+03  d E =-.106884E-01  mag=     2.0000
   1 F= -.82859071E+03 E0= -.82858529E+03  d E =-.108272E-01  mag=     2.0000

       N       E                     dE             d eps       ncg     rms          rms(c)
...
DAV:  23    -0.828590904257E+03   -0.16858E-02   -0.26498E-03   960   0.783E-02    0.748E-01
DAV:  24    -0.828590151040E+03    0.75322E-03   -0.23618E-03   855   0.618E-02    0.218E-01
DAV:  25    -0.828590820518E+03   -0.66948E-03   -0.16886E-03   885   0.622E-02    0.509E-01
DAV:  26    -0.828590498024E+03    0.32249E-03   -0.18193E-03   750   0.537E-02    0.305E-01
DAV:  27    -0.828590692834E+03   -0.19481E-03   -0.12975E-03   795   0.530E-02    0.303E-01
DAV:  28    -0.828590707073E+03   -0.14239E-04   -0.11288E-03   765   0.506E-02
   1 F= -.82859071E+03 E0= -.82858529E+03  d E =-.108272E-01  mag=     2.0000

  free  energy   TOTEN  =      -828.59070707 eV
  energy  without entropy=     -828.57987985  energy(sigma->0) =     -828.58529346
```

It started from PET-MAD's structure, with the bonds round one or two ions bent to hold the extra charge, slightly shaken. In 17 steps F fell by 0.93 eV, E0 ended at −828.5853 eV, and the largest force ended at 0.065 eV/Å. The cell's moment is 2.00 μB, against 0.00 without the defect. The last 13 of those steps, a run of their own, took 43 min of wall time on 60 CPU cores.

Its atoms are Be 1 to 5, F 6 to 53, Cr 54 to 60 and Pt 61 to 68. These are the relaxed atoms nearest to the defect, and any others that moved far, with the moments that VASP found in their spheres.

| Atom | From the defect (Å) | Offset x, y, z (Å) | Moved (Å) | Moment (μB) |
|---|---|---|---|---|
| Be5 (the defect's) | 0.00 | 0.00 0.00 0.00 | 0.58 | 0.00 |
| F32 | 1.59 | 1.16 −1.05 −0.24 | 0.06 | 0.00 |
| F44 | 1.59 | −0.94 −0.44 1.20 | 0.21 | 0.00 |
| F36 | 1.61 | −0.97 −0.30 −1.25 | 0.35 | 0.00 |
| F48 | 1.63 | 0.82 1.13 0.83 | 0.44 | 0.00 |
| F33 | 2.52 | −1.16 2.20 −0.39 | 0.18 | −0.04 |
| F37 | 2.64 | 1.17 1.59 −1.75 | 0.26 | −0.04 |
| Be3 | 2.94 | 0.67 1.91 2.13 | 0.36 | 0.00 |
| F9 | 2.99 | −1.12 −2.75 −0.28 | 0.10 | 0.00 |
| Be4 | 3.06 | −1.47 −1.23 2.38 | 0.22 | 0.00 |
| F23 | 3.16 | 1.52 −1.38 2.40 | 0.08 | 0.00 |
| F39 | 3.16 | 1.09 −0.96 −2.80 | 0.09 | −0.01 |
| Cr58 | 3.25 | −2.19 −1.81 −1.58 | 0.09 | 2.57 |
| Cr54 | 3.32 | 2.27 −1.84 −1.58 | 0.07 | 2.53 |
| F28 | 3.77 | 1.16 1.10 3.41 | 0.39 | 0.00 |

VASP's levels round the last filled one were these, in eV.

```
 spin component 1
 k-point     1 :       0.2300   -0.2300    0.4580
  band No.  band energies     occupation
    258       1.2770      1.00000
    259       1.3282      1.00000
    260       1.3465      1.00000
    261       1.3808      1.00000
    262       1.4296      1.00000
    263       1.6001      0.61310
    264       1.6083      0.38690
    265       2.6361      0.00000
    266       2.6741      0.00000
    267       2.9536      0.00000
    268       3.2134      0.00000
    269       3.3840      0.00000
 spin component 2
 k-point     1 :       0.2300   -0.2300    0.4580
  band No.  band energies     occupation
    256       1.0908      1.00000
    257       1.1093      1.00000
    258       1.2079      1.00000
    259       1.2476      1.00000
    260       1.2698      1.00000
    261       1.2941      1.00000
    262       2.6290      0.00000
    263       2.6714      0.00000
    264       2.9569      0.00000
    265       3.2165      0.00000
    266       3.3733      0.00000
    267       3.5176      0.00000
```

The mean potential at the atoms differs from the perfect cell's so that +0.190 eV is added to each, and the perfect cell's highest filled level, 2.492 eV, is taken away. The shares are from VASP's projections on the atoms.

| Spin | Band | Level (eV) | Filling | Atoms spanned | Largest shares |
|---|---|---|---|---|---|
| up | 263 | −0.70 | 0.61 | 6.3 | Pt62 25%, Pt66 24%, Cr54 13% |
| up | 264 | −0.69 | 0.39 | 7.4 | Cr54 19%, Pt66 18%, Pt62 17% |
| down | 261 | −1.01 | 1.00 | 2.5 | Pt66 52%, Pt62 35% |
| down | 262 | 0.33 | 0.00 | 7 | Pt64 24%, Pt63 20%, Pt61 17% |

The orbital that holds the hole, or part of it, spans 6.3 atoms and lies near the valence band's edge, so the hole has gone to the band. From this start the defect doesn't localise that carrier, so this isn't counted as a charge state of its own. The carrier is taken as free, which leaves out any weaker binding.

##### Charge −1

VASP printed this energy after each step of the relaxation, in eV, and then these last iterations.

```
   1 F= -.82600916E+03 E0= -.82600916E+03  d E =-.880107E-16  mag=     3.0005
   1 F= -.82646772E+03 E0= -.82646772E+03  d E =-.826468E+03  mag=     3.0143
   2 F= -.82651036E+03 E0= -.82651036E+03  d E =-.826510E+03  mag=     2.9984
   3 F= -.82666508E+03 E0= -.82666508E+03  d E =-.826665E+03  mag=     3.0010
   4 F= -.82667475E+03 E0= -.82667475E+03  d E =-.826675E+03  mag=     3.0001
   5 F= -.82675362E+03 E0= -.82675362E+03  d E =-.826754E+03  mag=     3.0004
   6 F= -.82673047E+03 E0= -.82673047E+03  d E =-.826730E+03  mag=     2.9998
   7 F= -.82677649E+03 E0= -.82677649E+03  d E =-.826776E+03  mag=     2.9998
   8 F= -.82677072E+03 E0= -.82677072E+03  d E =-.826771E+03  mag=     3.0000
   9 F= -.82678322E+03 E0= -.82678322E+03  d E =-.826783E+03  mag=     3.0008
  10 F= -.82678005E+03 E0= -.82678005E+03  d E =-.826780E+03  mag=     3.0004
  11 F= -.82678402E+03 E0= -.82678402E+03  d E =-.826784E+03  mag=     3.0001
  12 F= -.82678414E+03 E0= -.82678414E+03  d E =-.826784E+03  mag=     3.0002
  13 F= -.82678466E+03 E0= -.82678466E+03  d E =-.826785E+03  mag=     3.0001
  14 F= -.82678450E+03 E0= -.82678450E+03  d E =-.826784E+03  mag=     2.9996
  15 F= -.82678476E+03 E0= -.82678476E+03  d E =-.826785E+03  mag=     3.0000
  16 F= -.82678448E+03 E0= -.82678448E+03  d E =-.826784E+03  mag=     3.0000
   1 F= -.82678528E+03 E0= -.82678528E+03  d E =-.265498E-29  mag=     3.0000

       N       E                     dE             d eps       ncg     rms          rms(c)
...
DAV:   7    -0.826788504261E+03    0.24774E-02   -0.27789E-03  1432   0.308E-01    0.124E-01
DAV:   8    -0.826786839913E+03    0.16643E-02   -0.23859E-03  1560   0.311E-01    0.103E-01
DAV:   9    -0.826785981491E+03    0.85842E-03   -0.21778E-03  1416   0.306E-01    0.991E-02
DAV:  10    -0.826785779374E+03    0.20212E-03   -0.17382E-03  1352   0.190E-01    0.821E-02
DAV:  11    -0.826785361837E+03    0.41754E-03   -0.41623E-04   792   0.200E-01    0.488E-02
DAV:  12    -0.826785281961E+03    0.79875E-04   -0.61390E-04   920   0.121E-01
   1 F= -.82678528E+03 E0= -.82678528E+03  d E =-.265498E-29  mag=     3.0000

  free  energy   TOTEN  =      -826.78528196 eV
  energy  without entropy=     -826.78528196  energy(sigma->0) =     -826.78528196
```

It started from the perfect crystal's positions, slightly shaken. In 18 steps F fell by 0.78 eV, E0 ended at −826.7853 eV, and the largest force ended at 0.048 eV/Å. The cell's moment is 3.00 μB, against 0.00 without the defect. The relaxation and the second sampling of k took 19 min of wall time on 16 CPU cores.

Its atoms are Be 1 to 5, F 6 to 53, Cr 54 to 60 and Pt 61 to 68. These are the relaxed atoms nearest to the defect, and any others that moved far, with the moments that VASP found in their spheres.

| Atom | From the defect (Å) | Offset x, y, z (Å) | Moved (Å) | Moment (μB) |
|---|---|---|---|---|
| Be5 (the defect's) | 0.00 | 0.00 0.00 0.00 | 0.02 | 0.00 |
| F48 | 1.72 | 0.93 0.76 1.23 | 0.21 | 0.00 |
| F44 | 1.75 | −0.96 −0.75 1.27 | 0.15 | 0.00 |
| F37 | 1.83 | 1.05 0.87 −1.23 | 0.10 | 0.02 |
| F33 | 1.85 | −1.13 1.46 −0.12 | 0.11 | 0.03 |
| F36 | 1.85 | −1.07 −0.89 −1.21 | 0.11 | 0.02 |
| F32 | 1.86 | 1.14 −1.47 −0.02 | 0.08 | 0.02 |
| Be3 | 3.03 | 0.75 1.57 2.48 | 0.20 | 0.00 |
| F39 | 3.18 | 1.10 −1.53 −2.56 | 0.01 | 0.00 |
| Be4 | 3.23 | −1.43 −1.49 2.48 | 0.20 | 0.00 |
| F53 | 3.44 | −0.74 1.93 2.75 | 0.02 | 0.00 |
| F8 | 3.46 | 1.13 3.27 0.03 | 0.03 | 0.00 |
| F9 | 3.47 | −1.11 −3.29 −0.01 | 0.07 | 0.00 |
| Cr54 | 3.50 | 2.23 −2.39 −1.26 | 0.08 | 2.69 |

VASP's levels round the last filled one were these, in eV.

```
 spin component 1
 k-point     1 :       0.2300   -0.2300    0.4580
  band No.  band energies     occupation
    259       1.8170      1.00000
    260       1.8700      1.00000
    261       1.9066      1.00000
    262       1.9311      1.00000
    263       1.9962      1.00000
    264       2.0278      1.00000
    265       2.3545      0.00000
    266       2.3721      0.00000
    267       2.6794      0.00000
    268       2.9125      0.00000
    269       3.0991      0.00000
    270       3.2235      0.00000
 spin component 2
 k-point     1 :       0.2300   -0.2300    0.4580
  band No.  band energies     occupation
    256       1.8129      1.00000
    257       1.8570      1.00000
    258       1.9039      1.00000
    259       1.9387      1.00000
    260       1.9889      1.00000
    261       2.0242      1.00000
    262       2.3540      0.00000
    263       2.3647      0.00000
    264       2.6803      0.00000
    265       2.9156      0.00000
    266       3.1003      0.00000
    267       3.2222      0.00000
```

The mean potential at the atoms differs from the perfect cell's so that +0.116 eV is added to each, and the perfect cell's highest filled level, 2.492 eV, is taken away. The shares are from VASP's projections on the atoms.

| Spin | Band | Level (eV) | Filling | Atoms spanned | Largest shares |
|---|---|---|---|---|---|
| up | 264 | −0.35 | 1.00 | 1.7 | Pt66 75%, Pt62 15% |
| up | 265 | −0.02 | 0.00 | 8 | Pt61 21%, Pt64 18%, Pt65 14% |
| down | 261 | −0.35 | 1.00 | 1.5 | Pt66 82%, Pt62 11% |
| down | 262 | −0.02 | 0.00 | 6.9 | Pt64 24%, Pt61 21%, Pt63 16% |

The defect, or an ion beside it, has taken one or more electrons from the host, each of which leaves a hole. The orbital that holds the hole, or part of it, spans 8 atoms and lies near the valence band's edge, so the hole has gone to the band. From this start the defect doesn't localise that carrier, so this isn't counted as a charge state of its own. The carrier is taken as free, which leaves out any weaker binding.

##### Charge −2

VASP printed this energy after each step of the relaxation, in eV, and then these last iterations.

```
   1 F= -.82201012E+03 E0= -.82200930E+03  d E =-.163295E-02  mag=     2.0513
   1 F= -.82371271E+03 E0= -.82371271E+03  d E =-.823713E+03  mag=     4.0057
   2 F= -.82365787E+03 E0= -.82365787E+03  d E =-.823658E+03  mag=     4.0001
   3 F= -.82409297E+03 E0= -.82409297E+03  d E =-.824093E+03  mag=     3.9969
   4 F= -.82405461E+03 E0= -.82405461E+03  d E =-.824055E+03  mag=     4.0005
   5 F= -.82417591E+03 E0= -.82417591E+03  d E =-.824176E+03  mag=     3.9994
   6 F= -.82417459E+03 E0= -.82417459E+03  d E =-.824175E+03  mag=     4.0030
   7 F= -.82421996E+03 E0= -.82421996E+03  d E =-.824220E+03  mag=     3.9992
   8 F= -.82421804E+03 E0= -.82421804E+03  d E =-.824218E+03  mag=     4.0005
   9 F= -.82424292E+03 E0= -.82424292E+03  d E =-.824243E+03  mag=     4.0014
  10 F= -.82424779E+03 E0= -.82424779E+03  d E =-.824248E+03  mag=     4.0004
  11 F= -.82426448E+03 E0= -.82426448E+03  d E =-.824264E+03  mag=     3.9985
  12 F= -.82426571E+03 E0= -.82426571E+03  d E =-.824266E+03  mag=     3.9993
  13 F= -.82427466E+03 E0= -.82427466E+03  d E =-.824275E+03  mag=     3.9993
  14 F= -.82427587E+03 E0= -.82427587E+03  d E =-.824276E+03  mag=     3.9997
  15 F= -.82428034E+03 E0= -.82428034E+03  d E =-.824280E+03  mag=     3.9997
  16 F= -.82427992E+03 E0= -.82427992E+03  d E =-.824280E+03  mag=     3.9999
  17 F= -.82428134E+03 E0= -.82428134E+03  d E =-.824281E+03  mag=     4.0002
  18 F= -.82428228E+03 E0= -.82428228E+03  d E =-.824282E+03  mag=     3.9994
   1 F= -.82428324E+03 E0= -.82428324E+03  d E =-.362143E-13  mag=     4.0000
   1 F= -.82426605E+03 E0= -.82426605E+03  d E =-.442885E-17  mag=     4.0000
   1 F= -.82428396E+03 E0= -.82428396E+03  d E =-.503240E-11  mag=     4.0041

       N       E                     dE             d eps       ncg     rms          rms(c)
...
DAV:  12    -0.824285145165E+03    0.33639E-02   -0.58215E-03  1464   0.510E-01    0.682E-01
DAV:  13    -0.824284513868E+03    0.63130E-03   -0.63490E-03  1544   0.430E-01    0.336E-01
DAV:  14    -0.824284443719E+03    0.70150E-04   -0.31805E-03  1512   0.220E-01    0.240E-01
DAV:  15    -0.824284306820E+03    0.13690E-03   -0.36954E-04   736   0.104E-01    0.174E-01
DAV:  16    -0.824284018384E+03    0.28844E-03   -0.92225E-04  1128   0.158E-01    0.693E-02
DAV:  17    -0.824283955112E+03    0.63271E-04   -0.28881E-04   664   0.868E-02
   1 F= -.82428396E+03 E0= -.82428396E+03  d E =-.503240E-11  mag=     4.0041

  free  energy   TOTEN  =      -824.28395511 eV
  energy  without entropy=     -824.28395511  energy(sigma->0) =     -824.28395511
```

It started from the perfect crystal's positions, with the bonds round one or two ions bent to hold the extra charge, slightly shaken. In 22 steps F fell by 2.27 eV, E0 ended at −824.2840 eV, and the largest force ended at 0.060 eV/Å. The cell's moment is 4.00 μB, against 0.00 without the defect. The relaxation and the second sampling of k took 26 min of wall time on 16 CPU cores.

Its atoms are Be 1 to 5, F 6 to 53, Cr 54 to 60 and Pt 61 to 68. These are the relaxed atoms nearest to the defect, and any others that moved far, with the moments that VASP found in their spheres.

| Atom | From the defect (Å) | Offset x, y, z (Å) | Moved (Å) | Moment (μB) |
|---|---|---|---|---|
| Be5 (the defect's) | 0.00 | 0.00 0.00 0.00 | 0.11 | 0.00 |
| F37 | 1.72 | 0.99 0.87 −1.10 | 0.16 | 0.01 |
| F36 | 1.72 | −1.09 −0.86 −1.02 | 0.21 | 0.01 |
| F48 | 1.75 | 0.87 0.74 1.33 | 0.22 | 0.00 |
| F32 | 1.84 | 1.10 −1.46 0.09 | 0.14 | 0.02 |
| F33 | 1.89 | −1.18 1.48 0.01 | 0.04 | 0.02 |
| F44 | 1.95 | −1.02 −0.78 1.46 | 0.07 | 0.00 |
| Be3 | 3.07 | 0.68 1.52 2.58 | 0.18 | 0.00 |
| F39 | 3.09 | 1.03 −1.58 −2.45 | 0.04 | 0.01 |
| Be4 | 3.40 | −1.50 −1.54 2.63 | 0.13 | 0.00 |
| Cr58 | 3.44 | 2.19 2.40 −1.13 | 0.14 | 2.70 |
| Cr54 | 3.45 | 2.19 −2.39 −1.17 | 0.11 | 2.69 |
| F8 | 3.45 | 1.08 3.27 0.17 | 0.12 | 0.00 |
| F9 | 3.50 | −1.17 −3.30 0.16 | 0.15 | 0.00 |

VASP's levels round the last filled one were these, in eV.

```
 spin component 1
 k-point     1 :       0.2300   -0.2300    0.4580
  band No.  band energies     occupation
    260       1.5037      1.00000
    261       1.5077      1.00000
    262       1.5933      1.00000
    263       1.6072      1.00000
    264       1.6301      1.00000
    265       2.5597      1.00000
    266       2.8506      0.00000
    267       3.2062      0.00000
    268       3.4200      0.00000
    269       3.6246      0.00000
    270       3.8619      0.00000
    271       4.1440      0.00000
 spin component 2
 k-point     1 :       0.2300   -0.2300    0.4580
  band No.  band energies     occupation
    256       1.4790      1.00000
    257       1.5142      1.00000
    258       1.5896      1.00000
    259       1.5942      1.00000
    260       1.6226      1.00000
    261       1.7111      1.00000
    262       2.8733      0.00000
    263       3.2236      0.00000
    264       3.3983      0.00000
    265       3.6502      0.00000
    266       3.7725      0.00000
    267       4.0147      0.00000
```

The mean potential at the atoms differs from the perfect cell's so that +0.067 eV is added to each, and the perfect cell's highest filled level, 2.492 eV, is taken away. The shares are from VASP's projections on the atoms.

| Spin | Band | Level (eV) | Filling | Atoms spanned | Largest shares |
|---|---|---|---|---|---|
| up | 265 | 0.13 | 1.00 | 4.2 | Pt61 34%, Pt64 33%, Pt63 7% |
| up | 266 | 0.43 | 0.00 | 5.4 | Pt68 29%, Pt65 26%, Pt67 14% |
| down | 261 | −0.71 | 1.00 | 4.5 | Pt64 36%, Pt61 25%, Pt63 16% |
| down | 262 | 0.45 | 0.00 | 5 | Pt68 31%, Pt65 28%, Pt67 13% |

The orbital that holds the electron, or part of it, spans 4.2 atoms and lies near the conduction band's edge, so the electron has gone to the band. From this start the defect doesn't localise that carrier, so this isn't counted as a charge state of its own. The carrier is taken as free, which leaves out any weaker binding.

#### The Be-on-Pt antisite, on site Pt2

##### Charge 0

VASP printed this energy after each step of the relaxation, in eV, and then these last iterations.

```
   1 F= -.79898979E+03 E0= -.79898979E+03  d E =-.943169E-18  mag=     0.0000
   1 F= -.79911677E+03 E0= -.79911677E+03  d E =-.799117E+03  mag=     0.0000
   2 F= -.79913060E+03 E0= -.79913060E+03  d E =-.799131E+03  mag=     0.0001
   3 F= -.79915230E+03 E0= -.79915230E+03  d E =-.799152E+03  mag=     0.0002
   4 F= -.79917008E+03 E0= -.79917008E+03  d E =-.799170E+03  mag=    -0.0001
   5 F= -.79917839E+03 E0= -.79917839E+03  d E =-.799178E+03  mag=     0.0000
   6 F= -.79918153E+03 E0= -.79918153E+03  d E =-.799182E+03  mag=    -0.0000
   7 F= -.79918705E+03 E0= -.79918705E+03  d E =-.799187E+03  mag=    -0.0001
   8 F= -.79918605E+03 E0= -.79918605E+03  d E =-.799186E+03  mag=    -0.0001
   9 F= -.79919112E+03 E0= -.79919112E+03  d E =-.799191E+03  mag=    -0.0000
  10 F= -.79918960E+03 E0= -.79918960E+03  d E =-.799190E+03  mag=    -0.0000
  11 F= -.79919330E+03 E0= -.79919330E+03  d E =-.799193E+03  mag=     0.0000
  12 F= -.79919355E+03 E0= -.79919355E+03  d E =-.799194E+03  mag=    -0.0000
  13 F= -.79919475E+03 E0= -.79919475E+03  d E =-.799195E+03  mag=    -0.0000
  14 F= -.79919473E+03 E0= -.79919473E+03  d E =-.799195E+03  mag=    -0.0000
  15 F= -.79919474E+03 E0= -.79919474E+03  d E =-.799195E+03  mag=    -0.0001
  16 F= -.79919487E+03 E0= -.79919487E+03  d E =-.799195E+03  mag=    -0.0001
   1 F= -.79919539E+03 E0= -.79919539E+03  d E =-.128060E-24  mag=    -0.0000

       N       E                     dE             d eps       ncg     rms          rms(c)
...
DAV:   9    -0.799197844427E+03    0.25001E-02   -0.21061E-03  1384   0.450E-01    0.110E-01
DAV:  10    -0.799196702426E+03    0.11420E-02   -0.36170E-03  1392   0.359E-01    0.930E-02
DAV:  11    -0.799196240542E+03    0.46188E-03   -0.21775E-03  1552   0.246E-01    0.665E-02
DAV:  12    -0.799195483457E+03    0.75709E-03   -0.46596E-04   792   0.325E-01    0.498E-02
DAV:  13    -0.799195353723E+03    0.12973E-03   -0.15175E-03  1256   0.186E-01    0.515E-02
DAV:  14    -0.799195391209E+03   -0.37486E-04   -0.66492E-04  1008   0.898E-02
   1 F= -.79919539E+03 E0= -.79919539E+03  d E =-.128060E-24  mag=    -0.0000

  free  energy   TOTEN  =      -799.19539121 eV
  energy  without entropy=     -799.19539121  energy(sigma->0) =     -799.19539121
```

At this charge every ion could keep its nominal one. It started from PET-MAD's structure, slightly shaken. In 18 steps F fell by 0.21 eV, E0 ended at −799.1954 eV, and the largest force ended at 0.063 eV/Å. The cell's moment is 0.00 μB, against 0.00 without the defect. The relaxation and the second sampling of k took 16 min of wall time on 16 CPU cores.

Its atoms are Be 1 to 5, F 6 to 53, Cr 54 to 61 and Pt 62 to 68. These are the relaxed atoms nearest to the defect, and any others that moved far, with the moments that VASP found in their spheres.

| Atom | From the defect (Å) | Offset x, y, z (Å) | Moved (Å) | Moment (μB) |
|---|---|---|---|---|
| Be5 (the defect's) | 0.00 | 0.00 0.00 0.00 | 0.04 | 0.00 |
| F28 | 1.59 | 0.48 1.18 −0.94 | 0.63 | 0.00 |
| F45 | 1.61 | −0.97 −0.62 1.13 | 0.49 | 0.01 |
| F46 | 1.62 | −0.80 −0.79 −1.17 | 0.73 | 0.00 |
| F25 | 1.63 | 1.26 0.21 1.02 | 0.50 | 0.01 |
| Be3 | 3.03 | 0.49 1.86 −2.34 | 0.24 | 0.00 |
| Be4 | 3.17 | −1.53 −1.39 −2.41 | 0.28 | 0.00 |
| F35 | 3.21 | −1.03 1.42 2.69 | 0.15 | −0.01 |
| F22 | 3.30 | 3.00 −0.38 −1.33 | 0.09 | 0.00 |
| F23 | 3.33 | 1.28 −1.60 −2.62 | 0.06 | 0.00 |
| Cr60 | 3.34 | −2.10 −0.17 2.59 | 0.11 | 2.70 |
| F10 | 3.40 | 1.22 −1.84 2.58 | 0.07 | 0.00 |
| Cr56 | 3.46 | 2.32 −0.27 2.55 | 0.14 | 2.71 |
| F49 | 3.48 | −3.18 0.68 1.26 | 0.10 | 0.01 |
| F47 | 4.11 | 1.41 3.12 −2.27 | 0.40 | 0.00 |

VASP's levels round the last filled one were these, in eV.

```
 spin component 1
 k-point     1 :       0.2300   -0.2300    0.4580
  band No.  band energies     occupation
    259       0.9300      1.00000
    260       0.9445      1.00000
    261       1.8106      1.00000
    262       2.0323      1.00000
    263       2.0951      1.00000
    264       2.1928      1.00000
    265       2.4895      0.00000
    266       2.5292      0.00000
    267       2.8047      0.00000
    268       3.0705      0.00000
    269       3.2145      0.00000
    270       3.3466      0.00000
 spin component 2
 k-point     1 :       0.2300   -0.2300    0.4580
  band No.  band energies     occupation
    259       0.9292      1.00000
    260       0.9456      1.00000
    261       1.7773      1.00000
    262       2.0391      1.00000
    263       2.0869      1.00000
    264       2.1874      1.00000
    265       2.4896      0.00000
    266       2.5290      0.00000
    267       2.8052      0.00000
    268       3.0709      0.00000
    269       3.2144      0.00000
    270       3.3465      0.00000
```

The mean potential at the atoms differs from the perfect cell's so that +0.140 eV is added to each, and the perfect cell's highest filled level, 2.492 eV, is taken away. The shares are from VASP's projections on the atoms.

| Spin | Band | Level (eV) | Filling | Atoms spanned | Largest shares |
|---|---|---|---|---|---|
| up | 264 | −0.16 | 1.00 | 1.1 | Pt63 96% |
| up | 265 | 0.14 | 0.00 | 8.3 | Pt65 18%, Pt64 18%, Pt62 14% |
| down | 264 | −0.17 | 1.00 | 1.1 | Pt63 96% |
| down | 265 | 0.14 | 0.00 | 8.3 | Pt65 18%, Pt64 17%, Pt62 14% |

E_defect − E_perfect = −799.1954 − (−840.0592) = 40.864 eV.

With the second sampling of k the same atoms gave this.

```
   1 F= -.79914587E+03 E0= -.79914587E+03  d E =-.160918E-05  mag=    -0.0000
```

There the difference is −799.1459 − (−839.9954) = 40.850 eV. The error bar is √(0.014² + 0.001²), which is rounded to 0.02 eV.

Against the pure elements, with E_F = 0, E_f = 40.864 − (−4.337) + (−51.349) = −6.15 ± 0.02 eV. It becomes −6.15 − (−6.98) + (0.05) = 0.88 eV when fixed by the rival phases.

##### Charge −1

VASP printed this energy after each step of the relaxation, in eV, and then these last iterations.

```
   1 F= -.79155168E+03 E0= -.79155110E+03  d E =-.114798E-02  mag=     1.0000
   1 F= -.79428103E+03 E0= -.79428103E+03  d E =-.794281E+03  mag=     1.0000
   2 F= -.79592887E+03 E0= -.79592887E+03  d E =-.795929E+03  mag=     1.0000
   3 F= -.79545082E+03 E0= -.79545082E+03  d E =-.795451E+03  mag=     1.0000
   4 F= -.79622888E+03 E0= -.79622888E+03  d E =-.796229E+03  mag=     1.0000
   5 F= -.79619253E+03 E0= -.79619253E+03  d E =-.796193E+03  mag=     1.0000
   6 F= -.79637694E+03 E0= -.79637694E+03  d E =-.796377E+03  mag=     1.0000
   7 F= -.79632721E+03 E0= -.79632721E+03  d E =-.796327E+03  mag=     1.0000
   8 F= -.79642250E+03 E0= -.79642250E+03  d E =-.796423E+03  mag=     1.0000
   9 F= -.79640696E+03 E0= -.79640696E+03  d E =-.796407E+03  mag=     1.0000
  10 F= -.79645248E+03 E0= -.79645248E+03  d E =-.796452E+03  mag=     1.0000
  11 F= -.79642246E+03 E0= -.79642246E+03  d E =-.796422E+03  mag=     1.0000
  12 F= -.79646280E+03 E0= -.79646280E+03  d E =-.796463E+03  mag=     1.0000
  13 F= -.79644929E+03 E0= -.79644929E+03  d E =-.796449E+03  mag=     1.0000
  14 F= -.79646838E+03 E0= -.79646838E+03  d E =-.796468E+03  mag=     1.0000
  15 F= -.79647031E+03 E0= -.79647031E+03  d E =-.796470E+03  mag=     1.0000
  16 F= -.79647813E+03 E0= -.79647813E+03  d E =-.796478E+03  mag=     1.0000
  17 F= -.79642444E+03 E0= -.79642444E+03  d E =-.796424E+03  mag=     1.0000
  18 F= -.79648122E+03 E0= -.79648122E+03  d E =-.796481E+03  mag=     1.0000
  19 F= -.79647656E+03 E0= -.79647656E+03  d E =-.796477E+03  mag=     1.0000
  20 F= -.79648455E+03 E0= -.79648455E+03  d E =-.796485E+03  mag=     1.0000
  21 F= -.79648325E+03 E0= -.79648325E+03  d E =-.796483E+03  mag=     1.0000
  22 F= -.79647652E+03 E0= -.79647652E+03  d E =-.796477E+03  mag=     1.0000
  23 F= -.79648821E+03 E0= -.79648821E+03  d E =-.796488E+03  mag=     1.0000
  24 F= -.79648100E+03 E0= -.79648100E+03  d E =-.796481E+03  mag=     1.0000
  25 F= -.79648776E+03 E0= -.79648776E+03  d E =-.796488E+03  mag=     1.0000
  26 F= -.79645565E+03 E0= -.79645565E+03  d E =-.796456E+03  mag=     1.0000
  27 F= -.79648792E+03 E0= -.79648792E+03  d E =-.796488E+03  mag=     1.0000
   1 F= -.79648897E+03 E0= -.79648897E+03  d E =-.598399E-14  mag=     1.0000

       N       E                     dE             d eps       ncg     rms          rms(c)
DAV:   1    -0.796488964890E+03   -0.79649E+03   -0.50427E-05   560   0.287E-02    0.211E-02
DAV:   2    -0.796488966551E+03   -0.16607E-05   -0.17577E-05   560   0.304E-02    0.194E-02
DAV:   3    -0.796488967625E+03   -0.10736E-05   -0.10596E-05   560   0.179E-02
   1 F= -.79648897E+03 E0= -.79648897E+03  d E =-.598399E-14  mag=     1.0000

  free  energy   TOTEN  =      -796.48896762 eV
  energy  without entropy=     -796.48896762  energy(sigma->0) =     -796.48896762
```

It started from the perfect crystal's positions, with the bonds round one or two ions bent to hold the extra charge, slightly shaken. In 29 steps F fell by 4.94 eV, E0 ended at −796.4890 eV, and the largest force ended at 0.122 eV/Å. The cell's moment is 1.00 μB, against 0.00 without the defect. The relaxation and the second sampling of k took 64 min of wall time on 16 CPU cores.

Its atoms are Be 1 to 5, F 6 to 53, Cr 54 to 61 and Pt 62 to 68. These are the relaxed atoms nearest to the defect, and any others that moved far, with the moments that VASP found in their spheres.

| Atom | From the defect (Å) | Offset x, y, z (Å) | Moved (Å) | Moment (μB) |
|---|---|---|---|---|
| Be5 (the defect's) | 0.00 | 0.00 0.00 0.00 | 0.03 | 0.00 |
| F28 | 1.59 | 0.47 1.21 −0.93 | 0.65 | 0.00 |
| F45 | 1.60 | −0.92 −0.70 1.10 | 0.44 | 0.01 |
| F25 | 1.61 | 1.28 0.18 0.97 | 0.53 | 0.01 |
| F46 | 1.64 | −0.87 −0.69 −1.20 | 0.62 | 0.00 |
| Be3 | 3.02 | 0.45 1.87 −2.33 | 0.27 | 0.00 |
| F35 | 3.08 | −0.99 1.37 2.57 | 0.17 | 0.00 |
| Be4 | 3.18 | −1.58 −1.36 −2.40 | 0.25 | 0.00 |
| F22 | 3.26 | 2.96 −0.36 −1.31 | 0.13 | 0.00 |
| F23 | 3.27 | 1.23 −1.57 −2.59 | 0.03 | 0.00 |
| Cr60 | 3.28 | −2.06 −0.21 2.54 | 0.12 | 2.70 |
| F10 | 3.37 | 1.26 −1.87 2.51 | 0.12 | 0.00 |
| F49 | 3.39 | −3.11 0.63 1.18 | 0.11 | 0.01 |
| Cr56 | 3.44 | 2.34 −0.30 2.50 | 0.16 | 2.70 |
| F47 | 4.11 | 1.36 3.14 −2.27 | 0.39 | 0.00 |

VASP's levels round the last filled one were these, in eV.

```
 spin component 1
 k-point     1 :       0.2300   -0.2300    0.4580
  band No.  band energies     occupation
    260       1.5579      1.00000
    261       1.6312      1.00000
    262       1.6565      1.00000
    263       1.7117      1.00000
    264       1.7297      1.00000
    265       2.8824      1.00000
    266       3.1373      0.00000
    267       3.2277      0.00000
    268       3.6418      0.00000
    269       3.7679      0.00000
    270       3.9406      0.00000
    271       4.3908      0.00000
 spin component 2
 k-point     1 :       0.2300   -0.2300    0.4580
  band No.  band energies     occupation
    259       1.5599      1.00000
    260       1.5648      1.00000
    261       1.6192      1.00000
    262       1.7085      1.00000
    263       1.7258      1.00000
    264       1.7719      1.00000
    265       3.2669      0.00000
    266       3.3311      0.00000
    267       3.5481      0.00000
    268       3.8052      0.00000
    269       3.9524      0.00000
    270       4.1094      0.00000
```

The mean potential at the atoms differs from the perfect cell's so that +0.092 eV is added to each, and the perfect cell's highest filled level, 2.492 eV, is taken away. The shares are from VASP's projections on the atoms.

| Spin | Band | Level (eV) | Filling | Atoms spanned | Largest shares |
|---|---|---|---|---|---|
| up | 265 | 0.48 | 1.00 | 7.8 | Pt62 19%, Pt65 18%, Pt67 14% |
| up | 266 | 0.74 | 0.00 | 8.2 | Pt66 18%, Pt62 18%, Pt68 16% |
| down | 264 | −0.63 | 1.00 | 6.5 | Pt62 25%, Pt65 21%, Pt67 16% |
| down | 265 | 0.87 | 0.00 | 6.7 | Pt68 25%, Pt66 20%, Pt67 16% |

The orbital that holds the electron, or part of it, spans 7.8 atoms and lies near the conduction band's edge, so the electron has gone to the band. From this start the defect doesn't localise that carrier, so this isn't counted as a charge state of its own. The carrier is taken as free, which leaves out any weaker binding.

#### The Cr vacancy, on site Cr3

##### Charge −1

VASP printed this energy after each step of the relaxation, in eV, and then these last iterations.

```
   1 F= -.81150610E+03 E0= -.81150341E+03  d E =-.538571E-02  mag=    -0.8800
   1 F= -.81243281E+03 E0= -.81243263E+03  d E =-.812433E+03  mag=    -0.9815
   1 F= -.81323733E+03 E0= -.81323473E+03  d E =-.519686E-02  mag=    -1.0000
   1 F= -.81328077E+03 E0= -.81327864E+03  d E =-.426406E-02  mag=    -1.0000
   1 F= -.81372545E+03 E0= -.81372394E+03  d E =-.301802E-02  mag=    -1.0000
   1 F= -.81375076E+03 E0= -.81374858E+03  d E =-.435262E-02  mag=    -1.0000
   1 F= -.81385849E+03 E0= -.81385560E+03  d E =-.576429E-02  mag=    -1.0000
   1 F= -.81383288E+03 E0= -.81383047E+03  d E =-.480751E-02  mag=    -0.9990
   1 F= -.81390040E+03 E0= -.81389807E+03  d E =-.467009E-02  mag=    -1.0000
   1 F= -.81388321E+03 E0= -.81388082E+03  d E =-.478199E-02  mag=    -0.9914
   1 F= -.81390407E+03 E0= -.81390216E+03  d E =-.381618E-02  mag=    -1.0000
   1 F= -.81390096E+03 E0= -.81389867E+03  d E =-.459269E-02  mag=    -1.0000
   1 F= -.81390346E+03 E0= -.81390071E+03  d E =-.549740E-02  mag=    -1.0000
   1 F= -.81384074E+03 E0= -.81383989E+03  d E =-.170608E-02  mag=    -1.0000
   1 F= -.81390324E+03 E0= -.81390081E+03  d E =-.485254E-02  mag=    -0.9959

       N       E                     dE             d eps       ncg     rms          rms(c)
...
DAV:  46    -0.813902709583E+03   -0.23451E-02   -0.44567E-03  1568   0.221E-01    0.103E+00
DAV:  47    -0.813903072726E+03   -0.36314E-03   -0.23452E-03  1480   0.191E-01    0.774E-01
DAV:  48    -0.813903385817E+03   -0.31309E-03   -0.26839E-03  1608   0.176E-01    0.609E-01
DAV:  49    -0.813903122227E+03    0.26359E-03   -0.31636E-03  1400   0.181E-01    0.378E-01
DAV:  50    -0.813903162361E+03   -0.40134E-04   -0.14722E-03  1056   0.106E-01    0.372E-01
DAV:  51    -0.813903235658E+03   -0.73297E-04   -0.20141E-04   648   0.646E-02
   1 F= -.81390324E+03 E0= -.81390081E+03  d E =-.485254E-02  mag=    -0.9959

  free  energy   TOTEN  =      -813.90323566 eV
  energy  without entropy=     -813.89838312  energy(sigma->0) =     -813.90080939
```

It started from the perfect crystal's positions, with the bonds round one or two ions bent to hold the extra charge, slightly shaken. In 15 steps F fell by 2.40 eV, E0 ended at −813.9008 eV, and the largest force ended at 0.197 eV/Å. The cell's moment is −1.00 μB, against 0.00 without the defect. The relaxation and the second sampling of k took 422 min of wall time on 16 CPU cores.

Its atoms are Be 1 to 4, F 5 to 52, Cr 53 to 59 and Pt 60 to 67. These are the relaxed atoms nearest to the defect, and any others that moved far, with the moments that VASP found in their spheres.

| Atom | From the defect (Å) | Offset x, y, z (Å) | Moved (Å) | Moment (μB) |
|---|---|---|---|---|
| F48 | 1.93 | −1.03 0.76 −1.44 | 0.13 | 0.09 |
| F34 | 1.97 | 1.15 1.59 0.21 | 0.15 | 0.03 |
| F30 | 2.07 | 1.23 −0.96 1.36 | 0.17 | 0.04 |
| F29 | 2.08 | −1.15 0.99 1.43 | 0.16 | 0.04 |
| F33 | 2.10 | −1.20 −1.72 −0.02 | 0.20 | 0.02 |
| F44 | 2.10 | 1.16 −0.94 −1.48 | 0.20 | 0.12 |
| F50 | 3.10 | −1.04 −1.56 2.47 | 0.08 | 0.01 |
| Pt65 | 3.35 | 2.05 0.24 −2.63 | 0.08 | 0.29 |
| F9 | 3.42 | −1.12 3.23 −0.06 | 0.06 | 0.01 |
| Cr54 | 3.47 | −2.18 −2.40 1.22 | 0.11 | −1.97 |
| F10 | 3.50 | 1.15 −3.30 0.07 | 0.05 | 0.00 |
| Cr58 | 3.52 | −2.20 2.42 1.30 | 0.03 | −2.35 |
| Pt61 | 3.58 | −2.38 0.31 −2.65 | 0.03 | 0.26 |
| F6 | 3.65 | −3.30 −0.86 1.30 | 0.05 | 0.00 |

VASP's levels round the last filled one were these, in eV.

```
 spin component 1
 k-point     1 :       0.2300   -0.2300    0.4580
  band No.  band energies     occupation
    256       1.4241      1.00000
    257       1.4801      1.00000
    258       1.6042      1.00000
    259       1.6801      1.00000
    260       1.7422      1.00000
    261       1.8475      1.00000
    262       2.5063      0.00000
    263       2.5438      0.00000
    264       2.8207      0.00000
    265       3.0661      0.00000
    266       3.2495      0.00000
    267       3.3828      0.00000
 spin component 2
 k-point     1 :       0.2300   -0.2300    0.4580
  band No.  band energies     occupation
    257       1.5823      1.00000
    258       1.7310      1.00000
    259       1.8626      1.00000
    260       1.9219      1.00000
    261       2.3118      1.00000
    262       2.3600      0.90305
    263       2.3967      0.09695
    264       2.4564      0.00000
    265       2.4820      0.00000
    266       2.6145      0.00000
    267       2.7555      0.00000
    268       3.0221      0.00000
```

The mean potential at the atoms differs from the perfect cell's so that +0.394 eV is added to each, and the perfect cell's highest filled level, 2.492 eV, is taken away. The shares are from VASP's projections on the atoms.

| Spin | Band | Level (eV) | Filling | Atoms spanned | Largest shares |
|---|---|---|---|---|---|
| up | 261 | −0.25 | 1.00 | 3.1 | Pt61 50%, Pt65 19%, F48 18% |
| up | 262 | 0.41 | 0.00 | 6.6 | Pt66 25%, Pt60 21%, Pt67 18% |
| down | 262 | 0.26 | 0.90 | 8.7 | Cr58 26%, Pt61 15%, F29 8% |
| down | 263 | 0.30 | 0.10 | 5.4 | Pt65 29%, Pt61 28%, F44 11% |

The defect, or an ion beside it, has given up one or more of the electrons that its nominal charge would keep. The orbital that holds the electron, or part of it, spans 8.7 atoms and lies near the conduction band's edge, so the electron has gone to the band. From this start the defect doesn't localise that carrier, so this isn't counted as a charge state of its own. The carrier is taken as free, which leaves out any weaker binding.

##### Charge −2

VASP printed this energy after each step of the relaxation, in eV, and then these last iterations.

```
   1 F= -.80917207E+03 E0= -.80916670E+03  d E =-.107466E-01  mag=    -1.9957
   1 F= -.80938209E+03 E0= -.80937430E+03  d E =-.809382E+03  mag=    -2.8106
   1 F= -.81038323E+03 E0= -.81038170E+03  d E =-.306530E-02  mag=    -2.0000
   1 F= -.81039858E+03 E0= -.81039331E+03  d E =-.105440E-01  mag=    -2.0000
   1 F= -.81125823E+03 E0= -.81125251E+03  d E =-.114490E-01  mag=    -0.7871
   1 F= -.81112265E+03 E0= -.81111770E+03  d E =-.991142E-02  mag=    -2.0000
   1 F= -.81139324E+03 E0= -.81138828E+03  d E =-.993388E-02  mag=    -2.0000
   1 F= -.81132310E+03 E0= -.81131738E+03  d E =-.114370E-01  mag=    -2.0000
   1 F= -.81140223E+03 E0= -.81139650E+03  d E =-.114645E-01  mag=    -1.9996
   1 F= -.81139812E+03 E0= -.81139165E+03  d E =-.129478E-01  mag=    -0.6568

       N       E                     dE             d eps       ncg     rms          rms(c)
DAV:   1    -0.811404939826E+03   -0.81140E+03   -0.21729E-01  1648   0.808E-01    0.355E+00
DAV:   2    -0.811387360637E+03    0.17579E-01   -0.41927E-02  1040   0.328E-01    0.118E+00
DAV:   3    -0.811399368482E+03   -0.12008E-01   -0.69232E-03   760   0.215E-01    0.132E+00
DAV:   4    -0.811398118956E+03    0.12495E-02   -0.33322E-03   656   0.147E-01
   1 F= -.81139812E+03 E0= -.81139165E+03  d E =-.129478E-01  mag=    -0.6568

  free  energy   TOTEN  =      -811.39811896 eV
  energy  without entropy=     -811.38517112  energy(sigma->0) =     -811.39164504
```

It started from the perfect crystal's positions, with the bonds round one or two ions bent to hold the extra charge, slightly shaken. In 10 steps F fell by 2.23 eV, E0 ended at −811.3917 eV, and the largest force ended at 0.460 eV/Å. The cell's moment is −0.66 μB, against 0.00 without the defect. The relaxation and the second sampling of k took 375 min of wall time on 16 CPU cores.

Its atoms are Be 1 to 4, F 5 to 52, Cr 53 to 59 and Pt 60 to 67. These are the relaxed atoms nearest to the defect, and any others that moved far, with the moments that VASP found in their spheres.

| Atom | From the defect (Å) | Offset x, y, z (Å) | Moved (Å) | Moment (μB) |
|---|---|---|---|---|
| F48 | 1.97 | −1.01 0.80 −1.48 | 0.14 | 0.07 |
| F34 | 1.99 | 1.16 1.60 0.18 | 0.13 | 0.03 |
| F30 | 2.05 | 1.24 −0.94 1.34 | 0.15 | 0.04 |
| F29 | 2.07 | −1.13 0.99 1.42 | 0.15 | 0.03 |
| F33 | 2.08 | −1.17 −1.72 −0.04 | 0.19 | 0.03 |
| F44 | 2.19 | 1.19 −1.02 −1.54 | 0.30 | 0.08 |
| F50 | 3.10 | −1.01 −1.55 2.49 | 0.07 | 0.01 |
| Pt65 | 3.36 | 2.06 0.23 −2.65 | 0.08 | 0.22 |
| F9 | 3.43 | −1.11 3.24 −0.07 | 0.07 | 0.01 |
| Cr54 | 3.44 | −2.16 −2.39 1.21 | 0.13 | −2.22 |
| F10 | 3.50 | 1.17 −3.29 0.06 | 0.05 | 0.01 |
| Cr58 | 3.52 | −2.20 2.42 1.30 | 0.04 | −2.44 |
| Pt61 | 3.59 | −2.38 0.32 −2.67 | 0.04 | 0.18 |
| F6 | 3.63 | −3.29 −0.84 1.29 | 0.05 | 0.00 |

VASP's levels round the last filled one were these, in eV.

```
 spin component 1
 k-point     1 :       0.2300   -0.2300    0.4580
  band No.  band energies     occupation
    257       1.7238      1.00000
    258       1.9422      1.00000
    259       1.9681      1.00000
    260       2.0368      1.00000
    261       2.0966      1.00000
    262       2.4931      0.66776
    263       2.6046      0.00000
    264       2.9244      0.00000
    265       3.1255      0.00000
    266       3.3262      0.00000
    267       3.5338      0.00000
    268       4.0737      0.00000
 spin component 2
 k-point     1 :       0.2300   -0.2300    0.4580
  band No.  band energies     occupation
    257       1.7981      1.00000
    258       2.0071      1.00000
    259       2.0788      1.00000
    260       2.1358      1.00000
    261       2.4451      0.99993
    262       2.4802      0.91103
    263       2.5021      0.42128
    264       2.6388      0.00000
    265       2.6743      0.00000
    266       2.8593      0.00000
    267       3.0870      0.00000
    268       3.3039      0.00000
```

The mean potential at the atoms differs from the perfect cell's so that +0.352 eV is added to each, and the perfect cell's highest filled level, 2.492 eV, is taken away. The shares are from VASP's projections on the atoms.

| Spin | Band | Level (eV) | Filling | Atoms spanned | Largest shares |
|---|---|---|---|---|---|
| up | 262 | 0.35 | 0.67 | 6.3 | Pt64 27%, Pt62 24%, Pt63 11% |
| up | 263 | 0.46 | 0.00 | 6.5 | Pt66 25%, Pt60 24%, Pt67 15% |
| down | 262 | 0.34 | 0.91 | 6.2 | Pt61 27%, Cr58 23%, Cr54 10% |
| down | 263 | 0.36 | 0.42 | 4 | Pt65 37%, Pt61 28%, F44 14% |

The defect, or an ion beside it, has given up one or more of the electrons that its nominal charge would keep. The orbital that holds the electron, or part of it, spans 4 atoms and lies near the conduction band's edge, so the electron has gone to the band. From this start the defect doesn't localise that carrier, so this isn't counted as a charge state of its own. The carrier is taken as free, which leaves out any weaker binding.

##### Charge −3

VASP printed this energy after each step of the relaxation, in eV, and then these last iterations.

```
   1 F= -.80663070E+03 E0= -.80662651E+03  d E =-.837996E-02  mag=    -0.6185
   1 F= -.80639262E+03 E0= -.80638844E+03  d E =-.806393E+03  mag=    -0.6768
   2 F= -.80766569E+03 E0= -.80766193E+03  d E =-.807666E+03  mag=    -0.6497
   3 F= -.80796778E+03 E0= -.80796197E+03  d E =-.807968E+03  mag=    -0.6190
   4 F= -.80852843E+03 E0= -.80852436E+03  d E =-.808528E+03  mag=    -0.6635
   5 F= -.80847860E+03 E0= -.80847413E+03  d E =-.808479E+03  mag=    -0.5320
   6 F= -.80871492E+03 E0= -.80871079E+03  d E =-.808715E+03  mag=    -0.6068
   7 F= -.80840543E+03 E0= -.80839992E+03  d E =-.808405E+03  mag=    -0.5704
   8 F= -.80869196E+03 E0= -.80868790E+03  d E =-.808692E+03  mag=    -0.6131
   9 F= -.80816594E+03 E0= -.80816025E+03  d E =-.808166E+03  mag=    -0.2167
  10 F= -.80869351E+03 E0= -.80868816E+03  d E =-.808694E+03  mag=    -0.2774
  11 F= -.80805376E+03 E0= -.80804778E+03  d E =-.808054E+03  mag=     0.1395
  12 F= -.80868274E+03 E0= -.80867716E+03  d E =-.808683E+03  mag=    -0.2008
  13 F= -.80868588E+03 E0= -.80868053E+03  d E =-.808686E+03  mag=    -0.2821
   1 F= -.80869278E+03 E0= -.80868790E+03  d E =-.976137E-02  mag=    -0.2992
   1 F= -.80872924E+03 E0= -.80872506E+03  d E =-.835158E-02  mag=    -0.6055

       N       E                     dE             d eps       ncg     rms          rms(c)
DAV:   1    -0.808730996774E+03   -0.80873E+03   -0.60201E-02  1384   0.373E-01    0.163E+00
DAV:   2    -0.808728810732E+03    0.21860E-02   -0.35604E-03   696   0.200E-01    0.121E+00
DAV:   3    -0.808729235603E+03   -0.42487E-03   -0.81937E-04   600   0.129E-01
   1 F= -.80872924E+03 E0= -.80872506E+03  d E =-.835158E-02  mag=    -0.6055

  free  energy   TOTEN  =      -808.72923560 eV
  energy  without entropy=     -808.72088402  energy(sigma->0) =     -808.72505981
```

It started from the perfect crystal's positions, slightly shaken. In 16 steps F fell by 2.10 eV, E0 ended at −808.7251 eV, and the largest force ended at 1.217 eV/Å. The relaxation hadn't ended, with about 0.15 eV still to gain, so the energy is an upper bound. The cell's moment is −0.57 μB, against 0.00 without the defect. The relaxation and the second sampling of k took 225 min of wall time on 16 CPU cores.

Its atoms are Be 1 to 4, F 5 to 52, Cr 53 to 59 and Pt 60 to 67. These are the relaxed atoms nearest to the defect, and any others that moved far, with the moments that VASP found in their spheres.

| Atom | From the defect (Å) | Offset x, y, z (Å) | Moved (Å) | Moment (μB) |
|---|---|---|---|---|
| F34 | 1.99 | 1.15 1.63 0.09 | 0.08 | 0.04 |
| F48 | 2.01 | −1.01 0.91 −1.49 | 0.13 | 0.04 |
| F33 | 2.04 | −1.15 −1.68 −0.09 | 0.16 | 0.03 |
| F29 | 2.05 | −1.12 1.00 1.41 | 0.14 | 0.03 |
| F30 | 2.07 | 1.23 −0.94 1.38 | 0.16 | 0.03 |
| F44 | 2.13 | 1.15 −0.97 −1.51 | 0.23 | 0.03 |
| F50 | 3.10 | −1.06 −1.53 2.47 | 0.07 | 0.02 |
| Pt65 | 3.35 | 2.05 0.23 −2.64 | 0.08 | 0.09 |
| Cr54 | 3.45 | −2.19 −2.39 1.17 | 0.16 | −2.32 |
| F9 | 3.47 | −1.13 3.28 −0.08 | 0.05 | 0.01 |
| F10 | 3.49 | 1.16 −3.29 0.05 | 0.04 | 0.01 |
| Cr58 | 3.52 | −2.19 2.43 1.29 | 0.05 | −2.47 |
| Pt61 | 3.59 | −2.37 0.35 −2.67 | 0.07 | 0.10 |
| F37 | 3.61 | 1.39 1.78 2.82 | 0.09 | 0.01 |

VASP's levels round the last filled one were these, in eV.

```
 spin component 1
 k-point     1 :       0.2300   -0.2300    0.4580
  band No.  band energies     occupation
    257       2.0362      1.00000
    258       2.2537      1.00000
    259       2.3082      1.00000
    260       2.4441      1.00000
    261       2.5067      1.00000
    262       2.6479      0.99838
    263       2.7007      0.21626
    264       3.1339      0.00000
    265       3.3541      0.00000
    266       3.5086      0.00000
    267       3.6987      0.00000
    268       4.3226      0.00000
 spin component 2
 k-point     1 :       0.2300   -0.2300    0.4580
  band No.  band energies     occupation
    258       2.1621      1.00000
    259       2.3042      1.00000
    260       2.3554      1.00000
    261       2.5248      1.00000
    262       2.6320      0.99998
    263       2.6784      0.78535
    264       2.7467      0.00003
    265       3.0503      0.00000
    266       3.1246      0.00000
    267       3.3760      0.00000
    268       3.5807      0.00000
    269       3.7244      0.00000
```

The mean potential at the atoms differs from the perfect cell's so that +0.316 eV is added to each, and the perfect cell's highest filled level, 2.492 eV, is taken away. The shares are from VASP's projections on the atoms.

| Spin | Band | Level (eV) | Filling | Atoms spanned | Largest shares |
|---|---|---|---|---|---|
| up | 262 | 0.47 | 1.00 | 7.9 | Pt64 20%, Pt62 19%, Pt63 12% |
| up | 263 | 0.52 | 0.22 | 7.2 | Pt66 22%, Pt60 22%, Pt64 14% |
| down | 263 | 0.50 | 0.79 | 3.5 | Pt61 41%, Pt65 27%, F48 15% |
| down | 264 | 0.57 | 0.00 | 4.9 | Cr54 37%, Cr58 20%, F34 9% |

The defect, or an ion beside it, has given up one or more of the electrons that its nominal charge would keep. The orbital that holds the electron, or part of it, spans 7.2 atoms and lies near the conduction band's edge, so the electron has gone to the band. From this start the defect doesn't localise that carrier, so this isn't counted as a charge state of its own. The carrier is taken as free, which leaves out any weaker binding.

#### The Cr interstitial, from void 6

##### Charge +3

VASP printed this energy after each step of the relaxation, in eV, and then these last iterations.

```
   1 F= -.85876087E+03 E0= -.85875370E+03  d E =-.143334E-01  mag=    -0.0372
   1 F= -.85948729E+03 E0= -.85948066E+03  d E =-.859487E+03  mag=     0.1067
   2 F= -.85883082E+03 E0= -.85882529E+03  d E =-.858831E+03  mag=     0.1664
   3 F= -.86031203E+03 E0= -.86030547E+03  d E =-.860312E+03  mag=     0.5524
   4 F= -.85961583E+03 E0= -.85961081E+03  d E =-.859616E+03  mag=     0.4486
   5 F= -.85871137E+03 E0= -.85870593E+03  d E =-.858711E+03  mag=     0.2114
   6 F= -.86041913E+03 E0= -.86041399E+03  d E =-.860419E+03  mag=     1.0000
   7 F= -.86007281E+03 E0= -.86006816E+03  d E =-.860073E+03  mag=     1.0000
   8 F= -.86079296E+03 E0= -.86078804E+03  d E =-.860793E+03  mag=     1.0000
   9 F= -.86057756E+03 E0= -.86057332E+03  d E =-.860578E+03  mag=     1.0000
  10 F= -.86090339E+03 E0= -.86089885E+03  d E =-.860903E+03  mag=     1.0000
  11 F= -.86077284E+03 E0= -.86076876E+03  d E =-.860773E+03  mag=     1.0000
  12 F= -.86090156E+03 E0= -.86089713E+03  d E =-.860902E+03  mag=     1.0000
  13 F= -.86082284E+03 E0= -.86081878E+03  d E =-.860823E+03  mag=     1.0000
  14 F= -.86095340E+03 E0= -.86094888E+03  d E =-.860953E+03  mag=     1.0000
  15 F= -.86082203E+03 E0= -.86081761E+03  d E =-.860822E+03  mag=     1.0000
  16 F= -.86009572E+03 E0= -.86009136E+03  d E =-.860096E+03  mag=     1.0000
  17 F= -.86074472E+03 E0= -.86074022E+03  d E =-.860745E+03  mag=     1.0000
  18 F= -.86094737E+03 E0= -.86094296E+03  d E =-.860947E+03  mag=     1.0000
  19 F= -.86089631E+03 E0= -.86089173E+03  d E =-.860896E+03  mag=     1.0000
  20 F= -.86002094E+03 E0= -.86001626E+03  d E =-.860021E+03  mag=     1.0000
  21 F= -.86089488E+03 E0= -.86089050E+03  d E =-.860895E+03  mag=     1.0000
   1 F= -.86092069E+03 E0= -.86091656E+03  d E =-.826600E-02  mag=     1.0000
   1 F= -.86099508E+03 E0= -.86099113E+03  d E =-.790149E-02  mag=     1.0000

       N       E                     dE             d eps       ncg     rms          rms(c)
DAV:   1    -0.860995514068E+03   -0.86100E+03   -0.29437E-02  1216   0.626E-01    0.111E+00
DAV:   2    -0.860994222241E+03    0.12918E-02   -0.42485E-03   672   0.220E-01    0.297E-01
DAV:   3    -0.860995079073E+03   -0.85683E-03   -0.95768E-04   624   0.200E-01
   1 F= -.86099508E+03 E0= -.86099113E+03  d E =-.790149E-02  mag=     1.0000

  free  energy   TOTEN  =      -860.99507907 eV
  energy  without entropy=     -860.98717758  energy(sigma->0) =     -860.99112833
```

It started from PET-MAD's structure, slightly shaken. In 24 steps F fell by 2.23 eV, E0 ended at −860.9911 eV, and the largest force ended at 0.456 eV/Å. The cell's moment is 1.00 μB, against 0.00 without the defect. The relaxation took 196 min of wall time on 16 CPU cores.

Its atoms are Be 1 to 4, F 5 to 52, Cr 53 to 61 and Pt 62 to 69. These are the relaxed atoms nearest to the defect, and any others that moved far, with the moments that VASP found in their spheres.

| Atom | From the defect (Å) | Offset x, y, z (Å) | Moved (Å) | Moment (μB) |
|---|---|---|---|---|
| Cr61 (the defect's) | 0.00 | 0.00 0.00 0.00 |  | 2.71 |
| F41 | 1.83 | 1.60 −0.69 −0.57 | 0.58 | −0.12 |
| F13 | 1.91 | −0.73 0.43 −1.71 | 0.13 | 0.03 |
| F18 | 1.92 | −0.64 −1.81 −0.05 | 0.40 | −0.03 |
| F16 | 1.98 | 0.05 −0.26 1.96 | 0.16 | 0.01 |
| Pt69 | 2.56 | −2.14 1.38 −0.19 | 0.10 | 0.09 |
| Pt65 | 2.58 | 2.18 1.36 −0.20 | 0.18 | −0.72 |
| Pt66 | 2.78 | 0.75 −2.32 1.34 | 0.63 | 0.13 |
| Pt68 | 2.82 | −1.01 1.39 2.23 | 0.21 | 0.00 |
| F26 | 3.10 | 1.30 1.99 −1.98 | 0.05 | −0.01 |
| F17 | 3.10 | −3.07 −0.32 −0.28 | 0.11 | 0.00 |
| F42 | 3.13 | −0.89 2.99 −0.28 | 0.11 | 0.00 |
| Pt62 | 3.15 | 0.60 2.91 1.02 | 0.14 | −0.01 |
| Cr58 | 3.54 | 0.24 1.17 −3.33 | 0.20 | −2.69 |
| F39 | 3.90 | 2.31 −1.88 2.52 | 0.40 | 0.01 |
| F48 | 6.29 | 1.50 −0.53 −6.08 | 0.32 | −0.04 |
| Pt67 | 8.17 | 0.01 3.77 −7.25 | 0.14 | −0.46 |

These pairs are much closer than any of their kind in the perfect crystal: Pt–Cr at 2.56 Å, Pt–Cr at 2.58 Å, Pt–Cr at 2.78 Å and Pt–Cr at 2.82 Å.

VASP's levels round the last filled one were these, in eV.

```
 spin component 1
 k-point     1 :       0.2300   -0.2300    0.4580
  band No.  band energies     occupation
    269       1.5573      1.00000
    270       1.5891      1.00000
    271       1.6333      1.00000
    272       1.7145      1.00000
    273       1.7812      1.00000
    274       2.0653      0.80071
    275       2.0892      0.19929
    276       2.2833      0.00000
    277       2.4879      0.00000
    278       2.6117      0.00000
    279       2.9084      0.00000
    280       3.1394      0.00000
 spin component 2
 k-point     1 :       0.2300   -0.2300    0.4580
  band No.  band energies     occupation
    268       1.4398      1.00000
    269       1.4729      1.00000
    270       1.4838      1.00000
    271       1.5319      1.00000
    272       1.5692      1.00000
    273       1.6041      1.00000
    274       2.3621      0.00000
    275       2.5197      0.00000
    276       2.9256      0.00000
    277       3.1352      0.00000
    278       3.3419      0.00000
    279       3.8086      0.00000
```

The mean potential at the atoms differs from the perfect cell's so that −0.267 eV is added to each, and the perfect cell's highest filled level, 2.492 eV, is taken away. The shares are from VASP's projections on the atoms.

| Spin | Band | Level (eV) | Filling | Atoms spanned | Largest shares |
|---|---|---|---|---|---|
| up | 274 | −0.69 | 0.80 | 3.1 | Pt67 42%, Pt63 37%, F45 4% |
| up | 275 | −0.67 | 0.20 | 4.3 | Pt66 39%, Pt69 26%, F39 6% |
| down | 273 | −1.15 | 1.00 | 2.3 | Pt63 64%, F51 9%, F20 5% |
| down | 274 | −0.40 | 0.00 | 4.2 | Pt66 37%, Pt69 30%, Pt68 8% |

The defect, or an ion beside it, has taken one or more electrons from the host, each of which leaves a hole. The orbital that holds the hole, or part of it, spans 3.1 atoms and lies near the valence band's edge, so the hole has gone to the band. From this start the defect doesn't localise that carrier, so this isn't counted as a charge state of its own. The carrier is taken as free, which leaves out any weaker binding.

##### Charge +2

VASP printed this energy after each step of the relaxation, in eV, and then these last iterations.

```
   1 F= -.85695801E+03 E0= -.85695751E+03  d E =-.985039E-03  mag=     0.0055
   1 F= -.85781058E+03 E0= -.85780943E+03  d E =-.857811E+03  mag=    -0.0000
   2 F= -.85677334E+03 E0= -.85677212E+03  d E =-.856773E+03  mag=     0.0032
   3 F= -.85849506E+03 E0= -.85849440E+03  d E =-.858495E+03  mag=     0.0187
   4 F= -.85836508E+03 E0= -.85836508E+03  d E =-.858365E+03  mag=     0.0000
   5 F= -.85891546E+03 E0= -.85891546E+03  d E =-.858915E+03  mag=     0.0000
   6 F= -.85898154E+03 E0= -.85898154E+03  d E =-.858982E+03  mag=    -0.0000
   7 F= -.85913011E+03 E0= -.85913011E+03  d E =-.859130E+03  mag=     0.0000
   8 F= -.85911694E+03 E0= -.85911694E+03  d E =-.859117E+03  mag=     0.0000
   9 F= -.85919000E+03 E0= -.85919000E+03  d E =-.859190E+03  mag=     0.0000
  10 F= -.85912450E+03 E0= -.85912450E+03  d E =-.859125E+03  mag=    -0.0000
  11 F= -.85921422E+03 E0= -.85921422E+03  d E =-.859214E+03  mag=    -0.0000
  12 F= -.85915903E+03 E0= -.85915903E+03  d E =-.859159E+03  mag=    -0.0000
  13 F= -.85922493E+03 E0= -.85922493E+03  d E =-.859225E+03  mag=    -0.0000
  14 F= -.85919245E+03 E0= -.85919245E+03  d E =-.859192E+03  mag=    -0.0000
  15 F= -.85923218E+03 E0= -.85923218E+03  d E =-.859232E+03  mag=    -0.0000
  16 F= -.85923136E+03 E0= -.85923136E+03  d E =-.859231E+03  mag=    -0.0000
  17 F= -.85923751E+03 E0= -.85923751E+03  d E =-.859238E+03  mag=    -0.0000
  18 F= -.85923677E+03 E0= -.85923677E+03  d E =-.859237E+03  mag=    -0.0000
  19 F= -.85923942E+03 E0= -.85923942E+03  d E =-.859239E+03  mag=    -0.0000
  20 F= -.85923564E+03 E0= -.85923564E+03  d E =-.859236E+03  mag=    -0.0000
  21 F= -.85923866E+03 E0= -.85923866E+03  d E =-.859239E+03  mag=    -0.0000
  22 F= -.85923934E+03 E0= -.85923934E+03  d E =-.859239E+03  mag=    -0.0000
  23 F= -.85923988E+03 E0= -.85923988E+03  d E =-.859240E+03  mag=    -0.0000
  24 F= -.85924193E+03 E0= -.85924193E+03  d E =-.859242E+03  mag=    -0.0000
   1 F= -.85924319E+03 E0= -.85924319E+03  d E =-.459863E-19  mag=    -0.0000

       N       E                     dE             d eps       ncg     rms          rms(c)
DAV:   1    -0.859243198276E+03   -0.85924E+03   -0.45224E-04   624   0.673E-02    0.119E-01
DAV:   2    -0.859243164286E+03    0.33989E-04   -0.19307E-04   624   0.578E-02    0.556E-02
DAV:   3    -0.859243188015E+03   -0.23729E-04   -0.58798E-05   624   0.379E-02
   1 F= -.85924319E+03 E0= -.85924319E+03  d E =-.459863E-19  mag=    -0.0000

  free  energy   TOTEN  =      -859.24318801 eV
  energy  without entropy=     -859.24318801  energy(sigma->0) =     -859.24318801
```

It started from PET-MAD's structure, with the bonds round one or two ions bent to hold the extra charge, slightly shaken. In 26 steps F fell by 2.29 eV, E0 ended at −859.2432 eV, and the largest force ended at 0.433 eV/Å. The cell's moment is 0.00 μB, against 0.00 without the defect. The relaxation took 113 min of wall time on 16 CPU cores.

Its atoms are Be 1 to 4, F 5 to 52, Cr 53 to 61 and Pt 62 to 69. These are the relaxed atoms nearest to the defect, and any others that moved far, with the moments that VASP found in their spheres.

| Atom | From the defect (Å) | Offset x, y, z (Å) | Moved (Å) | Moment (μB) |
|---|---|---|---|---|
| Cr61 (the defect's) | 0.00 | 0.00 0.00 0.00 |  | 2.69 |
| F41 | 1.86 | 1.66 −0.76 −0.37 | 0.58 | −0.11 |
| F13 | 1.89 | −0.63 0.20 −1.77 | 0.42 | −0.01 |
| F18 | 1.94 | −0.72 −1.80 −0.11 | 0.18 | −0.04 |
| F16 | 1.97 | 0.14 −0.11 1.96 | 0.40 | −0.01 |
| Pt69 | 2.48 | −2.07 1.35 −0.07 | 0.06 | −0.31 |
| Pt65 | 2.57 | 2.20 1.33 −0.07 | 0.15 | −0.73 |
| Pt66 | 2.74 | 0.62 −2.31 1.33 | 0.43 | −0.46 |
| Pt68 | 2.91 | −1.05 1.42 2.32 | 0.12 | −0.01 |
| F26 | 3.01 | 1.35 1.90 −1.90 | 0.14 | −0.01 |
| F17 | 3.03 | −3.01 −0.36 −0.14 | 0.11 | −0.01 |
| F42 | 3.05 | −0.81 2.93 −0.26 | 0.10 | −0.01 |
| Pt62 | 3.18 | 0.61 2.91 1.11 | 0.10 | −0.02 |
| Cr58 | 3.41 | 0.31 1.04 −3.23 | 0.30 | −2.69 |
| F39 | 3.93 | 2.11 −1.99 2.65 | 0.35 | −0.03 |
| Pt67 | 7.95 | 0.00 3.72 −7.03 | 0.09 | −0.41 |

These pairs are much closer than any of their kind in the perfect crystal: Pt–Cr at 2.48 Å, Pt–Cr at 2.57 Å and Pt–Cr at 2.74 Å.

VASP's levels round the last filled one were these, in eV.

```
 spin component 1
 k-point     1 :       0.2300   -0.2300    0.4580
  band No.  band energies     occupation
    269       1.5433      1.00000
    270       1.5788      1.00000
    271       1.6044      1.00000
    272       1.6544      1.00000
    273       1.6881      1.00000
    274       1.9127      1.00000
    275       2.1750      0.00000
    276       2.7472      0.00000
    277       2.7939      0.00000
    278       3.1170      0.00000
    279       3.2513      0.00000
    280       3.5990      0.00000
 spin component 2
 k-point     1 :       0.2300   -0.2300    0.4580
  band No.  band energies     occupation
    269       1.4442      1.00000
    270       1.5223      1.00000
    271       1.5437      1.00000
    272       1.5597      1.00000
    273       1.5758      1.00000
    274       1.8229      1.00000
    275       2.9332      0.00000
    276       3.1697      0.00000
    277       3.4794      0.00000
    278       3.7055      0.00000
    279       4.1488      0.00000
    280       4.6238      0.00000
```

The mean potential at the atoms differs from the perfect cell's so that −0.307 eV is added to each, and the perfect cell's highest filled level, 2.492 eV, is taken away. The shares are from VASP's projections on the atoms.

| Spin | Band | Level (eV) | Filling | Atoms spanned | Largest shares |
|---|---|---|---|---|---|
| up | 274 | −0.89 | 1.00 | 2.7 | Pt63 44%, Pt67 42%, F45 3% |
| up | 275 | −0.62 | 0.00 | 2.8 | Pt67 42%, Pt63 42%, F24 4% |
| down | 274 | −0.98 | 1.00 | 4.5 | Pt66 36%, Pt69 27%, Pt64 11% |
| down | 275 | 0.13 | 0.00 | 5.2 | Pt66 30%, Pt64 29%, Pt65 9% |

The defect, or an ion beside it, has taken one or more electrons from the host, each of which leaves a hole. The orbital that holds the hole, or part of it, spans 2.8 atoms and lies near the valence band's edge, so the hole has gone to the band. From this start the defect doesn't localise that carrier, so this isn't counted as a charge state of its own. The carrier is taken as free, which leaves out any weaker binding.

#### The Cr-on-Be antisite, on site Be1

##### Charge +1

VASP printed this energy after each step of the relaxation, in eV, and then these last iterations.

```
   1 F= -.84143561E+03 E0= -.84143561E+03  d E =-.354902E-95  mag=     2.9991
   1 F= -.84698125E+03 E0= -.84698125E+03  d E =-.846981E+03  mag=     1.0038
   2 F= -.84701451E+03 E0= -.84701451E+03  d E =-.847015E+03  mag=     1.0011
   3 F= -.84745448E+03 E0= -.84745448E+03  d E =-.847454E+03  mag=     1.0025
   4 F= -.84741521E+03 E0= -.84741521E+03  d E =-.847415E+03  mag=     1.0020
   5 F= -.84764830E+03 E0= -.84764830E+03  d E =-.847648E+03  mag=     1.0000
   6 F= -.84771015E+03 E0= -.84771015E+03  d E =-.847710E+03  mag=     1.0001
   7 F= -.84777081E+03 E0= -.84777081E+03  d E =-.847771E+03  mag=     1.0000
   8 F= -.84780178E+03 E0= -.84780178E+03  d E =-.847802E+03  mag=     1.0001
   9 F= -.84787162E+03 E0= -.84787162E+03  d E =-.847872E+03  mag=     1.0001
  10 F= -.84792291E+03 E0= -.84792291E+03  d E =-.847923E+03  mag=     0.9997
  11 F= -.84794207E+03 E0= -.84794207E+03  d E =-.847942E+03  mag=     1.0000
  12 F= -.84797359E+03 E0= -.84797359E+03  d E =-.847974E+03  mag=     1.0000
  13 F= -.84797237E+03 E0= -.84797237E+03  d E =-.847972E+03  mag=     1.0000
  14 F= -.84799400E+03 E0= -.84799400E+03  d E =-.847994E+03  mag=     1.0000
  15 F= -.84798939E+03 E0= -.84798939E+03  d E =-.847989E+03  mag=     1.0000
  16 F= -.84799911E+03 E0= -.84799911E+03  d E =-.847999E+03  mag=     1.0000
  17 F= -.84800114E+03 E0= -.84800114E+03  d E =-.848001E+03  mag=     1.0000
  18 F= -.84800570E+03 E0= -.84800570E+03  d E =-.848006E+03  mag=     0.9998
  19 F= -.84800198E+03 E0= -.84800198E+03  d E =-.848002E+03  mag=     0.9999
  20 F= -.84801221E+03 E0= -.84801221E+03  d E =-.848012E+03  mag=     0.9999
  21 F= -.84801431E+03 E0= -.84801431E+03  d E =-.848014E+03  mag=     1.0000
  22 F= -.84787249E+03 E0= -.84787249E+03  d E =-.847872E+03  mag=     1.0000
  23 F= -.84800981E+03 E0= -.84800981E+03  d E =-.848010E+03  mag=     1.0000
  24 F= -.84803682E+03 E0= -.84803682E+03  d E =-.848037E+03  mag=     1.0000
  25 F= -.84805727E+03 E0= -.84805727E+03  d E =-.848057E+03  mag=     1.0000
  26 F= -.84806582E+03 E0= -.84806582E+03  d E =-.848066E+03  mag=     1.0000
  27 F= -.84808064E+03 E0= -.84808064E+03  d E =-.848081E+03  mag=     1.0000
  28 F= -.84807987E+03 E0= -.84807987E+03  d E =-.848080E+03  mag=     1.0000
  29 F= -.84809168E+03 E0= -.84809168E+03  d E =-.848092E+03  mag=     1.0000
  30 F= -.84809437E+03 E0= -.84809437E+03  d E =-.848094E+03  mag=     1.0000
  31 F= -.84810010E+03 E0= -.84810010E+03  d E =-.848100E+03  mag=     1.0000
   1 F= -.84810310E+03 E0= -.84810310E+03  d E =-.378679E-19  mag=     1.0000

       N       E                     dE             d eps       ncg     rms          rms(c)
...
DAV:   4    -0.848098269422E+03    0.68395E-01   -0.20849E-01  1848   0.314E+00    0.494E-01
DAV:   5    -0.848103911173E+03   -0.56418E-02   -0.65816E-02  1480   0.851E-01    0.404E-01
DAV:   6    -0.848103739100E+03    0.17207E-03   -0.12459E-02  2256   0.399E-01    0.270E-01
DAV:   7    -0.848103399160E+03    0.33994E-03   -0.16230E-03  1480   0.216E-01    0.179E-01
DAV:   8    -0.848103069470E+03    0.32969E-03   -0.16754E-03  1520   0.231E-01    0.107E-01
DAV:   9    -0.848103099603E+03   -0.30133E-04   -0.13169E-03  1392   0.168E-01
   1 F= -.84810310E+03 E0= -.84810310E+03  d E =-.378679E-19  mag=     1.0000

  free  energy   TOTEN  =      -848.10309960 eV
  energy  without entropy=     -848.10309960  energy(sigma->0) =     -848.10309960
```

At this charge every ion could keep its nominal one. It started from the perfect crystal's positions, slightly shaken. In 33 steps F fell by 6.67 eV, E0 ended at −848.1031 eV, and the largest force ended at 0.067 eV/Å. The cell's moment is 1.00 μB, against 0.00 without the defect. The relaxation and the second sampling of k took 58 min of wall time on 16 CPU cores.

Its atoms are Be 1 to 3, F 4 to 51, Cr 52 to 60 and Pt 61 to 68. These are the relaxed atoms nearest to the defect, and any others that moved far, with the moments that VASP found in their spheres.

| Atom | From the defect (Å) | Offset x, y, z (Å) | Moved (Å) | Moment (μB) |
|---|---|---|---|---|
| Cr56 (the defect's) | 0.00 | 0.00 0.00 0.00 | 0.71 | 0.88 |
| F46 | 1.83 | −0.09 −1.51 −1.02 | 0.41 | 0.00 |
| F45 | 1.84 | 0.31 1.67 0.71 | 0.71 | 0.00 |
| F26 | 1.87 | 0.23 −0.76 1.69 | 0.39 | 0.04 |
| F51 | 1.87 | −1.84 0.06 0.29 | 0.27 | −0.01 |
| F6 | 2.17 | −0.11 1.02 −1.92 | 0.44 | 0.00 |
| F27 | 2.27 | 2.23 0.20 0.37 | 0.38 | 0.00 |
| Be3 | 2.61 | 1.85 1.79 0.46 | 0.47 | 0.00 |
| Be2 | 3.11 | −2.77 1.34 0.46 | 0.07 | 0.00 |
| F42 | 3.16 | 2.07 2.18 −0.98 | 0.20 | −0.01 |
| F7 | 3.19 | 2.12 −0.52 −2.33 | 0.12 | 0.01 |
| F18 | 3.29 | −2.35 2.16 −0.78 | 0.14 | −0.02 |
| F31 | 3.35 | −2.28 −0.51 −2.40 | 0.14 | 0.00 |
| F44 | 3.43 | −2.12 −2.19 1.57 | 0.54 | 0.00 |
| Pt66 | 3.64 | −0.81 −1.89 3.00 | 0.34 | 0.01 |
| F50 | 4.32 | −0.30 3.94 1.73 | 0.36 | 0.00 |

These pairs are much closer than any of their kind in the perfect crystal: Cr–Be at 2.61 Å.

VASP's levels round the last filled one were these, in eV.

```
 spin component 1
 k-point     1 :       0.2300   -0.2300    0.4580
  band No.  band energies     occupation
    269       2.3495      1.00000
    270       2.4407      1.00000
    271       2.5019      1.00000
    272       2.5716      1.00000
    273       2.6499      1.00000
    274       2.7501      1.00000
    275       3.3555      0.00000
    276       3.3946      0.00000
    277       3.6531      0.00000
    278       3.9433      0.00000
    279       4.1453      0.00000
    280       4.2482      0.00000
 spin component 2
 k-point     1 :       0.2300   -0.2300    0.4580
  band No.  band energies     occupation
    268       2.3345      1.00000
    269       2.4089      1.00000
    270       2.5014      1.00000
    271       2.5737      1.00000
    272       2.6269      1.00000
    273       2.7521      1.00000
    274       3.3665      0.00000
    275       3.3967      0.00000
    276       3.6533      0.00000
    277       3.9432      0.00000
    278       4.1454      0.00000
    279       4.2606      0.00000
```

The mean potential at the atoms differs from the perfect cell's so that −0.162 eV is added to each, and the perfect cell's highest filled level, 2.492 eV, is taken away. The shares are from VASP's projections on the atoms.

| Spin | Band | Level (eV) | Filling | Atoms spanned | Largest shares |
|---|---|---|---|---|---|
| up | 274 | 0.10 | 1.00 | 1.3 | Pt62 88%, Pt66 6% |
| up | 275 | 0.70 | 0.00 | 8.4 | Pt67 17%, Pt61 17%, Pt64 13% |
| down | 273 | 0.10 | 1.00 | 1.3 | Pt62 87%, Pt66 7% |
| down | 274 | 0.71 | 0.00 | 8.5 | Pt64 16%, Pt61 16%, Pt63 14% |

VASP's potentials at the atoms were these, in eV.

```
       1 -36.8913       2 -36.7398       3 -37.1188       4 -80.4574       5 -80.5390
       6 -82.1686       7 -81.6685       8 -80.4433       9 -80.5583      10 -81.2534
      11 -81.2775      12 -80.3878      13 -80.9995      14 -82.3707      15 -81.4929
      16 -81.4105      17 -82.3319      18 -81.6377      19 -80.9725      20 -81.3279
      21 -81.6336      22 -81.5975      23 -81.0629      24 -80.8517      25 -80.6442
      26 -81.7728      27 -82.4296      28 -80.4208      29 -80.4290      30 -81.1687
      31 -81.3190      32 -80.3947      33 -80.5520      34 -81.4758      35 -81.3856
      36 -80.3776      37 -80.8975      38 -82.3913      39 -81.4777      40 -81.3730
      41 -82.3319      42 -81.8169      43 -80.9338      44 -81.8806      45 -82.0796
      46 -82.2060      47 -80.8160      48 -80.7010      49 -80.6129      50 -81.3364
      51 -81.9577      52-159.2690      53-158.6897      54-158.7444      55-160.0055
      56-160.2869      57-159.5159      58-158.6622      59-158.7989      60-159.6439
      61 -77.3922      62 -75.1949      63 -77.2565      64 -77.3562      65 -77.3562
      66 -75.4139      67 -77.2469      68 -77.3147
```

The point-charge model gives +0.119 eV for the images. Beyond 3.28 Å the 57 far atoms' potentials differ from the model's by −0.184 V, with a scatter of 0.134 V. So E_corr = 0.119 − (+1)(−0.184) = +0.303 eV.

E_defect − E_perfect = −848.1031 − (−840.0592) = −8.044 eV.

With the second sampling of k the same atoms gave this.

```
   1 F= -.84802971E+03 E0= -.84802971E+03  d E =-.794821E-19  mag=     1.0000
```

There the difference is −848.0297 − (−839.9954) = −8.034 eV. The error bar is √(0.010² + 0.134² + 0.001²), which is rounded to 0.14 eV.

Against the pure elements, with E_F = 0, E_f = −8.044 + (0.303) + (−4.337) − (−11.787) + (+1)(2.502) = 2.21 ± 0.14 eV. It becomes 2.21 + (−6.98) − (−9.10) = 4.33 eV when fixed by the rival phases.

#### The Cr-on-Pt antisite, on site Pt3

##### Charge +1

VASP printed this energy after each step of the relaxation, in eV, and then these last iterations.

```
   1 F= -.80723712E+03 E0= -.80723198E+03  d E =-.102842E-01  mag=    -2.3205
   1 F= -.80782913E+03 E0= -.80782432E+03  d E =-.807829E+03  mag=    -2.4286
   2 F= -.80674484E+03 E0= -.80674009E+03  d E =-.806745E+03  mag=    -2.4421
   3 F= -.80787657E+03 E0= -.80787185E+03  d E =-.807877E+03  mag=    -2.4511
   4 F= -.80715803E+03 E0= -.80715387E+03  d E =-.807158E+03  mag=    -2.5651
   5 F= -.80777276E+03 E0= -.80776830E+03  d E =-.807773E+03  mag=    -2.5075
   6 F= -.80699322E+03 E0= -.80698876E+03  d E =-.806993E+03  mag=    -2.5085
   7 F= -.80769814E+03 E0= -.80769384E+03  d E =-.807698E+03  mag=    -2.5391
   8 F= -.80786436E+03 E0= -.80786000E+03  d E =-.807864E+03  mag=    -2.5261
   9 F= -.80783158E+03 E0= -.80782676E+03  d E =-.807832E+03  mag=    -2.4249
  10 F= -.80748549E+03 E0= -.80748071E+03  d E =-.807485E+03  mag=    -2.4347
  11 F= -.80786329E+03 E0= -.80785857E+03  d E =-.807863E+03  mag=    -2.4498
  12 F= -.80731791E+03 E0= -.80731295E+03  d E =-.807318E+03  mag=    -2.3863
   1 F= -.80792023E+03 E0= -.80791459E+03  d E =-.112734E-01  mag=    -2.4387
   1 F= -.80773904E+03 E0= -.80773663E+03  d E =-.480986E-02  mag=    -2.5165
   1 F= -.80795054E+03 E0= -.80794606E+03  d E =-.895881E-02  mag=    -2.5099
   1 F= -.80792227E+03 E0= -.80792034E+03  d E =-.387140E-02  mag=    -2.5897
   1 F= -.80799519E+03 E0= -.80799062E+03  d E =-.912657E-02  mag=    -2.5483
   1 F= -.80799748E+03 E0= -.80799411E+03  d E =-.673281E-02  mag=    -2.6134
   1 F= -.80767462E+03 E0= -.80767145E+03  d E =-.632526E-02  mag=    -2.7244
   1 F= -.80795786E+03 E0= -.80795308E+03  d E =-.956739E-02  mag=    -2.6375
   1 F= -.80801017E+03 E0= -.80800626E+03  d E =-.782279E-02  mag=    -2.6275
   1 F= -.80800525E+03 E0= -.80800067E+03  d E =-.916373E-02  mag=    -2.6424
   1 F= -.80802386E+03 E0= -.80802205E+03  d E =-.361470E-02  mag=    -2.6530
   1 F= -.80802380E+03 E0= -.80802044E+03  d E =-.672449E-02  mag=    -2.6473
   1 F= -.80806105E+03 E0= -.80805688E+03  d E =-.808061E+03  mag=    -2.5881
   2 F= -.80807978E+03 E0= -.80807529E+03  d E =-.808080E+03  mag=    -2.5517
   3 F= -.80810493E+03 E0= -.80810308E+03  d E =-.808105E+03  mag=    -2.5569
   4 F= -.80810631E+03 E0= -.80810198E+03  d E =-.808106E+03  mag=    -2.5887
   5 F= -.80812026E+03 E0= -.80811578E+03  d E =-.808120E+03  mag=    -2.5744
   6 F= -.80811903E+03 E0= -.80811573E+03  d E =-.808119E+03  mag=    -2.5483
   7 F= -.80812777E+03 E0= -.80812385E+03  d E =-.808128E+03  mag=    -2.5619
   8 F= -.80812782E+03 E0= -.80812331E+03  d E =-.808128E+03  mag=    -2.5672
   9 F= -.80812862E+03 E0= -.80812420E+03  d E =-.808129E+03  mag=    -2.5625
  10 F= -.80812845E+03 E0= -.80812408E+03  d E =-.808128E+03  mag=    -2.5567
  11 F= -.80812922E+03 E0= -.80812481E+03  d E =-.808129E+03  mag=    -2.5590
   1 F= -.80812915E+03 E0= -.80812494E+03  d E =-.841218E-02  mag=    -2.5583

       N       E                     dE             d eps       ncg     rms          rms(c)
...
DAV:  17    -0.808129712152E+03   -0.18155E-02   -0.47129E-04   856   0.822E-02    0.747E-01
DAV:  18    -0.808128499486E+03    0.12127E-02   -0.26606E-04   736   0.726E-02    0.533E-02
DAV:  19    -0.808129398132E+03   -0.89865E-03   -0.20593E-04   688   0.687E-02    0.459E-01
DAV:  20    -0.808129027130E+03    0.37100E-03   -0.88976E-05   656   0.582E-02    0.279E-02
DAV:  21    -0.808129254508E+03   -0.22738E-03   -0.11583E-04   632   0.520E-02    0.256E-01
DAV:  22    -0.808129150957E+03    0.10355E-03   -0.53832E-05   624   0.513E-02
   1 F= -.80812915E+03 E0= -.80812494E+03  d E =-.841218E-02  mag=    -2.5583

  free  energy   TOTEN  =      -808.12915096 eV
  energy  without entropy=     -808.12073877  energy(sigma->0) =     -808.12494486
```

It started from the perfect crystal's positions, slightly shaken. In 37 steps F fell by 0.89 eV, E0 ended at −808.1249 eV, and the largest force ended at 0.041 eV/Å. The cell's moment is −2.56 μB, against 0.00 without the defect. The last 13 of those steps, a run of their own, took 106 min of wall time on 16 CPU cores.

Its atoms are Be 1 to 4, F 5 to 52, Cr 53 to 61 and Pt 62 to 68. These are the relaxed atoms nearest to the defect, and any others that moved far, with the moments that VASP found in their spheres.

| Atom | From the defect (Å) | Offset x, y, z (Å) | Moved (Å) | Moment (μB) |
|---|---|---|---|---|
| Cr61 (the defect's) | 0.00 | 0.00 0.00 0.00 | 0.26 | −2.65 |
| F16 | 1.84 | 0.85 −1.61 −0.31 | 0.31 | −0.02 |
| F38 | 1.88 | 1.10 0.68 1.36 | 0.15 | 0.00 |
| F25 | 1.89 | −1.15 −0.78 1.28 | 0.13 | 0.00 |
| F39 | 1.96 | −1.16 1.58 −0.01 | 0.14 | −0.01 |
| Pt68 | 2.70 | −0.86 0.13 −2.56 | 0.14 | 0.51 |
| Pt62 | 2.75 | 1.88 1.49 −1.33 | 0.11 | 0.27 |
| F42 | 3.15 | 0.39 1.71 −2.62 | 0.13 | 0.02 |
| F35 | 3.31 | −1.07 1.45 2.78 | 0.07 | 0.00 |
| Pt66 | 3.32 | −2.63 1.52 −1.34 | 0.07 | 0.01 |
| F40 | 3.37 | 1.17 3.16 −0.18 | 0.11 | 0.01 |
| F12 | 3.38 | 1.14 −1.64 2.73 | 0.07 | 0.00 |
| F15 | 3.43 | −1.09 −3.25 −0.02 | 0.15 | 0.01 |
| F17 | 3.51 | −1.89 −1.49 −2.56 | 0.12 | 0.04 |

These pairs are much closer than any of their kind in the perfect crystal: Cr–Pt at 2.70 Å and Pt–Cr at 2.75 Å.

VASP's levels round the last filled one were these, in eV.

```
 spin component 1
 k-point     1 :       0.2300   -0.2300    0.4580
  band No.  band energies     occupation
    263       1.2785      1.00000
    264       1.2868      1.00000
    265       1.3765      1.00000
    266       1.4317      1.00000
    267       1.4586      1.00000
    268       1.5564      1.00000
    269       1.6895      0.22172
    270       3.1672      0.00000
    271       3.3849      0.00000
    272       3.6883      0.00000
    273       3.9318      0.00000
    274       4.2573      0.00000
 spin component 2
 k-point     1 :       0.2300   -0.2300    0.4580
  band No.  band energies     occupation
    266       1.1903      1.00000
    267       1.2412      1.00000
    268       1.3209      1.00000
    269       1.4549      1.00000
    270       1.5166      1.00000
    271       1.6679      0.77828
    272       2.2826      0.00000
    273       3.2014      0.00000
    274       3.4277      0.00000
    275       3.6784      0.00000
    276       3.9694      0.00000
    277       4.0618      0.00000
```

The mean potential at the atoms differs from the perfect cell's so that +0.028 eV is added to each, and the perfect cell's highest filled level, 2.492 eV, is taken away. The shares are from VASP's projections on the atoms.

| Spin | Band | Level (eV) | Filling | Atoms spanned | Largest shares |
|---|---|---|---|---|---|
| up | 268 | −0.91 | 1.00 | 6.4 | Pt62 27%, Pt64 18%, Pt65 17% |
| up | 269 | −0.77 | 0.22 | 2.9 | Pt63 41%, Pt67 41%, F24 4% |
| down | 271 | −0.80 | 0.78 | 6.6 | Pt62 27%, Pt65 17%, Pt68 15% |
| down | 272 | −0.18 | 0.00 | 4 | Pt68 45%, Cr61 15%, Pt62 14% |

The defect, or an ion beside it, has taken one or more electrons from the host, each of which leaves a hole. The orbital that holds the hole, or part of it, spans 6.6 atoms and lies near the valence band's edge, so the hole has gone to the band. From this start the defect doesn't localise that carrier, so this isn't counted as a charge state of its own. The carrier is taken as free, which leaves out any weaker binding.

#### The Pt vacancy, on site Pt2

##### Charge 0

VASP printed this energy after each step of the relaxation, in eV, and then these last iterations.

```
   1 F= -.78379916E+03 E0= -.78379628E+03  d E =-.575543E-02  mag=     0.1895
   1 F= -.78334499E+03 E0= -.78333992E+03  d E =-.783345E+03  mag=     0.2238
   2 F= -.78461432E+03 E0= -.78461026E+03  d E =-.784614E+03  mag=     0.1296
   3 F= -.78450711E+03 E0= -.78450668E+03  d E =-.784507E+03  mag=     0.0233
   4 F= -.78497766E+03 E0= -.78497615E+03  d E =-.784978E+03  mag=     0.0933
   5 F= -.78470749E+03 E0= -.78470749E+03  d E =-.784707E+03  mag=    -0.0000
   6 F= -.78511245E+03 E0= -.78511237E+03  d E =-.785112E+03  mag=     0.0039
   7 F= -.78517694E+03 E0= -.78517694E+03  d E =-.785177E+03  mag=     0.0000
   8 F= -.78522691E+03 E0= -.78522691E+03  d E =-.785227E+03  mag=     0.0000
   9 F= -.78525544E+03 E0= -.78525543E+03  d E =-.785255E+03  mag=     0.0004
  10 F= -.78529707E+03 E0= -.78529707E+03  d E =-.785297E+03  mag=     0.0001
  11 F= -.78535412E+03 E0= -.78535412E+03  d E =-.785354E+03  mag=    -0.0000
  12 F= -.78542592E+03 E0= -.78542592E+03  d E =-.785426E+03  mag=    -0.0000
  13 F= -.78550275E+03 E0= -.78550275E+03  d E =-.785503E+03  mag=    -0.0000
  14 F= -.78518298E+03 E0= -.78518280E+03  d E =-.785183E+03  mag=    -0.0000
  15 F= -.78548243E+03 E0= -.78548243E+03  d E =-.785482E+03  mag=    -0.0000
  16 F= -.78555713E+03 E0= -.78555713E+03  d E =-.785557E+03  mag=    -0.0000
  17 F= -.78555609E+03 E0= -.78555609E+03  d E =-.785556E+03  mag=    -0.0000
  18 F= -.78558407E+03 E0= -.78558406E+03  d E =-.785584E+03  mag=    -0.0000
  19 F= -.78555829E+03 E0= -.78555828E+03  d E =-.785558E+03  mag=    -0.0000
  20 F= -.78562533E+03 E0= -.78562532E+03  d E =-.785625E+03  mag=    -0.0000
  21 F= -.78562703E+03 E0= -.78562701E+03  d E =-.785627E+03  mag=    -0.0000
  22 F= -.78564765E+03 E0= -.78564764E+03  d E =-.785648E+03  mag=    -0.0000
  23 F= -.78565325E+03 E0= -.78565324E+03  d E =-.785653E+03  mag=    -0.0000
  24 F= -.78553139E+03 E0= -.78553134E+03  d E =-.785531E+03  mag=    -0.0000
  25 F= -.78565899E+03 E0= -.78565897E+03  d E =-.785659E+03  mag=    -0.0000
  26 F= -.78563022E+03 E0= -.78563016E+03  d E =-.785630E+03  mag=    -0.0000
  27 F= -.78565948E+03 E0= -.78565940E+03  d E =-.785659E+03  mag=    -0.0000
  28 F= -.78565818E+03 E0= -.78565815E+03  d E =-.785658E+03  mag=    -0.0000
  29 F= -.78560828E+03 E0= -.78560827E+03  d E =-.785608E+03  mag=    -0.0000
  30 F= -.78566111E+03 E0= -.78566109E+03  d E =-.785661E+03  mag=    -0.0000
  31 F= -.78566305E+03 E0= -.78566303E+03  d E =-.785663E+03  mag=    -0.0000
  32 F= -.78552512E+03 E0= -.78552511E+03  d E =-.785525E+03  mag=    -0.0000
   1 F= -.78566619E+03 E0= -.78566616E+03  d E =-.500767E-04  mag=    -0.0000
   1 F= -.78565328E+03 E0= -.78565322E+03  d E =-.129206E-03  mag=    -0.0000
   1 F= -.78566554E+03 E0= -.78566548E+03  d E =-.113456E-03  mag=    -0.0000
   1 F= -.78566015E+03 E0= -.78566008E+03  d E =-.132293E-03  mag=    -0.0000
   1 F= -.78567164E+03 E0= -.78567142E+03  d E =-.436204E-03  mag=    -0.0000
   1 F= -.78566903E+03 E0= -.78566894E+03  d E =-.176879E-03  mag=    -0.0000
   1 F= -.78567388E+03 E0= -.78567383E+03  d E =-.103437E-03  mag=    -0.0000
   1 F= -.78567220E+03 E0= -.78567210E+03  d E =-.193291E-03  mag=    -0.0000

       N       E                     dE             d eps       ncg     rms          rms(c)
DAV:   1    -0.785672294974E+03   -0.78567E+03   -0.21754E-03   608   0.172E-01    0.376E-01
DAV:   2    -0.785672211621E+03    0.83353E-04   -0.30939E-04   576   0.964E-02    0.305E-01
DAV:   3    -0.785672199973E+03    0.11648E-04   -0.14129E-04   564   0.679E-02
   1 F= -.78567220E+03 E0= -.78567210E+03  d E =-.193291E-03  mag=    -0.0000

  free  energy   TOTEN  =      -785.67219997 eV
  energy  without entropy=     -785.67200668  energy(sigma->0) =     -785.67210333
```

It started from PET-MAD's structure, with the bonds round one or two ions bent to hold the extra charge, slightly shaken. In 41 steps F fell by 1.87 eV, E0 ended at −785.6721 eV, and the largest force ended at 0.232 eV/Å. The cell's moment is 0.00 μB, against 0.00 without the defect. The relaxation and the second sampling of k took 206 min of wall time on 16 CPU cores.

Its atoms are Be 1 to 4, F 5 to 52, Cr 53 to 60 and Pt 61 to 67. These are the relaxed atoms nearest to the defect, and any others that moved far, with the moments that VASP found in their spheres.

| Atom | From the defect (Å) | Offset x, y, z (Å) | Moved (Å) | Moment (μB) |
|---|---|---|---|---|
| F27 | 1.90 | 0.82 1.19 −1.24 | 0.21 | −0.06 |
| F44 | 1.94 | −0.84 −1.12 1.35 | 0.17 | −0.09 |
| F24 | 2.08 | 1.58 0.42 1.27 | 0.25 | −0.09 |
| F45 | 2.53 | −2.25 −0.61 −0.98 | 0.93 | 0.18 |
| F34 | 3.03 | −0.81 1.20 2.67 | 0.16 | −0.01 |
| Be3 | 3.07 | 0.35 1.79 −2.47 | 0.21 | 0.00 |
| F22 | 3.16 | 1.19 −1.40 −2.57 | 0.20 | 0.00 |
| Cr59 | 3.19 | −1.87 −0.37 2.55 | 0.25 | 2.42 |
| F48 | 3.24 | −2.94 0.55 1.25 | 0.16 | 0.01 |
| Be4 | 3.39 | −2.05 −1.20 −2.42 | 0.39 | 0.00 |
| F52 | 3.49 | −1.19 2.14 −2.49 | 0.19 | 0.00 |
| F9 | 3.51 | 1.45 −1.88 2.58 | 0.20 | −0.01 |
| F21 | 3.55 | 3.26 −0.36 −1.37 | 0.21 | 0.01 |
| F28 | 3.57 | −1.12 −2.45 −2.34 | 0.29 | 0.00 |
| F51 | 3.71 | 0.95 −3.37 −1.23 | 0.34 | 0.02 |
| F46 | 4.36 | 0.97 3.23 −2.76 | 0.31 | 0.00 |

VASP's levels round the last filled one were these, in eV.

```
 spin component 1
 k-point     1 :       0.2300   -0.2300    0.4580
  band No.  band energies     occupation
    258       0.4905      1.00000
    259       0.6202      1.00000
    260       0.6498      1.00000
    261       0.6654      1.00000
    262       0.7946      1.00000
    263       0.8588      0.99783
    264       0.9395      0.00217
    265       2.1457      0.00000
    266       2.1839      0.00000
    267       2.4130      0.00000
    268       2.7018      0.00000
    269       2.9910      0.00000
 spin component 2
 k-point     1 :       0.2300   -0.2300    0.4580
  band No.  band energies     occupation
    258       0.4661      1.00000
    259       0.4788      1.00000
    260       0.6067      1.00000
    261       0.6214      1.00000
    262       0.6241      1.00000
    263       0.7722      1.00000
    264       2.1397      0.00000
    265       2.1811      0.00000
    266       2.1965      0.00000
    267       2.4138      0.00000
    268       2.7028      0.00000
    269       2.9881      0.00000
```

The mean potential at the atoms differs from the perfect cell's so that +0.355 eV is added to each, and the perfect cell's highest filled level, 2.492 eV, is taken away. The shares are from VASP's projections on the atoms.

| Spin | Band | Level (eV) | Filling | Atoms spanned | Largest shares |
|---|---|---|---|---|---|
| up | 263 | −1.28 | 1.00 | 1.5 | F27 80%, Cr59 7%, F44 3% |
| up | 264 | −1.20 | 0.00 | 5 | Cr59 29%, Cr55 28%, F24 13% |
| down | 263 | −1.37 | 1.00 | 1.5 | F27 81%, Pt62 5%, F47 4% |
| down | 264 | 0.00 | 0.00 | 8.6 | Pt67 16%, Pt65 15%, Pt61 14% |

The orbital that holds the hole, or part of it, spans 5 atoms and lies near the valence band's edge, so the hole has gone to the band. From this start the defect doesn't localise that carrier, so this isn't counted as a charge state of its own. The carrier is taken as free, which leaves out any weaker binding.

##### Charge −1

VASP printed this energy after each step of the relaxation, in eV, and then these last iterations.

```
   1 F= -.78287969E+03 E0= -.78287732E+03  d E =-.472312E-02  mag=     0.9490
   1 F= -.78351558E+03 E0= -.78351103E+03  d E =-.783516E+03  mag=     0.4877
   2 F= -.78370069E+03 E0= -.78369659E+03  d E =-.783701E+03  mag=     0.5764
   3 F= -.78099287E+03 E0= -.78098606E+03  d E =-.780993E+03  mag=     0.2257
   4 F= -.78321570E+03 E0= -.78321100E+03  d E =-.783216E+03  mag=     0.4534
   5 F= -.78367087E+03 E0= -.78366690E+03  d E =-.783671E+03  mag=     0.5968
   6 F= -.78359274E+03 E0= -.78358890E+03  d E =-.783593E+03  mag=     0.6197
   7 F= -.78380915E+03 E0= -.78380538E+03  d E =-.783809E+03  mag=     0.6307
   8 F= -.78390650E+03 E0= -.78390246E+03  d E =-.783907E+03  mag=     0.5850
   9 F= -.78367767E+03 E0= -.78367346E+03  d E =-.783678E+03  mag=     0.5557
  10 F= -.78388227E+03 E0= -.78387807E+03  d E =-.783882E+03  mag=     0.5590
  11 F= -.78394927E+03 E0= -.78394489E+03  d E =-.783949E+03  mag=     0.5222
  12 F= -.78396724E+03 E0= -.78396296E+03  d E =-.783967E+03  mag=     0.5427
  13 F= -.78373918E+03 E0= -.78373509E+03  d E =-.783739E+03  mag=     0.5761
  14 F= -.78268646E+03 E0= -.78268279E+03  d E =-.782686E+03  mag=     0.6456
  15 F= -.78084924E+03 E0= -.78084605E+03  d E =-.780849E+03  mag=     0.7136
  16 F= -.78313392E+03 E0= -.78313241E+03  d E =-.783134E+03  mag=     0.8952
  17 F= -.78351309E+03 E0= -.78351309E+03  d E =-.783513E+03  mag=     1.0000
  18 F= -.78366688E+03 E0= -.78366688E+03  d E =-.783667E+03  mag=     1.0000
  19 F= -.78379044E+03 E0= -.78379044E+03  d E =-.783790E+03  mag=     1.0000
   1 F= -.78379622E+03 E0= -.78379622E+03  d E =-.799808E-23  mag=     1.0000
   1 F= -.78401717E+03 E0= -.78401717E+03  d E =-.828615E-06  mag=    -1.0000

       N       E                     dE             d eps       ncg     rms          rms(c)
DAV:   1    -0.784016582533E+03   -0.78402E+03   -0.77078E-02  1480   0.546E-01    0.197E-01
DAV:   2    -0.784017104052E+03   -0.52152E-03   -0.57531E-03   840   0.255E-01    0.203E-01
DAV:   3    -0.784017170262E+03   -0.66210E-04   -0.72681E-04   648   0.139E-01
   1 F= -.78401717E+03 E0= -.78401717E+03  d E =-.828615E-06  mag=    -1.0000

  free  energy   TOTEN  =      -784.01717026 eV
  energy  without entropy=     -784.01716943  energy(sigma->0) =     -784.01716985
```

It started from the perfect crystal's positions, with the bonds round one or two ions bent to hold the extra charge, slightly shaken. In 22 steps F fell by 1.14 eV, E0 ended at −784.0172 eV, and the largest force ended at 0.764 eV/Å. The relaxation hadn't ended, with about 0.07 eV still to gain, so the energy is an upper bound. The cell's moment is −1.00 μB, against 0.00 without the defect. The relaxation and the second sampling of k took 206 min of wall time on 16 CPU cores.

Its atoms are Be 1 to 4, F 5 to 52, Cr 53 to 60 and Pt 61 to 67. These are the relaxed atoms nearest to the defect, and any others that moved far, with the moments that VASP found in their spheres.

| Atom | From the defect (Å) | Offset x, y, z (Å) | Moved (Å) | Moment (μB) |
|---|---|---|---|---|
| F27 | 1.98 | 0.98 1.06 −1.36 | 0.07 | −0.04 |
| F45 | 2.04 | −1.55 −0.42 −1.26 | 0.15 | −0.09 |
| F44 | 2.06 | −1.04 −1.12 1.38 | 0.09 | 0.01 |
| F24 | 2.11 | 1.56 0.50 1.33 | 0.20 | −0.04 |
| Be3 | 3.10 | 0.50 1.80 −2.48 | 0.12 | 0.00 |
| F34 | 3.14 | −0.93 1.25 2.73 | 0.02 | −0.01 |
| Be4 | 3.28 | −1.79 −1.21 −2.46 | 0.17 | 0.00 |
| F22 | 3.29 | 1.26 −1.52 −2.63 | 0.07 | 0.00 |
| Cr59 | 3.34 | −2.03 −0.33 2.63 | 0.07 | 2.64 |
| F48 | 3.41 | −3.10 0.59 1.27 | 0.03 | −0.01 |
| F21 | 3.45 | 3.15 −0.39 −1.33 | 0.11 | −0.02 |
| F9 | 3.49 | 1.31 −1.86 2.64 | 0.07 | 0.00 |
| F52 | 3.50 | −1.04 2.18 −2.54 | 0.06 | 0.00 |
| Cr55 | 3.62 | 2.47 −0.31 2.63 | 0.08 | 2.63 |
| Pt62 | 4.45 | −4.45 0.07 −0.05 | 0.09 | −0.53 |

VASP's levels round the last filled one were these, in eV.

```
 spin component 1
 k-point     1 :       0.2300   -0.2300    0.4580
  band No.  band energies     occupation
    258       1.0425      1.00000
    259       1.0738      1.00000
    260       1.1387      1.00000
    261       1.2086      1.00000
    262       1.3425      1.00000
    263       1.4505      0.99999
    264       1.5739      0.00001
    265       1.9301      0.00000
    266       1.9474      0.00000
    267       2.2424      0.00000
    268       2.4675      0.00000
    269       2.7070      0.00000
 spin component 2
 k-point     1 :       0.2300   -0.2300    0.4580
  band No.  band energies     occupation
    259       0.5582      1.00000
    260       0.6509      1.00000
    261       0.7637      1.00000
    262       0.7875      1.00000
    263       0.9969      1.00000
    264       1.0599      1.00000
    265       1.9305      0.00000
    266       1.9510      0.00000
    267       2.2409      0.00000
    268       2.4670      0.00000
    269       2.7092      0.00000
    270       2.8156      0.00000
```

The mean potential at the atoms differs from the perfect cell's so that +0.308 eV is added to each, and the perfect cell's highest filled level, 2.492 eV, is taken away. The shares are from VASP's projections on the atoms.

| Spin | Band | Level (eV) | Filling | Atoms spanned | Largest shares |
|---|---|---|---|---|---|
| up | 263 | −0.73 | 1.00 | 4.2 | Cr59 35%, F44 30%, Pt62 12% |
| up | 264 | −0.61 | 0.00 | 3 | Pt62 56%, F45 8%, F24 8% |
| down | 264 | −1.12 | 1.00 | 1.5 | F27 81%, F45 9%, F46 5% |
| down | 265 | −0.25 | 0.00 | 8.7 | Pt61 19%, Pt65 17%, Pt66 14% |

The orbital that holds the hole, or part of it, spans 3 atoms and lies near the valence band's edge, so the hole has gone to the band. From this start the defect doesn't localise that carrier, so this isn't counted as a charge state of its own. The carrier is taken as free, which leaves out any weaker binding.

#### The Pt interstitial, from void 6

##### Charge +2

VASP printed this energy after each step of the relaxation, in eV, and then these last iterations.

```
   1 F= -.89017101E+03 E0= -.89016903E+03  d E =-.396266E-02  mag=    -0.0000
   1 F= -.89028824E+03 E0= -.89028824E+03  d E =-.890288E+03  mag=     0.0000
   2 F= -.89101271E+03 E0= -.89101271E+03  d E =-.891013E+03  mag=    -0.0000
   3 F= -.89096313E+03 E0= -.89096309E+03  d E =-.890963E+03  mag=    -0.0000
   4 F= -.89157377E+03 E0= -.89157377E+03  d E =-.891574E+03  mag=    -0.0000
   5 F= -.89157675E+03 E0= -.89157675E+03  d E =-.891577E+03  mag=    -0.0000
   6 F= -.89175551E+03 E0= -.89175551E+03  d E =-.891756E+03  mag=    -0.0000
   7 F= -.89167833E+03 E0= -.89167833E+03  d E =-.891678E+03  mag=    -0.0000
   8 F= -.89181100E+03 E0= -.89181100E+03  d E =-.891811E+03  mag=    -0.0000
   9 F= -.89179036E+03 E0= -.89179036E+03  d E =-.891790E+03  mag=    -0.0000
  10 F= -.89183091E+03 E0= -.89183091E+03  d E =-.891831E+03  mag=    -0.0000
  11 F= -.89182885E+03 E0= -.89182885E+03  d E =-.891829E+03  mag=     0.0000
  12 F= -.89183861E+03 E0= -.89183861E+03  d E =-.891839E+03  mag=     0.0000
  13 F= -.89184282E+03 E0= -.89184282E+03  d E =-.891843E+03  mag=    -0.0000
  14 F= -.89182955E+03 E0= -.89182955E+03  d E =-.891830E+03  mag=    -0.0000
  15 F= -.89184219E+03 E0= -.89184219E+03  d E =-.891842E+03  mag=    -0.0000
  16 F= -.89178369E+03 E0= -.89178369E+03  d E =-.891784E+03  mag=    -0.0000
  17 F= -.89186704E+03 E0= -.89186704E+03  d E =-.891867E+03  mag=    -0.0000
  18 F= -.89182663E+03 E0= -.89182663E+03  d E =-.891827E+03  mag=    -0.0000
  19 F= -.89187505E+03 E0= -.89187505E+03  d E =-.891875E+03  mag=    -0.0000
  20 F= -.89189146E+03 E0= -.89189146E+03  d E =-.891891E+03  mag=    -0.0000
  21 F= -.89189873E+03 E0= -.89189873E+03  d E =-.891899E+03  mag=    -0.0000
  22 F= -.89181955E+03 E0= -.89181955E+03  d E =-.891820E+03  mag=    -0.0000
  23 F= -.89191310E+03 E0= -.89191310E+03  d E =-.891913E+03  mag=    -0.0000
  24 F= -.89190812E+03 E0= -.89190812E+03  d E =-.891908E+03  mag=    -0.0000
  25 F= -.89192980E+03 E0= -.89192980E+03  d E =-.891930E+03  mag=    -0.0000
  26 F= -.89192678E+03 E0= -.89192678E+03  d E =-.891927E+03  mag=    -0.0000
  27 F= -.89194266E+03 E0= -.89194266E+03  d E =-.891943E+03  mag=    -0.0000
  28 F= -.89192173E+03 E0= -.89192173E+03  d E =-.891922E+03  mag=    -0.0000
  29 F= -.89194822E+03 E0= -.89194822E+03  d E =-.891948E+03  mag=    -0.0000
  30 F= -.89193648E+03 E0= -.89193648E+03  d E =-.891936E+03  mag=     0.0000
  31 F= -.89194967E+03 E0= -.89194967E+03  d E =-.891950E+03  mag=     0.0000
  32 F= -.89194702E+03 E0= -.89194702E+03  d E =-.891947E+03  mag=     0.0000
  33 F= -.89195292E+03 E0= -.89195292E+03  d E =-.891953E+03  mag=    -0.0000
  34 F= -.89192916E+03 E0= -.89192916E+03  d E =-.891929E+03  mag=    -0.0000
  35 F= -.89195438E+03 E0= -.89195438E+03  d E =-.891954E+03  mag=    -0.0000
  36 F= -.89195343E+03 E0= -.89195343E+03  d E =-.891953E+03  mag=    -0.0000
  37 F= -.89194289E+03 E0= -.89194289E+03  d E =-.891943E+03  mag=    -0.0000
  38 F= -.89195484E+03 E0= -.89195484E+03  d E =-.891955E+03  mag=     0.0000
   1 F= -.89195578E+03 E0= -.89195578E+03  d E =-.532313E-19  mag=     0.0000
   1 F= -.89167575E+03 E0= -.89167575E+03  d E =-.357287E-15  mag=    -0.0000
   1 F= -.89193755E+03 E0= -.89193755E+03  d E =-.383285E-19  mag=    -0.0000

       N       E                     dE             d eps       ncg     rms          rms(c)
DAV:   1    -0.891937710131E+03   -0.89194E+03   -0.32173E-03   760   0.202E-01    0.377E-01
DAV:   2    -0.891937229573E+03    0.48056E-03   -0.49186E-04   592   0.152E-01    0.137E-01
DAV:   3    -0.891937547806E+03   -0.31823E-03   -0.24699E-04   592   0.946E-02
   1 F= -.89193755E+03 E0= -.89193755E+03  d E =-.383285E-19  mag=    -0.0000

  free  energy   TOTEN  =      -891.93754781 eV
  energy  without entropy=     -891.93754781  energy(sigma->0) =     -891.93754781
```

It started from PET-MAD's structure, slightly shaken. In 42 steps F fell by 1.77 eV, E0 ended at −891.9375 eV, and the largest force ended at 0.419 eV/Å. The cell's moment is 0.00 μB, against 0.00 without the defect. The relaxation and the second sampling of k took 128 min of wall time on 16 CPU cores.

Its atoms are Be 1 to 4, F 5 to 52, Cr 53 to 60 and Pt 61 to 69. These are the relaxed atoms nearest to the defect, and any others that moved far, with the moments that VASP found in their spheres.

| Atom | From the defect (Å) | Offset x, y, z (Å) | Moved (Å) | Moment (μB) |
|---|---|---|---|---|
| Pt69 (the defect's) | 0.00 | 0.00 0.00 0.00 |  | 0.46 |
| F13 | 2.00 | −0.58 −0.65 −1.81 | 0.68 | 0.01 |
| F41 | 2.10 | 1.78 −1.11 −0.19 | 0.39 | 0.07 |
| Pt68 | 2.38 | −2.25 0.73 0.33 | 0.36 | 0.17 |
| F18 | 2.56 | −0.88 −2.40 0.11 | 0.22 | 0.01 |
| F42 | 2.62 | −0.97 2.42 0.26 | 0.38 | 0.01 |
| Pt61 | 2.67 | 0.66 2.19 1.37 | 0.19 | −0.01 |
| Pt64 | 2.68 | 2.59 0.69 0.07 | 0.10 | 0.08 |
| F26 | 2.70 | 1.63 1.16 −1.82 | 0.33 | −0.01 |
| Pt67 | 2.91 | −1.08 0.77 2.59 | 0.28 | 0.00 |
| F16 | 2.91 | −0.10 −0.89 2.77 | 0.40 | 0.02 |
| Pt65 | 2.92 | 0.65 −2.47 1.41 | 0.27 | 0.14 |
| Cr58 | 3.14 | 0.48 0.31 −3.09 | 0.37 | −2.69 |
| F17 | 3.21 | −3.05 −1.00 0.15 | 0.15 | 0.02 |
| F29 | 3.62 | 1.60 −1.23 −3.00 | 0.30 | 0.01 |
| F10 | 4.44 | −0.65 −0.55 −4.36 | 0.37 | −0.01 |
| F9 | 4.81 | 1.54 1.19 −4.40 | 0.32 | 0.00 |
| F44 | 5.94 | −0.71 1.83 −5.60 | 0.30 | 0.00 |
| F48 | 6.09 | 1.72 −1.29 −5.69 | 0.36 | −0.02 |
| F24 | 6.47 | −2.79 −1.26 −5.70 | 0.33 | −0.02 |
| Pt62 | 7.08 | 0.20 −1.73 −6.87 | 0.13 | −0.44 |

VASP's levels round the last filled one were these, in eV.

```
 spin component 1
 k-point     1 :       0.2300   -0.2300    0.4580
  band No.  band energies     occupation
    267       1.6364      1.00000
    268       1.7037      1.00000
    269       1.7181      1.00000
    270       1.7397      1.00000
    271       1.8287      1.00000
    272       1.9912      1.00000
    273       2.2521      0.00000
    274       2.4500      0.00000
    275       3.0255      0.00000
    276       3.1307      0.00000
    277       3.3713      0.00000
    278       3.4829      0.00000
 spin component 2
 k-point     1 :       0.2300   -0.2300    0.4580
  band No.  band energies     occupation
    267       1.5758      1.00000
    268       1.5847      1.00000
    269       1.5905      1.00000
    270       1.6129      1.00000
    271       1.7950      1.00000
    272       1.8839      1.00000
    273       2.4786      0.00000
    274       2.5582      0.00000
    275       3.0695      0.00000
    276       3.2099      0.00000
    277       3.4470      0.00000
    278       3.5568      0.00000
```

The mean potential at the atoms differs from the perfect cell's so that −0.289 eV is added to each, and the perfect cell's highest filled level, 2.492 eV, is taken away. The shares are from VASP's projections on the atoms.

| Spin | Band | Level (eV) | Filling | Atoms spanned | Largest shares |
|---|---|---|---|---|---|
| up | 272 | −0.79 | 1.00 | 2.5 | Pt66 45%, Pt62 44% |
| up | 273 | −0.53 | 0.00 | 2.7 | Pt62 46%, Pt66 40%, F24 3% |
| down | 272 | −0.90 | 1.00 | 3.1 | Pt69 53%, Pt65 14%, Pt68 12% |
| down | 273 | −0.30 | 0.00 | 7.5 | Pt64 23%, Pt61 21%, Pt69 12% |

The defect, or an ion beside it, has taken one or more electrons from the host, each of which leaves a hole. The orbital that holds the hole, or part of it, spans 2.7 atoms and lies near the valence band's edge, so the hole has gone to the band. From this start the defect doesn't localise that carrier, so this isn't counted as a charge state of its own. The carrier is taken as free, which leaves out any weaker binding.

##### Charge +1

VASP printed this energy after each step of the relaxation, in eV, and then these last iterations.

```
   1 F= -.88821005E+03 E0= -.88820450E+03  d E =-.111056E-01  mag=     1.0000
   1 F= -.88811861E+03 E0= -.88811312E+03  d E =-.888119E+03  mag=     1.0000
   2 F= -.88874654E+03 E0= -.88874103E+03  d E =-.888747E+03  mag=     1.0000
   3 F= -.88867843E+03 E0= -.88867304E+03  d E =-.888678E+03  mag=     1.0000
   4 F= -.88668064E+03 E0= -.88667556E+03  d E =-.886681E+03  mag=     1.0000
   5 F= -.88917570E+03 E0= -.88917067E+03  d E =-.889176E+03  mag=     1.0000
   6 F= -.88888438E+03 E0= -.88887943E+03  d E =-.888884E+03  mag=     1.0000
   7 F= -.88939106E+03 E0= -.88938599E+03  d E =-.889391E+03  mag=     1.0000
   8 F= -.88927430E+03 E0= -.88926914E+03  d E =-.889274E+03  mag=     1.0000
   9 F= -.88953882E+03 E0= -.88953373E+03  d E =-.889539E+03  mag=     1.0000
  10 F= -.88918958E+03 E0= -.88918459E+03  d E =-.889190E+03  mag=     1.0000
  11 F= -.88670770E+03 E0= -.88670253E+03  d E =-.886708E+03  mag=     1.0000
  12 F= -.88479417E+03 E0= -.88478870E+03  d E =-.884794E+03  mag=     1.0000
  13 F= -.88861299E+03 E0= -.88860797E+03  d E =-.888613E+03  mag=     1.0000
  14 F= -.88851418E+03 E0= -.88851022E+03  d E =-.888514E+03  mag=     1.0000
  15 F= -.88907330E+03 E0= -.88906882E+03  d E =-.889073E+03  mag=     1.0000
  16 F= -.88864895E+03 E0= -.88864538E+03  d E =-.888649E+03  mag=     1.0000
   1 F= -.88921894E+03 E0= -.88921463E+03  d E =-.860504E-02  mag=     1.0000
   1 F= -.88954921E+03 E0= -.88954378E+03  d E =-.108626E-01  mag=     1.0000

       N       E                     dE             d eps       ncg     rms          rms(c)
DAV:   1    -0.889549056269E+03   -0.88955E+03   -0.39403E-02  1312   0.267E-01    0.119E+00
DAV:   2    -0.889547301538E+03    0.17547E-02   -0.12809E-02   680   0.190E-01    0.537E-01
DAV:   3    -0.889549208466E+03   -0.19069E-02   -0.15455E-02   656   0.128E-01
   1 F= -.88954921E+03 E0= -.88954378E+03  d E =-.108626E-01  mag=     1.0000

  free  energy   TOTEN  =      -889.54920847 eV
  energy  without entropy=     -889.53834588  energy(sigma->0) =     -889.54377717
```

It started from PET-MAD's structure, with the bonds round one or two ions bent to hold the extra charge, slightly shaken. In 19 steps F fell by 1.34 eV, E0 ended at −889.5438 eV, and the largest force ended at 0.690 eV/Å. The relaxation hadn't ended, with about 0.12 eV still to gain, so the energy is an upper bound. The cell's moment is 1.00 μB, against 0.00 without the defect. The relaxation took 167 min of wall time on 16 CPU cores.

Its atoms are Be 1 to 4, F 5 to 52, Cr 53 to 60 and Pt 61 to 69. These are the relaxed atoms nearest to the defect, and any others that moved far, with the moments that VASP found in their spheres.

| Atom | From the defect (Å) | Offset x, y, z (Å) | Moved (Å) | Moment (μB) |
|---|---|---|---|---|
| Pt69 (the defect's) | 0.00 | 0.00 0.00 0.00 |  | 0.38 |
| F13 | 2.03 | −0.61 −0.84 −1.75 | 0.64 | 0.01 |
| F41 | 2.08 | 1.67 −1.24 −0.11 | 0.26 | 0.08 |
| Pt68 | 2.39 | −2.29 0.47 0.51 | 0.48 | 0.06 |
| Pt61 | 2.54 | 0.52 1.98 1.50 | 0.37 | 0.19 |
| F26 | 2.60 | 1.66 0.94 −1.77 | 0.32 | −0.01 |
| F42 | 2.60 | −1.16 2.27 0.52 | 0.69 | 0.01 |
| Pt64 | 2.68 | 2.63 0.49 0.16 | 0.11 | 0.54 |
| F18 | 2.73 | −0.84 −2.58 0.23 | 0.30 | 0.01 |
| Pt67 | 3.01 | −1.15 0.50 2.74 | 0.40 | −0.01 |
| F16 | 3.06 | −0.10 −1.12 2.85 | 0.43 | 0.00 |
| Cr58 | 3.07 | 0.49 0.10 −3.03 | 0.35 | −2.69 |
| Pt65 | 3.14 | 0.63 −2.66 1.55 | 0.39 | 0.05 |
| F17 | 3.30 | −3.03 −1.29 0.26 | 0.19 | 0.01 |
| F39 | 4.27 | −2.35 2.11 2.86 | 0.39 | 0.00 |
| F10 | 4.42 | −0.64 −0.77 −4.30 | 0.35 | 0.00 |
| F48 | 6.10 | 1.74 −1.50 −5.64 | 0.34 | 0.00 |

VASP's levels round the last filled one were these, in eV.

```
 spin component 1
 k-point     1 :       0.2300   -0.2300    0.4580
  band No.  band energies     occupation
    268       1.9248      1.00000
    269       1.9494      1.00000
    270       1.9733      1.00000
    271       1.9924      1.00000
    272       2.1265      1.00000
    273       2.3381      0.60866
    274       2.3459      0.39134
    275       3.2385      0.00000
    276       3.2908      0.00000
    277       3.6053      0.00000
    278       3.6712      0.00000
    279       3.8651      0.00000
 spin component 2
 k-point     1 :       0.2300   -0.2300    0.4580
  band No.  band energies     occupation
    267       1.7971      1.00000
    268       1.8464      1.00000
    269       1.8598      1.00000
    270       1.8737      1.00000
    271       1.9237      1.00000
    272       2.0930      1.00000
    273       2.8939      0.00000
    274       2.9825      0.00000
    275       3.3157      0.00000
    276       3.5037      0.00000
    277       3.7307      0.00000
    278       3.8224      0.00000
```

The mean potential at the atoms differs from the perfect cell's so that −0.320 eV is added to each, and the perfect cell's highest filled level, 2.492 eV, is taken away. The shares are from VASP's projections on the atoms.

| Spin | Band | Level (eV) | Filling | Atoms spanned | Largest shares |
|---|---|---|---|---|---|
| up | 273 | −0.47 | 0.61 | 6.2 | Pt66 27%, Pt62 26%, Pt69 9% |
| up | 274 | −0.47 | 0.39 | 9.5 | Pt62 16%, Pt66 16%, Pt69 15% |
| down | 272 | −0.72 | 1.00 | 2.9 | Pt69 56%, Pt68 8%, Pt61 7% |
| down | 273 | 0.08 | 0.00 | 6.8 | Pt64 27%, Pt69 21%, Pt61 10% |

The defect, or an ion beside it, has taken one or more electrons from the host, each of which leaves a hole. The orbital that holds the hole, or part of it, spans 6.2 atoms and lies near the valence band's edge, so the hole has gone to the band. From this start the defect doesn't localise that carrier, so this isn't counted as a charge state of its own. The carrier is taken as free, which leaves out any weaker binding.

#### The Pt-on-Be antisite, on site Be1

##### Charge +1

VASP printed this energy after each step of the relaxation, in eV, and then these last iterations.

```
   1 F= -.84227686E+03 E0= -.84227648E+03  d E =-.751195E-03  mag=    -1.0047
   1 F= -.86897592E+03 E0= -.86897592E+03  d E =-.868976E+03  mag=    -2.9983
   2 F= -.87549877E+03 E0= -.87549877E+03  d E =-.875499E+03  mag=    -2.9951
   3 F= -.87765802E+03 E0= -.87765802E+03  d E =-.877658E+03  mag=    -3.0000
   1 F= -.87896170E+03 E0= -.87896142E+03  d E =-.549293E-03  mag=    -1.0051
   1 F= -.87918104E+03 E0= -.87917875E+03  d E =-.459045E-02  mag=     1.1252
   1 F= -.87947898E+03 E0= -.87947726E+03  d E =-.343812E-02  mag=     1.1503
   1 F= -.87951112E+03 E0= -.87950999E+03  d E =-.225567E-02  mag=     1.0279
   1 F= -.87970890E+03 E0= -.87970855E+03  d E =-.710273E-03  mag=     1.0436
   1 F= -.87971601E+03 E0= -.87971418E+03  d E =-.366358E-02  mag=     1.0245
   1 F= -.87979838E+03 E0= -.87979664E+03  d E =-.348684E-02  mag=     0.9956
   1 F= -.87981348E+03 E0= -.87981250E+03  d E =-.196459E-02  mag=     1.0133
   1 F= -.87985996E+03 E0= -.87985917E+03  d E =-.158566E-02  mag=     1.0168
   1 F= -.87987857E+03 E0= -.87987833E+03  d E =-.490438E-03  mag=     1.0468
   1 F= -.87993050E+03 E0= -.87993036E+03  d E =-.273017E-03  mag=     1.0125
   1 F= -.87997625E+03 E0= -.87997625E+03  d E =-.110969E-06  mag=     0.9975
   1 F= -.88003684E+03 E0= -.88003684E+03  d E =-.177285E-07  mag=     0.9884
   1 F= -.88006825E+03 E0= -.88006825E+03  d E =-.190146E-11  mag=     0.9687
   1 F= -.88012795E+03 E0= -.88012795E+03  d E =-.211091E-13  mag=     1.0000
   1 F= -.88018196E+03 E0= -.88018196E+03  d E =-.542386E-11  mag=     1.0023
   1 F= -.88021517E+03 E0= -.88021517E+03  d E =-.253041E-29  mag=     1.0035
   1 F= -.88026577E+03 E0= -.88026577E+03  d E =-.957967E-12  mag=     1.0001
   1 F= -.88026459E+03 E0= -.88026459E+03  d E =-.276066E-21  mag=     0.9960
   1 F= -.88029934E+03 E0= -.88029934E+03  d E =-.413074E-27  mag=     1.0004
   1 F= -.88029161E+03 E0= -.88029161E+03  d E =-.178410E-18  mag=     0.9985
   1 F= -.88031085E+03 E0= -.88031085E+03  d E =-.972259E-29  mag=     1.0000
   1 F= -.88030822E+03 E0= -.88030822E+03  d E =-.284081E-36  mag=     1.0012
   1 F= -.88031676E+03 E0= -.88031676E+03  d E =-.192671E-16  mag=     1.0000
   1 F= -.88031615E+03 E0= -.88031615E+03  d E =-.524190E-16  mag=     0.9978
   1 F= -.88032200E+03 E0= -.88032200E+03  d E =-.183569E-21  mag=     0.9999

       N       E                     dE             d eps       ncg     rms          rms(c)
...
DAV:  20    -0.880322927152E+03    0.53234E-03   -0.11550E-03  1336   0.176E-01    0.221E-01
DAV:  21    -0.880322703960E+03    0.22319E-03   -0.31095E-04   736   0.107E-01    0.185E-01
DAV:  22    -0.880322562585E+03    0.14137E-03   -0.14134E-04   640   0.922E-02    0.165E-01
DAV:  23    -0.880322269673E+03    0.29291E-03   -0.23776E-04   680   0.142E-01    0.118E-01
DAV:  24    -0.880322106199E+03    0.16347E-03   -0.10690E-03  1216   0.158E-01    0.675E-02
DAV:  25    -0.880322001224E+03    0.10497E-03   -0.30049E-04   640   0.123E-01
   1 F= -.88032200E+03 E0= -.88032200E+03  d E =-.183569E-21  mag=     0.9999

  free  energy   TOTEN  =      -880.32200122 eV
  energy  without entropy=     -880.32200122  energy(sigma->0) =     -880.32200122
```

It has 1 hole more than the nominal charges would give. It started from the perfect crystal's positions, with the bonds round one or two ions bent to hold the extra charge, slightly shaken. In 30 steps F fell by 38.05 eV, E0 ended at −880.3220 eV, and the largest force ended at 0.069 eV/Å. The cell's moment is 1.00 μB, against 0.00 without the defect. The relaxation and the second sampling of k took 220 min of wall time on 16 CPU cores.

Its atoms are Be 1 to 3, F 4 to 51, Cr 52 to 59 and Pt 60 to 68. These are the relaxed atoms nearest to the defect, and any others that moved far, with the moments that VASP found in their spheres.

| Atom | From the defect (Å) | Offset x, y, z (Å) | Moved (Å) | Moment (μB) |
|---|---|---|---|---|
| Pt64 (the defect's) | 0.00 | 0.00 0.00 0.00 | 0.63 | 0.70 |
| F26 | 1.94 | −0.27 0.44 1.87 | 1.57 | 0.01 |
| F46 | 1.96 | 0.22 −0.47 −1.89 | 0.23 | 0.00 |
| F45 | 2.07 | 0.40 1.94 −0.58 | 0.37 | 0.04 |
| F51 | 2.12 | −1.99 0.73 −0.14 | 0.42 | 0.11 |
| F20 | 2.70 | 2.03 −1.63 0.71 | 0.54 | 0.01 |
| F27 | 2.74 | 2.58 0.86 −0.34 | 0.39 | 0.01 |
| Pt66 | 2.79 | −0.95 −1.39 2.22 | 0.34 | 0.07 |
| Be3 | 3.00 | 1.90 2.27 −0.47 | 0.41 | 0.00 |
| F21 | 3.02 | 0.37 −2.95 −0.52 | 0.29 | 0.00 |
| F44 | 3.10 | −2.41 −1.73 0.90 | 0.46 | 0.00 |
| F42 | 3.18 | −2.00 −1.83 −1.67 | 0.38 | −0.01 |
| Be2 | 3.35 | 1.91 −2.71 −0.48 | 0.24 | 0.01 |
| Cr59 | 3.59 | −0.98 −1.26 −3.21 | 0.15 | −2.69 |
| F50 | 4.56 | 4.47 −0.17 0.89 | 0.45 | 0.00 |

VASP's levels round the last filled one were these, in eV.

```
 spin component 1
 k-point     1 :       0.2300   -0.2300    0.4580
  band No.  band energies     occupation
    267       1.7447      1.00000
    268       1.8439      1.00000
    269       1.8973      1.00000
    270       1.9061      1.00000
    271       1.9319      1.00000
    272       1.9850      1.00000
    273       2.4851      0.00000
    274       3.4550      0.00000
    275       3.5018      0.00000
    276       3.6706      0.00000
    277       3.7638      0.00000
    278       4.0505      0.00000
 spin component 2
 k-point     1 :       0.2300   -0.2300    0.4580
  band No.  band energies     occupation
    266       1.7279      1.00000
    267       1.7993      1.00000
    268       1.8885      1.00000
    269       1.9042      1.00000
    270       1.9283      1.00000
    271       2.0082      1.00000
    272       2.5196      0.00000
    273       3.1127      0.00000
    274       3.4497      0.00000
    275       3.4999      0.00000
    276       3.7364      0.00000
    277       3.7652      0.00000
```

The mean potential at the atoms differs from the perfect cell's so that −0.213 eV is added to each, and the perfect cell's highest filled level, 2.492 eV, is taken away. The shares are from VASP's projections on the atoms.

| Spin | Band | Level (eV) | Filling | Atoms spanned | Largest shares |
|---|---|---|---|---|---|
| up | 272 | −0.72 | 1.00 | 1.3 | Pt61 89% |
| up | 273 | −0.22 | 0.00 | 3.2 | Pt64 52%, Pt66 17%, F26 8% |
| down | 271 | −0.70 | 1.00 | 1.3 | Pt61 87%, Pt64 3% |
| down | 272 | −0.19 | 0.00 | 2.8 | Pt64 56%, Pt66 19%, F45 9% |

VASP's potentials at the atoms were these, in eV.

```
       1 -36.4484       2 -36.5076       3 -36.6611       4 -80.8308       5 -80.9741
       6 -80.5908       7 -80.7159       8 -80.8549       9 -80.9547      10 -80.6407
      11 -80.6890      12 -80.4817      13 -80.5576      14 -82.2120      15 -81.2426
      16 -81.4301      17 -82.2732      18 -81.0724      19 -81.3964      20 -82.0109
      21 -81.4542      22 -81.0112      23 -81.8667      24 -80.3645      25 -80.6372
      26 -83.1342      27 -81.6458      28 -80.9123      29 -80.9577      30 -80.6707
      31 -80.7537      32 -80.9567      33 -81.0882      34 -80.7683      35 -80.7712
      36 -80.5101      37 -80.5575      38 -82.2147      39 -81.2365      40 -81.4361
      41 -82.2669      42 -81.3221      43 -81.8360      44 -81.8038      45 -81.6412
      46 -81.7640      47 -81.4676      48 -80.3559      49 -80.6397      50 -81.4120
      51 -81.2618      52-158.8295      53-159.0295      54-159.2654      55-159.1585
      56-158.8444      57-158.9966      58-159.5070      59-159.2347      60 -77.2659
      61 -75.9800      62 -77.1702      63 -77.2061      64 -77.7449      65 -77.2686
      66 -77.3842      67 -77.1778      68 -77.2048
```

Pt66, 2.8 Å away, lies 1.7 V from the far atoms' median. So the alignment leaves out F23 and F43.

The point-charge model gives +0.119 eV for the images. Beyond 3.28 Å the 54 remaining far atoms' potentials differ from the model's by −0.245 V, with a scatter of 0.243 V. So E_corr = 0.119 − (+1)(−0.245) = +0.364 eV.

E_defect − E_perfect = −880.3220 − (−840.0592) = −40.263 eV.

With the second sampling of k the same atoms gave this.

```
   1 F= -.88027556E+03 E0= -.88027556E+03  d E =-.353516E-15  mag=     1.0000
```

There the difference is −880.2756 − (−839.9954) = −40.280 eV. The error bar is √(0.017² + 0.243² + 0.003²), which is rounded to 0.25 eV.

Against the pure elements, with E_F = 0, E_f = −40.263 + (0.364) + (−4.337) − (−51.349) + (+1)(2.502) = 9.61 ± 0.25 eV. It becomes 9.61 + (−6.98) − (0.05) = 2.59 eV when fixed by the rival phases.

##### Charge 0

VASP printed this energy after each step of the relaxation, in eV, and then these last iterations.

```
   1 F= -.87788742E+03 E0= -.87788742E+03  d E =-.403476E-10  mag=     0.0000
   1 F= -.87808459E+03 E0= -.87808459E+03  d E =-.878085E+03  mag=     0.0000
   2 F= -.87839128E+03 E0= -.87839128E+03  d E =-.878391E+03  mag=     0.0000
   3 F= -.87842564E+03 E0= -.87842564E+03  d E =-.878426E+03  mag=     0.0000
   4 F= -.87849511E+03 E0= -.87849511E+03  d E =-.878495E+03  mag=     0.0000
   5 F= -.87846096E+03 E0= -.87846096E+03  d E =-.878461E+03  mag=     0.0000
   6 F= -.87851778E+03 E0= -.87851778E+03  d E =-.878518E+03  mag=     0.0000
   7 F= -.87852717E+03 E0= -.87852717E+03  d E =-.878527E+03  mag=    -0.0000
   8 F= -.87853794E+03 E0= -.87853794E+03  d E =-.878538E+03  mag=     0.0000
   9 F= -.87852000E+03 E0= -.87852000E+03  d E =-.878520E+03  mag=    -0.0000
  10 F= -.87853847E+03 E0= -.87853847E+03  d E =-.878538E+03  mag=    -0.0000
  11 F= -.87851974E+03 E0= -.87851974E+03  d E =-.878520E+03  mag=    -0.0000
  12 F= -.87854000E+03 E0= -.87854000E+03  d E =-.878540E+03  mag=     0.0000
  13 F= -.87837209E+03 E0= -.87837209E+03  d E =-.878372E+03  mag=    -0.0000
  14 F= -.87854684E+03 E0= -.87854684E+03  d E =-.878547E+03  mag=    -0.0000
  15 F= -.87854411E+03 E0= -.87854411E+03  d E =-.878544E+03  mag=    -0.0000
  16 F= -.87854758E+03 E0= -.87854758E+03  d E =-.878548E+03  mag=    -0.0000
  17 F= -.87854848E+03 E0= -.87854848E+03  d E =-.878548E+03  mag=    -0.0000
  18 F= -.87836028E+03 E0= -.87836028E+03  d E =-.878360E+03  mag=    -0.0000
  19 F= -.87854735E+03 E0= -.87854735E+03  d E =-.878547E+03  mag=    -0.0000
  20 F= -.87848802E+03 E0= -.87848802E+03  d E =-.878488E+03  mag=    -0.0000
  21 F= -.87854655E+03 E0= -.87854655E+03  d E =-.878547E+03  mag=    -0.0000
   1 F= -.87854739E+03 E0= -.87854739E+03  d E =-.463596E-16  mag=    -0.0000

       N       E                     dE             d eps       ncg     rms          rms(c)
DAV:   1    -0.878547385267E+03   -0.87855E+03   -0.66432E-05   580   0.510E-02    0.187E-02
DAV:   2    -0.878547387725E+03   -0.24577E-05   -0.28284E-05   580   0.330E-02    0.145E-02
DAV:   3    -0.878547389348E+03   -0.16228E-05   -0.16476E-05   580   0.258E-02
   1 F= -.87854739E+03 E0= -.87854739E+03  d E =-.463596E-16  mag=    -0.0000

  free  energy   TOTEN  =      -878.54738935 eV
  energy  without entropy=     -878.54738935  energy(sigma->0) =     -878.54738935
```

At this charge every ion could keep its nominal one. It started from PET-MAD's structure, slightly shaken. In 23 steps F fell by 0.66 eV, E0 ended at −878.5474 eV, and the largest force ended at 0.150 eV/Å. The cell's moment is 0.00 μB, against 0.00 without the defect. The relaxation and the second sampling of k took 66 min of wall time on 16 CPU cores.

Its atoms are Be 1 to 3, F 4 to 51, Cr 52 to 59 and Pt 60 to 68. These are the relaxed atoms nearest to the defect, and any others that moved far, with the moments that VASP found in their spheres.

| Atom | From the defect (Å) | Offset x, y, z (Å) | Moved (Å) | Moment (μB) |
|---|---|---|---|---|
| Pt64 (the defect's) | 0.00 | 0.00 0.00 0.00 | 1.43 | 0.21 |
| F26 | 1.93 | 1.67 0.04 0.95 | 1.99 | 0.01 |
| F51 | 2.01 | −1.70 0.04 −1.08 | 0.30 | 0.00 |
| F45 | 2.05 | 0.68 1.35 −1.39 | 0.37 | −0.03 |
| Pt66 | 2.43 | −0.53 −2.07 1.15 | 0.17 | −0.51 |
| Pt61 | 2.83 | −0.66 2.51 1.13 | 0.15 | 0.35 |
| F46 | 2.91 | 0.33 −1.18 −2.64 | 0.04 | −0.01 |
| Be3 | 3.03 | 2.22 1.45 −1.47 | 0.20 | 0.00 |
| Be2 | 3.10 | −2.38 1.38 −1.42 | 0.17 | 0.00 |
| F44 | 3.10 | −1.88 −2.46 −0.23 | 0.28 | 0.00 |
| F20 | 3.18 | −2.17 2.32 −0.12 | 0.30 | 0.00 |
| F27 | 3.18 | 2.86 0.04 −1.39 | 0.19 | 0.00 |
| F23 | 3.19 | 0.78 −1.69 2.60 | 0.12 | 0.01 |
| F19 | 3.27 | −1.63 1.41 2.46 | 0.11 | 0.01 |

VASP's levels round the last filled one were these, in eV.

```
 spin component 1
 k-point     1 :       0.2300   -0.2300    0.4580
  band No.  band energies     occupation
    267       1.5033      1.00000
    268       1.5965      1.00000
    269       1.6944      1.00000
    270       1.7555      1.00000
    271       1.9049      1.00000
    272       2.2449      1.00000
    273       2.9944      0.00000
    274       3.0623      0.00000
    275       3.0772      0.00000
    276       3.3857      0.00000
    277       3.6316      0.00000
    278       3.7719      0.00000
 spin component 2
 k-point     1 :       0.2300   -0.2300    0.4580
  band No.  band energies     occupation
    267       1.5792      1.00000
    268       1.7539      1.00000
    269       1.8332      1.00000
    270       1.8713      1.00000
    271       1.9679      1.00000
    272       2.1990      1.00000
    273       2.8412      0.00000
    274       3.0571      0.00000
    275       3.0761      0.00000
    276       3.3856      0.00000
    277       3.6332      0.00000
    278       3.7694      0.00000
```

The mean potential at the atoms differs from the perfect cell's so that −0.251 eV is added to each, and the perfect cell's highest filled level, 2.492 eV, is taken away. The shares are from VASP's projections on the atoms.

| Spin | Band | Level (eV) | Filling | Atoms spanned | Largest shares |
|---|---|---|---|---|---|
| up | 272 | −0.50 | 1.00 | 3.3 | Pt64 40%, Pt66 36%, F26 11% |
| up | 273 | 0.25 | 0.00 | 2.5 | Pt66 54%, Pt64 31%, F43 6% |
| down | 272 | −0.54 | 1.00 | 3.2 | Pt64 46%, Pt66 27%, F26 14% |
| down | 273 | 0.10 | 0.00 | 2.7 | Pt64 48%, Pt61 36%, Pt66 6% |

E_defect − E_perfect = −878.5474 − (−840.0592) = −38.488 eV.

With the second sampling of k the same atoms gave this.

```
   1 F= -.87852358E+03 E0= -.87852358E+03  d E =-.118851E-34  mag=    -0.0000
```

There the difference is −878.5236 − (−839.9954) = −38.528 eV. The error bar is √(0.040² + 0.007²), which is rounded to 0.04 eV.

Against the pure elements, with E_F = 0, E_f = −38.488 + (−4.337) − (−51.349) = 8.52 ± 0.04 eV. It becomes 8.52 + (−6.98) − (0.05) = 1.50 eV when fixed by the rival phases.

##### Charge −1

VASP printed this energy after each step of the relaxation, in eV, and then these last iterations.

```
   1 F= -.86080991E+03 E0= -.86080972E+03  d E =-.368809E-03  mag=     3.0460
   1 F= -.87062434E+03 E0= -.87062363E+03  d E =-.870624E+03  mag=     3.0000
   2 F= -.87198434E+03 E0= -.87198434E+03  d E =-.871984E+03  mag=     3.0000
   3 F= -.87312493E+03 E0= -.87312493E+03  d E =-.873125E+03  mag=     3.0000
   4 F= -.87334339E+03 E0= -.87334314E+03  d E =-.873343E+03  mag=     2.9878
   5 F= -.87353577E+03 E0= -.87353519E+03  d E =-.873536E+03  mag=     2.9672
   6 F= -.87354481E+03 E0= -.87354464E+03  d E =-.873545E+03  mag=     2.9917
   7 F= -.87367178E+03 E0= -.87367178E+03  d E =-.873672E+03  mag=     3.0000
   8 F= -.87360704E+03 E0= -.87360704E+03  d E =-.873607E+03  mag=     3.0000
   9 F= -.87373959E+03 E0= -.87373959E+03  d E =-.873740E+03  mag=     3.0000
  10 F= -.87360320E+03 E0= -.87360320E+03  d E =-.873603E+03  mag=     3.0000
  11 F= -.87379709E+03 E0= -.87379709E+03  d E =-.873797E+03  mag=     3.0000
  12 F= -.87380652E+03 E0= -.87380652E+03  d E =-.873807E+03  mag=     3.0000
  13 F= -.87385720E+03 E0= -.87385720E+03  d E =-.873857E+03  mag=     3.0000
  14 F= -.87383893E+03 E0= -.87383893E+03  d E =-.873839E+03  mag=     3.0000
  15 F= -.87389788E+03 E0= -.87389788E+03  d E =-.873898E+03  mag=     3.0000
  16 F= -.87388344E+03 E0= -.87388344E+03  d E =-.873883E+03  mag=     3.0000
  17 F= -.87393032E+03 E0= -.87393032E+03  d E =-.873930E+03  mag=     3.0000
  18 F= -.87386294E+03 E0= -.87386294E+03  d E =-.873863E+03  mag=     3.0000
  19 F= -.87398299E+03 E0= -.87398299E+03  d E =-.873983E+03  mag=     3.0000
  20 F= -.87401579E+03 E0= -.87401579E+03  d E =-.874016E+03  mag=     3.0000
  21 F= -.87406985E+03 E0= -.87406985E+03  d E =-.874070E+03  mag=     3.0000
  22 F= -.87409382E+03 E0= -.87409382E+03  d E =-.874094E+03  mag=     3.0000
  23 F= -.87414759E+03 E0= -.87414725E+03  d E =-.874148E+03  mag=     2.9823
  24 F= -.87414829E+03 E0= -.87414813E+03  d E =-.874148E+03  mag=     2.9926
  25 F= -.87419037E+03 E0= -.87419016E+03  d E =-.874190E+03  mag=     2.9898
  26 F= -.87407618E+03 E0= -.87407618E+03  d E =-.874076E+03  mag=     3.0000
  27 F= -.87421885E+03 E0= -.87421840E+03  d E =-.874219E+03  mag=     2.9753
  28 F= -.87421185E+03 E0= -.87421099E+03  d E =-.874212E+03  mag=     2.9480
  29 F= -.87408276E+03 E0= -.87408122E+03  d E =-.874083E+03  mag=     2.8931
  30 F= -.87420876E+03 E0= -.87420806E+03  d E =-.874209E+03  mag=     2.9592
  31 F= -.87421899E+03 E0= -.87421811E+03  d E =-.874219E+03  mag=     2.9460
  32 F= -.87426875E+03 E0= -.87426782E+03  d E =-.874269E+03  mag=     2.9424
  33 F= -.87428170E+03 E0= -.87428037E+03  d E =-.874282E+03  mag=     2.9105
  34 F= -.87415426E+03 E0= -.87415359E+03  d E =-.874154E+03  mag=     2.9606
  35 F= -.87430411E+03 E0= -.87430346E+03  d E =-.874304E+03  mag=     2.9624
  36 F= -.87425547E+03 E0= -.87425545E+03  d E =-.874255E+03  mag=     2.9990
  37 F= -.87430936E+03 E0= -.87430899E+03  d E =-.874309E+03  mag=     2.9802
  38 F= -.87428132E+03 E0= -.87428102E+03  d E =-.874281E+03  mag=     2.9849
  39 F= -.87431545E+03 E0= -.87431521E+03  d E =-.874315E+03  mag=     2.9879
  40 F= -.87431262E+03 E0= -.87431255E+03  d E =-.874313E+03  mag=     2.9971
  41 F= -.87432344E+03 E0= -.87432324E+03  d E =-.874323E+03  mag=     2.9901
  42 F= -.87432956E+03 E0= -.87432936E+03  d E =-.874330E+03  mag=     2.9901
  43 F= -.87433522E+03 E0= -.87433495E+03  d E =-.874335E+03  mag=     2.9867
  44 F= -.87423351E+03 E0= -.87423350E+03  d E =-.874234E+03  mag=     2.9994
  45 F= -.87434011E+03 E0= -.87433999E+03  d E =-.874340E+03  mag=     2.9943
  46 F= -.87431263E+03 E0= -.87431238E+03  d E =-.874313E+03  mag=     2.9875
  47 F= -.87434916E+03 E0= -.87434899E+03  d E =-.874349E+03  mag=     2.9920
  48 F= -.87432707E+03 E0= -.87432695E+03  d E =-.874327E+03  mag=     2.9947
  49 F= -.87435901E+03 E0= -.87435889E+03  d E =-.874359E+03  mag=     2.9941
  50 F= -.87436724E+03 E0= -.87436724E+03  d E =-.874367E+03  mag=     3.0000
  51 F= -.87437870E+03 E0= -.87437870E+03  d E =-.874379E+03  mag=     3.0000
  52 F= -.87438402E+03 E0= -.87438402E+03  d E =-.874384E+03  mag=     3.0000
  53 F= -.87438643E+03 E0= -.87438643E+03  d E =-.874386E+03  mag=     3.0000
  54 F= -.87439423E+03 E0= -.87439423E+03  d E =-.874394E+03  mag=     3.0000
  55 F= -.87425918E+03 E0= -.87425918E+03  d E =-.874259E+03  mag=     3.0000
  56 F= -.87439264E+03 E0= -.87439264E+03  d E =-.874393E+03  mag=     3.0000
  57 F= -.87436622E+03 E0= -.87436622E+03  d E =-.874366E+03  mag=     3.0000
  58 F= -.87439434E+03 E0= -.87439434E+03  d E =-.874394E+03  mag=     3.0000
  59 F= -.87439570E+03 E0= -.87439570E+03  d E =-.874396E+03  mag=     3.0000
   1 F= -.87439704E+03 E0= -.87439704E+03  d E =-.412031E-11  mag=     3.0000

       N       E                     dE             d eps       ncg     rms          rms(c)
DAV:   1    -0.874397028954E+03   -0.87440E+03   -0.90642E-05   600   0.541E-02    0.188E-02
DAV:   2    -0.874397033499E+03   -0.45449E-05   -0.42172E-05   592   0.444E-02    0.185E-02
DAV:   3    -0.874397036239E+03   -0.27400E-05   -0.26968E-05   576   0.312E-02
   1 F= -.87439704E+03 E0= -.87439704E+03  d E =-.412031E-11  mag=     3.0000

  free  energy   TOTEN  =      -874.39703624 eV
  energy  without entropy=     -874.39703624  energy(sigma->0) =     -874.39703624
```

It started from the perfect crystal's positions, with the bonds round one or two ions bent to hold the extra charge, slightly shaken. In 61 steps F fell by 13.59 eV, E0 ended at −874.3970 eV, and the largest force ended at 0.147 eV/Å. The cell's moment is 3.00 μB, against 0.00 without the defect. The relaxation and the second sampling of k took 128 min of wall time on 16 CPU cores.

Its atoms are Be 1 to 3, F 4 to 51, Cr 52 to 59 and Pt 60 to 68. These are the relaxed atoms nearest to the defect, and any others that moved far, with the moments that VASP found in their spheres.

| Atom | From the defect (Å) | Offset x, y, z (Å) | Moved (Å) | Moment (μB) |
|---|---|---|---|---|
| Pt64 (the defect's) | 0.00 | 0.00 0.00 0.00 | 0.51 | 1.47 |
| F46 | 2.01 | 0.24 −0.49 −1.94 | 0.42 | 0.02 |
| F26 | 2.02 | −0.20 0.45 1.95 | 1.42 | 0.05 |
| F51 | 2.17 | −2.07 0.67 −0.05 | 0.33 | 0.10 |
| F45 | 2.19 | 0.39 2.14 −0.31 | 0.51 | 0.11 |
| F27 | 2.71 | 2.56 0.89 −0.11 | 0.37 | 0.01 |
| F20 | 2.89 | 2.09 −1.75 0.97 | 0.35 | 0.01 |
| F21 | 2.96 | 0.34 −2.92 −0.30 | 0.27 | 0.01 |
| Pt66 | 2.97 | −0.93 −1.32 2.49 | 0.36 | 0.09 |
| Be3 | 3.00 | 1.89 2.33 −0.21 | 0.42 | 0.00 |
| F42 | 3.10 | −1.99 −1.86 −1.48 | 0.31 | −0.01 |
| F44 | 3.10 | −2.34 −1.70 1.13 | 0.41 | 0.00 |
| Be2 | 3.33 | −2.61 2.06 −0.25 | 0.16 | 0.01 |
| Cr59 | 3.48 | −1.03 −1.30 −3.06 | 0.11 | −2.69 |
| F50 | 4.60 | −4.48 −0.17 1.06 | 0.37 | 0.00 |
| Pt68 | 9.39 | 1.68 0.77 9.21 | 0.10 | 0.36 |

VASP's levels round the last filled one were these, in eV.

```
 spin component 1
 k-point     1 :       0.2300   -0.2300    0.4580
  band No.  band energies     occupation
    269       2.1295      1.00000
    270       2.2062      1.00000
    271       2.3108      1.00000
    272       2.3275      1.00000
    273       2.4762      1.00000
    274       3.3917      1.00000
    275       3.6155      0.00000
    276       3.8758      0.00000
    277       4.1542      0.00000
    278       4.3525      0.00000
    279       4.4211      0.00000
    280       4.5640      0.00000
 spin component 2
 k-point     1 :       0.2300   -0.2300    0.4580
  band No.  band energies     occupation
    266       2.1122      1.00000
    267       2.1221      1.00000
    268       2.1350      1.00000
    269       2.3150      1.00000
    270       2.3533      1.00000
    271       2.4297      1.00000
    272       3.5819      0.00000
    273       3.6646      0.00000
    274       3.9326      0.00000
    275       4.1315      0.00000
    276       4.2487      0.00000
    277       4.3958      0.00000
```

The mean potential at the atoms differs from the perfect cell's so that −0.289 eV is added to each, and the perfect cell's highest filled level, 2.492 eV, is taken away. The shares are from VASP's projections on the atoms.

| Spin | Band | Level (eV) | Filling | Atoms spanned | Largest shares |
|---|---|---|---|---|---|
| up | 274 | 0.61 | 1.00 | 4.8 | Pt68 31%, Pt65 31%, Pt67 8% |
| up | 275 | 0.83 | 0.00 | 6 | Pt63 28%, Pt60 24%, Pt62 13% |
| down | 271 | −0.35 | 1.00 | 4.6 | Pt68 35%, Pt65 25%, Pt67 16% |
| down | 272 | 0.80 | 0.00 | 1.6 | Pt64 79%, F45 7%, Pt66 6% |

The orbital that holds the electron, or part of it, spans 4.8 atoms and lies near the conduction band's edge, so the electron has gone to the band. From this start the defect doesn't localise that carrier, so this isn't counted as a charge state of its own. The carrier is taken as free, which leaves out any weaker binding.

##### Its transition levels

Of these states, that at 0 is lowest for every Fermi level in the gap.

#### The Pt-on-Cr antisite, on site Cr3

##### Charge +1

VASP printed this energy after each step of the relaxation, in eV, and then these last iterations.

```
   1 F= -.87035534E+03 E0= -.87035534E+03  d E =-.116146E-97  mag=    -3.0009
   1 F= -.87262818E+03 E0= -.87262818E+03  d E =-.117972E-13  mag=    -3.0000
   1 F= -.87254238E+03 E0= -.87254238E+03  d E =-.428372E-11  mag=    -3.0000
   1 F= -.87278954E+03 E0= -.87278954E+03  d E =-.106418E-21  mag=    -2.9999
   1 F= -.87269691E+03 E0= -.87269691E+03  d E =-.326352E-26  mag=    -3.0002
   1 F= -.87283286E+03 E0= -.87283286E+03  d E =-.158655E-18  mag=    -2.9997
   1 F= -.87281896E+03 E0= -.87281896E+03  d E =-.498007E-37  mag=    -3.0000
   1 F= -.87283428E+03 E0= -.87283428E+03  d E =-.788781E-13  mag=    -3.0000
   1 F= -.87282971E+03 E0= -.87282971E+03  d E =-.135865E-21  mag=    -2.9980
   1 F= -.87284242E+03 E0= -.87284242E+03  d E =-.887547E-16  mag=    -3.0000
   1 F= -.87283685E+03 E0= -.87283685E+03  d E =-.236144E-12  mag=    -3.0000
   1 F= -.87284363E+03 E0= -.87284363E+03  d E =-.208281-103  mag=    -3.0000
   1 F= -.87283705E+03 E0= -.87283705E+03  d E =-.108916E-11  mag=    -3.0000
   1 F= -.87284532E+03 E0= -.87284532E+03  d E =-.947107E-30  mag=    -3.0000
   1 F= -.87281951E+03 E0= -.87281951E+03  d E =-.534293E-38  mag=    -2.9898
   1 F= -.87284438E+03 E0= -.87284438E+03  d E =-.448085-107  mag=    -3.0000

       N       E                     dE             d eps       ncg     rms          rms(c)
...
DAV:  16    -0.872846107295E+03    0.77432E-03   -0.38396E-03  1704   0.245E-01    0.164E-01
DAV:  17    -0.872845477165E+03    0.63013E-03   -0.46049E-04   816   0.168E-01    0.119E-01
DAV:  18    -0.872844914795E+03    0.56237E-03   -0.72781E-04  1024   0.192E-01    0.907E-02
DAV:  19    -0.872844644787E+03    0.27001E-03   -0.87153E-04  1096   0.164E-01    0.748E-02
DAV:  20    -0.872844452671E+03    0.19212E-03   -0.32708E-04   712   0.157E-01    0.621E-02
DAV:  21    -0.872844377798E+03    0.74873E-04   -0.42853E-04   792   0.129E-01
   1 F= -.87284438E+03 E0= -.87284438E+03  d E =-.448085-107  mag=    -3.0000

  free  energy   TOTEN  =      -872.84437780 eV
  energy  without entropy=     -872.84437780  energy(sigma->0) =     -872.84437780
```

It has 2 holes more than the nominal charges would give. It started from the perfect crystal's positions, with the bonds round one or two ions bent to hold the extra charge, slightly shaken. In 16 steps F fell by 2.49 eV, E0 ended at −872.8444 eV, and the largest force ended at 0.046 eV/Å. The cell's moment is −3.00 μB, against 0.00 without the defect. The relaxation and the second sampling of k took 64 min of wall time on 16 CPU cores.

Its atoms are Be 1 to 4, F 5 to 52, Cr 53 to 59 and Pt 60 to 68. These are the relaxed atoms nearest to the defect, and any others that moved far, with the moments that VASP found in their spheres.

| Atom | From the defect (Å) | Offset x, y, z (Å) | Moved (Å) | Moment (μB) |
|---|---|---|---|---|
| Pt64 (the defect's) | 0.00 | 0.00 0.00 0.00 | 0.04 | −0.02 |
| F34 | 1.97 | 1.12 1.61 0.03 | 0.11 | 0.00 |
| F33 | 1.97 | −1.14 −1.60 −0.10 | 0.12 | 0.00 |
| F48 | 1.99 | −1.08 0.94 −1.37 | 0.11 | 0.00 |
| F44 | 1.99 | 1.11 −0.88 −1.40 | 0.11 | 0.00 |
| F29 | 1.99 | −1.08 0.87 1.42 | 0.07 | 0.00 |
| F30 | 1.99 | 1.17 −0.78 1.40 | 0.08 | 0.00 |
| F50 | 3.11 | −1.01 −1.51 2.53 | 0.05 | −0.01 |
| Pt66 | 3.40 | 2.09 0.29 −2.66 | 0.04 | 0.00 |
| F10 | 3.45 | 1.15 −3.25 0.11 | 0.02 | 0.00 |
| F9 | 3.47 | −1.17 3.27 −0.01 | 0.01 | 0.00 |
| Cr54 | 3.53 | −2.20 −2.38 1.40 | 0.03 | −2.69 |
| Cr58 | 3.57 | −2.22 2.43 1.38 | 0.02 | −2.69 |
| F37 | 3.59 | 1.30 1.74 2.86 | 0.06 | −0.01 |

VASP's levels round the last filled one were these, in eV.

```
 spin component 1
 k-point     1 :       0.2300   -0.2300    0.4580
  band No.  band energies     occupation
    259       1.5164      1.00000
    260       1.6262      1.00000
    261       1.7202      1.00000
    262       1.7474      1.00000
    263       1.7865      1.00000
    264       1.8419      1.00000
    265       2.7720      0.00000
    266       2.8597      0.00000
    267       3.0601      0.00000
    268       3.0812      0.00000
    269       3.3464      0.00000
    270       3.6278      0.00000
 spin component 2
 k-point     1 :       0.2300   -0.2300    0.4580
  band No.  band energies     occupation
    262       1.5051      1.00000
    263       1.6281      1.00000
    264       1.7002      1.00000
    265       1.7562      1.00000
    266       1.7861      1.00000
    267       1.8371      1.00000
    268       2.7440      0.00000
    269       2.8908      0.00000
    270       3.0515      0.00000
    271       3.0830      0.00000
    272       3.3485      0.00000
    273       3.6315      0.00000
```

The mean potential at the atoms differs from the perfect cell's so that −0.008 eV is added to each, and the perfect cell's highest filled level, 2.492 eV, is taken away. The shares are from VASP's projections on the atoms.

| Spin | Band | Level (eV) | Filling | Atoms spanned | Largest shares |
|---|---|---|---|---|---|
| up | 264 | −0.66 | 1.00 | 2.3 | Pt61 58%, Pt66 30%, F24 4% |
| up | 265 | 0.27 | 0.00 | 3.2 | Pt64 54%, F48 9%, Pt61 8% |
| down | 267 | −0.66 | 1.00 | 1.9 | Pt61 70%, Pt66 21%, F45 3% |
| down | 268 | 0.24 | 0.00 | 3.3 | Pt64 53%, F48 7%, Pt61 6% |

VASP's potentials at the atoms were these, in eV.

```
       1 -36.0542       2 -36.1383       3 -36.1089       4 -36.0954       5 -81.4431
       6 -81.4639       7 -80.6618       8 -80.7307       9 -81.4815      10 -81.5419
      11 -80.7169      12 -80.7137      13 -81.0214      14 -80.8641      15 -82.6394
      16 -81.7149      17 -81.8017      18 -82.6863      19 -80.8656      20 -81.7962
      21 -81.4862      22 -81.0351      23 -80.8346      24 -81.7205      25 -80.6941
      26 -81.1759      27 -81.5157      28 -81.0167      29 -82.3366      30 -82.3710
      31 -80.6617      32 -80.7372      33 -82.4261      34 -82.5277      35 -80.7162
      36 -80.7144      37 -81.1106      38 -80.8945      39 -82.6326      40 -81.7413
      41 -81.7979      42 -82.6997      43 -80.8485      44 -83.0610      45 -81.3585
      46 -81.0350      47 -80.8609      48 -82.9511      49 -80.6817      50 -81.3011
      51 -81.3300      52 -81.0528      53-158.9512      54-159.7345      55-159.7244
      56-159.0669      57-158.9458      58-159.7022      59-159.0720      60 -77.6987
      61 -76.2204      62 -77.6552      63 -77.5570      64 -79.4639      65 -77.6801
      66 -76.2631      67 -77.6811      68 -77.5666
```

The point-charge model gives +0.119 eV for the images. Beyond 3.28 Å the 60 far atoms' potentials differ from the model's by +0.002 V, with a scatter of 0.207 V. So E_corr = 0.119 − (+1)(0.002) = +0.117 eV.

E_defect − E_perfect = −872.8444 − (−840.0592) = −32.785 eV.

With the second sampling of k the same atoms gave this.

```
   1 F= -.87282245E+03 E0= -.87282245E+03  d E =-.798028-100  mag=    -3.0000
```

There the difference is −872.8225 − (−839.9954) = −32.827 eV. The error bar is √(0.042² + 0.207² + 0.002²), which is rounded to 0.21 eV.

Against the pure elements, with E_F = 0, E_f = −32.785 + (0.117) + (−11.787) − (−51.349) + (+1)(2.502) = 9.40 ± 0.21 eV. It becomes 9.40 + (−9.10) − (0.05) = 0.25 eV when fixed by the rival phases.

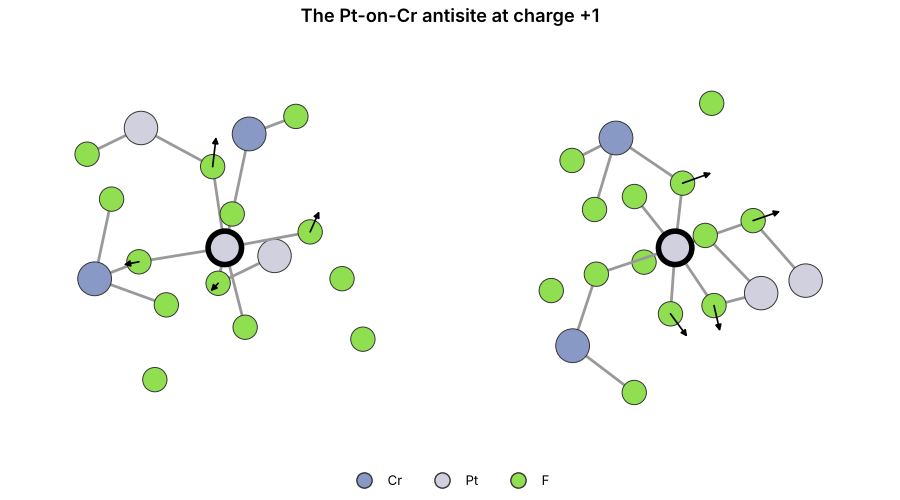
The relaxed atoms within 3.8 Å of the Pt-on-Cr antisite at charge +1, in two views. The defect's own atom has a thick black ring. An arrow starts at an atom's new place and shows the move that brought it there, 6 times enlarged, where that is over 0.1 Å.

##### Charge 0

VASP printed this energy after each step of the relaxation, in eV, and then these last iterations.

```
   1 F= -.86936850E+03 E0= -.86936835E+03  d E =-.295504E-03  mag=    -2.0007
   1 F= -.86952668E+03 E0= -.86952609E+03  d E =-.869527E+03  mag=    -2.0000
   2 F= -.86991085E+03 E0= -.86991079E+03  d E =-.869911E+03  mag=    -2.0000
   3 F= -.86982400E+03 E0= -.86982400E+03  d E =-.869824E+03  mag=    -2.0001
   4 F= -.86998298E+03 E0= -.86998289E+03  d E =-.869983E+03  mag=    -1.9994
   5 F= -.87001516E+03 E0= -.87001515E+03  d E =-.870015E+03  mag=    -2.0019
   6 F= -.87001865E+03 E0= -.87001864E+03  d E =-.870019E+03  mag=    -1.9989
   7 F= -.87002972E+03 E0= -.87002971E+03  d E =-.870030E+03  mag=    -1.9997
   8 F= -.87003765E+03 E0= -.87003763E+03  d E =-.870038E+03  mag=    -2.0006
   9 F= -.87005204E+03 E0= -.87005203E+03  d E =-.870052E+03  mag=    -1.9998
  10 F= -.87000427E+03 E0= -.87000426E+03  d E =-.870004E+03  mag=    -1.9996
  11 F= -.87008678E+03 E0= -.87008678E+03  d E =-.870087E+03  mag=    -1.9996
  12 F= -.87000828E+03 E0= -.87000828E+03  d E =-.870008E+03  mag=    -2.0025
  13 F= -.87010407E+03 E0= -.87010407E+03  d E =-.870104E+03  mag=    -2.0021
  14 F= -.87006445E+03 E0= -.87006445E+03  d E =-.870064E+03  mag=    -2.0005
  15 F= -.87011101E+03 E0= -.87011101E+03  d E =-.870111E+03  mag=    -2.0019
  16 F= -.87010669E+03 E0= -.87010669E+03  d E =-.870107E+03  mag=    -2.0001
  17 F= -.87011191E+03 E0= -.87011191E+03  d E =-.870112E+03  mag=    -2.0004
  18 F= -.87011118E+03 E0= -.87011118E+03  d E =-.870111E+03  mag=    -1.9999
   1 F= -.87011242E+03 E0= -.87011242E+03  d E =-.713925E-06  mag=    -1.9999

       N       E                     dE             d eps       ncg     rms          rms(c)
...
DAV:   4    -0.870120145985E+03    0.11591E-01   -0.27254E-02  1600   0.714E-01    0.148E+00
DAV:   5    -0.870115012315E+03    0.51337E-02   -0.21090E-02  1296   0.503E-01    0.665E-01
DAV:   6    -0.870112985101E+03    0.20272E-02   -0.12185E-02  1848   0.399E-01    0.325E-01
DAV:   7    -0.870112460753E+03    0.52435E-03   -0.27248E-03  1304   0.226E-01    0.216E-01
DAV:   8    -0.870112428226E+03    0.32526E-04   -0.21778E-03  1488   0.154E-01    0.104E-01
DAV:   9    -0.870112423910E+03    0.43164E-05   -0.20349E-04   624   0.602E-02
   1 F= -.87011242E+03 E0= -.87011242E+03  d E =-.713925E-06  mag=    -1.9999

  free  energy   TOTEN  =      -870.11242391 eV
  energy  without entropy=     -870.11242320  energy(sigma->0) =     -870.11242355
```

It started from PET-MAD's structure, with the bonds round one or two ions bent to hold the extra charge, slightly shaken. In 20 steps F fell by 0.74 eV, E0 ended at −870.1124 eV, and the largest force ended at 0.038 eV/Å. The cell's moment is −2.00 μB, against 0.00 without the defect. The relaxation and the second sampling of k took 35 min of wall time on 16 CPU cores.

Its atoms are Be 1 to 4, F 5 to 52, Cr 53 to 59 and Pt 60 to 68. These are the relaxed atoms nearest to the defect, and any others that moved far, with the moments that VASP found in their spheres.

| Atom | From the defect (Å) | Offset x, y, z (Å) | Moved (Å) | Moment (μB) |
|---|---|---|---|---|
| Pt64 (the defect's) | 0.00 | 0.00 0.00 0.00 | 0.02 | 0.62 |
| F29 | 1.99 | −1.07 0.86 1.44 | 0.10 | 0.00 |
| F44 | 2.00 | 1.11 −0.89 −1.40 | 0.11 | 0.00 |
| F33 | 2.00 | −1.16 −1.63 −0.09 | 0.13 | 0.01 |
| F34 | 2.00 | 1.14 1.64 0.04 | 0.10 | 0.01 |
| F48 | 2.17 | −1.13 1.09 −1.50 | 0.30 | 0.10 |
| F30 | 2.18 | 1.29 −0.83 1.55 | 0.26 | 0.07 |
| F50 | 3.11 | −0.99 −1.52 2.53 | 0.05 | −0.01 |
| Pt66 | 3.39 | 2.08 0.29 −2.66 | 0.02 | −0.01 |
| F10 | 3.42 | 1.15 −3.22 0.14 | 0.06 | 0.00 |
| F9 | 3.48 | −1.14 3.29 0.01 | 0.04 | 0.00 |
| Cr54 | 3.50 | −2.18 −2.37 1.37 | 0.03 | −2.69 |
| Cr58 | 3.56 | −2.18 2.44 1.40 | 0.06 | −2.68 |
| F6 | 3.63 | −3.29 −0.80 1.31 | 0.05 | 0.00 |

VASP's levels round the last filled one were these, in eV.

```
 spin component 1
 k-point     1 :       0.2300   -0.2300    0.4580
  band No.  band energies     occupation
    260       2.1195      1.00000
    261       2.1576      1.00000
    262       2.2848      1.00000
    263       2.3931      1.00000
    264       2.4072      1.00000
    265       2.7768      0.99999
    266       2.9012      0.00001
    267       2.9287      0.00000
    268       3.1811      0.00000
    269       3.4540      0.00000
    270       3.6578      0.00000
    271       3.7258      0.00000
 spin component 2
 k-point     1 :       0.2300   -0.2300    0.4580
  band No.  band energies     occupation
    262       2.0738      1.00000
    263       2.1089      1.00000
    264       2.2057      1.00000
    265       2.3027      1.00000
    266       2.4125      1.00000
    267       2.4709      1.00000
    268       2.9220      0.00000
    269       2.9423      0.00000
    270       3.2083      0.00000
    271       3.4727      0.00000
    272       3.6697      0.00000
    273       3.7926      0.00000
```

The mean potential at the atoms differs from the perfect cell's so that −0.017 eV is added to each, and the perfect cell's highest filled level, 2.492 eV, is taken away. The shares are from VASP's projections on the atoms.

| Spin | Band | Level (eV) | Filling | Atoms spanned | Largest shares |
|---|---|---|---|---|---|
| up | 265 | 0.27 | 1.00 | 4.5 | Pt64 33%, Pt61 31%, F48 13% |
| up | 266 | 0.39 | 0.00 | 8.2 | Pt67 20%, Pt68 19%, Pt60 15% |
| down | 267 | −0.04 | 1.00 | 1.8 | Pt61 75%, F48 8%, Pt66 7% |
| down | 268 | 0.41 | 0.00 | 7.4 | Pt67 21%, Pt68 20%, Pt60 15% |

The defect, or an ion beside it, has given up one or more of the electrons that its nominal charge would keep. The orbital that holds the electron, or part of it, spans 4.5 atoms and lies near the conduction band's edge, so the electron has gone to the band. From this start the defect doesn't localise that carrier, so this isn't counted as a charge state of its own. The carrier is taken as free, which leaves out any weaker binding.

##### Charge −1

VASP printed this energy after each step of the relaxation, in eV, and then these last iterations.

```
   1 F= -.86538381E+03 E0= -.86538322E+03  d E =-.118665E-02  mag=    -3.0048
   1 F= -.86645365E+03 E0= -.86645365E+03  d E =-.130745E-11  mag=    -5.0022
   1 F= -.86660470E+03 E0= -.86660322E+03  d E =-.297415E-02  mag=    -3.1529
   1 F= -.86675850E+03 E0= -.86675732E+03  d E =-.234748E-02  mag=    -3.0860
   1 F= -.86695028E+03 E0= -.86695028E+03  d E =-.365774E-12  mag=    -3.0001
   1 F= -.86694505E+03 E0= -.86694505E+03  d E =-.407294E-11  mag=    -3.0001
   1 F= -.86700292E+03 E0= -.86700292E+03  d E =-.141951E-12  mag=    -3.0000
   1 F= -.86700583E+03 E0= -.86700583E+03  d E =-.200276E-13  mag=    -3.0000
   1 F= -.86701557E+03 E0= -.86701557E+03  d E =-.496959E-13  mag=    -3.0005
   1 F= -.86701516E+03 E0= -.86701516E+03  d E =-.130410E-14  mag=    -3.0000
   1 F= -.86701899E+03 E0= -.86701899E+03  d E =-.615604E-11  mag=    -3.0000
   1 F= -.86701765E+03 E0= -.86701765E+03  d E =-.801691E-15  mag=    -2.9993
   1 F= -.86705137E+03 E0= -.86705137E+03  d E =-.159180E-14  mag=    -1.0000
   1 F= -.86705137E+03 E0= -.86705137E+03  d E =-.369524E-12  mag=    -0.9994

       N       E                     dE             d eps       ncg     rms          rms(c)
...
DAV:  12    -0.867058062872E+03    0.28461E-02   -0.18048E-02  1504   0.536E-01    0.357E-01
DAV:  13    -0.867055725457E+03    0.23374E-02   -0.55357E-03  1976   0.399E-01    0.267E-01
DAV:  14    -0.867053133650E+03    0.25918E-02   -0.16519E-03  1128   0.418E-01    0.185E-01
DAV:  15    -0.867051508914E+03    0.16247E-02   -0.39943E-03  1568   0.436E-01    0.133E-01
DAV:  16    -0.867051502196E+03    0.67173E-05   -0.36390E-03  1360   0.207E-01    0.940E-02
DAV:  17    -0.867051368052E+03    0.13414E-03   -0.22337E-04   664   0.127E-01
   1 F= -.86705137E+03 E0= -.86705137E+03  d E =-.369524E-12  mag=    -0.9994

  free  energy   TOTEN  =      -867.05136805 eV
  energy  without entropy=     -867.05136805  energy(sigma->0) =     -867.05136805
```

It started from the perfect crystal's positions, slightly shaken. In 14 steps F fell by 1.67 eV, E0 ended at −867.0514 eV, and the largest force ended at 0.192 eV/Å. The cell's moment is −1.00 μB, against 0.00 without the defect. The relaxation and the second sampling of k took 57 min of wall time on 16 CPU cores.

Its atoms are Be 1 to 4, F 5 to 52, Cr 53 to 59 and Pt 60 to 68. These are the relaxed atoms nearest to the defect, and any others that moved far, with the moments that VASP found in their spheres.

| Atom | From the defect (Å) | Offset x, y, z (Å) | Moved (Å) | Moment (μB) |
|---|---|---|---|---|
| Pt64 (the defect's) | 0.00 | 0.00 0.00 0.00 | 0.08 | 0.67 |
| F29 | 1.98 | −1.08 0.86 1.42 | 0.07 | 0.00 |
| F33 | 1.99 | −1.16 −1.62 −0.12 | 0.18 | 0.01 |
| F34 | 2.00 | 1.14 1.64 0.01 | 0.14 | 0.01 |
| F44 | 2.00 | 1.11 −0.91 −1.40 | 0.17 | 0.01 |
| F30 | 2.18 | 1.30 −0.82 1.54 | 0.25 | 0.09 |
| F48 | 2.20 | −1.12 1.11 −1.53 | 0.33 | 0.11 |
| F50 | 3.09 | −1.02 −1.50 2.50 | 0.11 | −0.01 |
| Pt66 | 3.36 | 2.06 0.30 −2.63 | 0.04 | 0.00 |
| F10 | 3.42 | 1.16 −3.22 0.12 | 0.04 | 0.00 |
| F9 | 3.49 | −1.14 3.30 −0.01 | 0.06 | 0.01 |
| Cr54 | 3.50 | −2.19 −2.37 1.36 | 0.06 | −2.68 |
| F37 | 3.53 | 1.32 1.72 2.79 | 0.16 | −0.01 |
| Cr58 | 3.56 | −2.18 2.45 1.39 | 0.07 | −2.68 |

VASP's levels round the last filled one were these, in eV.

```
 spin component 1
 k-point     1 :       0.2300   -0.2300    0.4580
  band No.  band energies     occupation
    261       1.9709      1.00000
    262       2.0500      1.00000
    263       2.0635      1.00000
    264       2.0974      1.00000
    265       2.5590      1.00000
    266       3.2577      1.00000
    267       3.4885      0.00000
    268       3.5596      0.00000
    269       3.6472      0.00000
    270       3.9813      0.00000
    271       4.1754      0.00000
    272       4.3116      0.00000
 spin component 2
 k-point     1 :       0.2300   -0.2300    0.4580
  band No.  band energies     occupation
    262       1.8827      1.00000
    263       1.9613      1.00000
    264       2.0230      1.00000
    265       2.0784      1.00000
    266       2.1112      1.00000
    267       2.1797      1.00000
    268       3.6329      0.00000
    269       3.6642      0.00000
    270       3.8931      0.00000
    271       3.9818      0.00000
    272       4.1039      0.00000
    273       4.1611      0.00000
```

The mean potential at the atoms differs from the perfect cell's so that −0.064 eV is added to each, and the perfect cell's highest filled level, 2.492 eV, is taken away. The shares are from VASP's projections on the atoms.

| Spin | Band | Level (eV) | Filling | Atoms spanned | Largest shares |
|---|---|---|---|---|---|
| up | 266 | 0.70 | 1.00 | 7.5 | Pt60 22%, Pt67 19%, Pt63 15% |
| up | 267 | 0.93 | 0.00 | 8.5 | Pt60 19%, Pt65 18%, Pt63 13% |
| down | 267 | −0.38 | 1.00 | 1.7 | Pt61 75%, F48 9%, Pt66 5% |
| down | 268 | 1.08 | 0.00 | 6.6 | Pt62 25%, Pt65 22%, Pt63 15% |

The defect, or an ion beside it, has given up one or more of the electrons that its nominal charge would keep. The orbital that holds the electron, or part of it, spans 7.5 atoms and lies near the conduction band's edge, so the electron has gone to the band. From this start the defect doesn't localise that carrier, so this isn't counted as a charge state of its own. The carrier is taken as free, which leaves out any weaker binding.

##### Its transition levels

Only charge +1 counts as a state of its own, so no level is found.

#### The F vacancy, on site F13

##### Charge +1

VASP printed this energy after each step of the relaxation, in eV, and then these last iterations.

```
   1 F= -.83538977E+03 E0= -.83538872E+03  d E =-.208634E-02  mag=     0.7437
   1 F= -.83545073E+03 E0= -.83544604E+03  d E =-.835451E+03  mag=     0.5429
   2 F= -.83381829E+03 E0= -.83381369E+03  d E =-.833818E+03  mag=     0.5212
   3 F= -.83484452E+03 E0= -.83484015E+03  d E =-.834845E+03  mag=     0.4747
   4 F= -.83544463E+03 E0= -.83544010E+03  d E =-.835445E+03  mag=     0.5079
   5 F= -.83507633E+03 E0= -.83507345E+03  d E =-.835076E+03  mag=     0.2454
   6 F= -.83372210E+03 E0= -.83372210E+03  d E =-.833722E+03  mag=     0.0000
   7 F= -.83500124E+03 E0= -.83499918E+03  d E =-.835001E+03  mag=     0.1554
   8 F= -.83523432E+03 E0= -.83523158E+03  d E =-.835234E+03  mag=     0.2294
   9 F= -.83521969E+03 E0= -.83521748E+03  d E =-.835220E+03  mag=     0.1714
  10 F= -.83532030E+03 E0= -.83531898E+03  d E =-.835320E+03  mag=     0.0881
  11 F= -.83550044E+03 E0= -.83549918E+03  d E =-.835500E+03  mag=     0.0830
  12 F= -.83523229E+03 E0= -.83522940E+03  d E =-.835232E+03  mag=     0.2470
  13 F= -.83285067E+03 E0= -.83284707E+03  d E =-.832851E+03  mag=     0.3444
  14 F= -.83507939E+03 E0= -.83507694E+03  d E =-.835079E+03  mag=     0.1975
  15 F= -.83538024E+03 E0= -.83537779E+03  d E =-.835380E+03  mag=     0.1962
  16 F= -.83548239E+03 E0= -.83547906E+03  d E =-.835482E+03  mag=     0.3055
  17 F= -.83514100E+03 E0= -.83513849E+03  d E =-.835141E+03  mag=     0.2040
  18 F= -.83571395E+03 E0= -.83571108E+03  d E =-.835714E+03  mag=     0.2447
  19 F= -.83571106E+03 E0= -.83570771E+03  d E =-.835711E+03  mag=     0.3073
  20 F= -.83475208E+03 E0= -.83474868E+03  d E =-.834752E+03  mag=     0.3131
  21 F= -.83536867E+03 E0= -.83536560E+03  d E =-.835369E+03  mag=     0.2695
  22 F= -.83577482E+03 E0= -.83577173E+03  d E =-.835775E+03  mag=     0.2733
  23 F= -.83573438E+03 E0= -.83573133E+03  d E =-.835734E+03  mag=     0.2673
  24 F= -.83577959E+03 E0= -.83577674E+03  d E =-.835780E+03  mag=     0.2436
  25 F= -.83569085E+03 E0= -.83568730E+03  d E =-.835691E+03  mag=     0.3357
  26 F= -.83490906E+03 E0= -.83490498E+03  d E =-.834909E+03  mag=     0.4204
  27 F= -.83555762E+03 E0= -.83555436E+03  d E =-.835558E+03  mag=     0.2945
  28 F= -.83584537E+03 E0= -.83584211E+03  d E =-.835845E+03  mag=     0.2949
  29 F= -.83585746E+03 E0= -.83585410E+03  d E =-.835857E+03  mag=     0.3080
  30 F= -.83557265E+03 E0= -.83556950E+03  d E =-.835573E+03  mag=     0.2800
  31 F= -.83588469E+03 E0= -.83588138E+03  d E =-.835885E+03  mag=     0.3017
  32 F= -.83569658E+03 E0= -.83569311E+03  d E =-.835697E+03  mag=     0.3240
  33 F= -.83424220E+03 E0= -.83423917E+03  d E =-.834242E+03  mag=     0.2650
  34 F= -.83559348E+03 E0= -.83559014E+03  d E =-.835593E+03  mag=     0.3053
  35 F= -.83574423E+03 E0= -.83574088E+03  d E =-.835744E+03  mag=     0.3075
  36 F= -.83579288E+03 E0= -.83578945E+03  d E =-.835793E+03  mag=     0.3190
  37 F= -.83587362E+03 E0= -.83587013E+03  d E =-.835874E+03  mag=     0.3264
  38 F= -.83589222E+03 E0= -.83588878E+03  d E =-.835892E+03  mag=     0.3204
  39 F= -.83588262E+03 E0= -.83587916E+03  d E =-.835883E+03  mag=     0.3230
  40 F= -.83532989E+03 E0= -.83532615E+03  d E =-.835330E+03  mag=     0.3650
  41 F= -.83588020E+03 E0= -.83587667E+03  d E =-.835880E+03  mag=     0.3330
  42 F= -.83563206E+03 E0= -.83562846E+03  d E =-.835632E+03  mag=     0.3421
  43 F= -.83444406E+03 E0= -.83444056E+03  d E =-.834444E+03  mag=     0.3274
  44 F= -.83560057E+03 E0= -.83559728E+03  d E =-.835601E+03  mag=     0.2979
  45 F= -.83575494E+03 E0= -.83575154E+03  d E =-.835755E+03  mag=     0.3133
   1 F= -.83575862E+03 E0= -.83575667E+03  d E =-.390565E-02  mag=     0.3102
   1 F= -.83589676E+03 E0= -.83589447E+03  d E =-.457767E-02  mag=     0.3094

       N       E                     dE             d eps       ncg     rms          rms(c)
DAV:   1    -0.835897685096E+03   -0.83590E+03   -0.34693E-02  1256   0.493E-01    0.833E-01
DAV:   2    -0.835895849361E+03    0.18357E-02   -0.21862E-03   632   0.225E-01    0.438E-01
DAV:   3    -0.835896760807E+03   -0.91145E-03   -0.64580E-04   576   0.155E-01
   1 F= -.83589676E+03 E0= -.83589447E+03  d E =-.457767E-02  mag=     0.3094

  free  energy   TOTEN  =      -835.89676081 eV
  energy  without entropy=     -835.89218314  energy(sigma->0) =     -835.89447197
```

It started from the perfect crystal's positions, slightly shaken. In 48 steps F fell by 0.51 eV, E0 ended at −835.8945 eV, and the largest force ended at 0.542 eV/Å. The cell's moment is 0.18 μB, against 0.00 without the defect. The relaxation took 298 min of wall time on 16 CPU cores.

Its atoms are Be 1 to 4, F 5 to 51, Cr 52 to 59 and Pt 60 to 67. These are the relaxed atoms nearest to the defect, and any others that moved far, with the moments that VASP found in their spheres.

| Atom | From the defect (Å) | Offset x, y, z (Å) | Moved (Å) | Moment (μB) |
|---|---|---|---|---|
| Pt63 | 1.84 | 0.88 1.61 0.07 | 0.12 | 0.74 |
| Pt64 | 2.17 | −0.55 −1.71 1.22 | 0.17 | 0.04 |
| F13 | 2.56 | −2.10 0.60 −1.33 | 0.16 | −0.01 |
| F18 | 2.58 | −1.95 −1.68 −0.16 | 0.34 | 0.13 |
| F37 | 2.68 | 2.26 0.64 −1.30 | 0.10 | 0.00 |
| F16 | 2.70 | −1.34 −0.03 2.34 | 0.11 | 0.00 |
| F26 | 2.73 | −0.05 2.13 −1.70 | 0.16 | 0.00 |
| F41 | 2.74 | 2.22 −1.60 −0.08 | 0.07 | 0.00 |
| F29 | 2.89 | −0.08 −0.31 −2.87 | 0.18 | 0.00 |
| F39 | 3.13 | 0.95 −1.57 2.54 | 0.14 | 0.01 |
| F49 | 3.18 | 0.03 −2.69 −1.69 | 0.20 | −0.01 |
| Cr57 | 3.37 | −1.21 1.24 −2.89 | 0.18 | −2.70 |
| Pt67 | 3.40 | 1.06 −3.23 0.09 | 0.13 | 0.01 |
| Pt60 | 3.47 | −0.76 3.18 1.18 | 0.04 | 0.02 |
| Pt65 | 7.55 | 3.03 −0.75 −6.87 | 0.04 | −0.36 |

VASP's levels round the last filled one were these, in eV.

```
 spin component 1
 k-point     1 :       0.2300   -0.2300    0.4580
  band No.  band energies     occupation
    259       1.1853      1.00000
    260       1.2271      1.00000
    261       1.2654      1.00000
    262       1.3589      1.00000
    263       1.4099      1.00000
    264       1.4282      1.00000
    265       1.5904      0.08959
    266       2.7506      0.00000
    267       3.1623      0.00000
    268       3.4230      0.00000
    269       3.6605      0.00000
    270       3.8097      0.00000
 spin component 2
 k-point     1 :       0.2300   -0.2300    0.4580
  band No.  band energies     occupation
    259       1.0844      1.00000
    260       1.2126      1.00000
    261       1.2623      1.00000
    262       1.3283      1.00000
    263       1.4276      1.00000
    264       1.5524      0.91041
    265       2.5858      0.00000
    266       2.8384      0.00000
    267       3.2151      0.00000
    268       3.5395      0.00000
    269       3.7140      0.00000
    270       3.8395      0.00000
```

The mean potential at the atoms differs from the perfect cell's so that +0.071 eV is added to each, and the perfect cell's highest filled level, 2.492 eV, is taken away. The shares are from VASP's projections on the atoms.

| Spin | Band | Level (eV) | Filling | Atoms spanned | Largest shares |
|---|---|---|---|---|---|
| up | 264 | −0.99 | 1.00 | 7.5 | Pt66 26%, Pt60 13%, Pt63 12% |
| up | 265 | −0.83 | 0.09 | 2.9 | Pt65 42%, Pt61 41%, F24 4% |
| down | 264 | −0.87 | 0.91 | 5.4 | Pt63 34%, Pt60 18%, Pt62 12% |
| down | 265 | 0.17 | 0.00 | 3 | Pt63 55%, Pt62 12%, F18 10% |

The defect, or an ion beside it, has taken one or more electrons from the host, each of which leaves a hole. The orbital that holds the hole, or part of it, spans 2.9 atoms and lies near the valence band's edge, so the hole has gone to the band. From this start the defect doesn't localise that carrier, so this isn't counted as a charge state of its own. The carrier is taken as free, which leaves out any weaker binding.

##### Charge 0

VASP printed this energy after each step of the relaxation, in eV, and then these last iterations.

```
   1 F= -.83330082E+03 E0= -.83329925E+03  d E =-.314190E-02  mag=     0.4687
   1 F= -.83318645E+03 E0= -.83318218E+03  d E =-.833186E+03  mag=     0.5458
   2 F= -.83365294E+03 E0= -.83364864E+03  d E =-.833653E+03  mag=     0.5392
   3 F= -.83266698E+03 E0= -.83266259E+03  d E =-.832667E+03  mag=     0.5198
   4 F= -.83367155E+03 E0= -.83366710E+03  d E =-.833672E+03  mag=     0.5093
   5 F= -.83349056E+03 E0= -.83348666E+03  d E =-.833491E+03  mag=     0.6107
   6 F= -.83350731E+03 E0= -.83350315E+03  d E =-.833507E+03  mag=     0.5636
   7 F= -.83365601E+03 E0= -.83365183E+03  d E =-.833656E+03  mag=     0.5602
   8 F= -.83375267E+03 E0= -.83374859E+03  d E =-.833753E+03  mag=     0.5802
   9 F= -.83373131E+03 E0= -.83372776E+03  d E =-.833731E+03  mag=     0.6647
  10 F= -.83349808E+03 E0= -.83349491E+03  d E =-.833498E+03  mag=     0.7176
  11 F= -.83375357E+03 E0= -.83375003E+03  d E =-.833754E+03  mag=     0.6658
  12 F= -.83375600E+03 E0= -.83375236E+03  d E =-.833756E+03  mag=     0.6506
  13 F= -.83385044E+03 E0= -.83384704E+03  d E =-.833850E+03  mag=     0.6857
  14 F= -.83374680E+03 E0= -.83374526E+03  d E =-.833747E+03  mag=     0.8936
  15 F= -.83394872E+03 E0= -.83394642E+03  d E =-.833949E+03  mag=     0.8191
  16 F= -.83395423E+03 E0= -.83395206E+03  d E =-.833954E+03  mag=     0.8329
  17 F= -.83396278E+03 E0= -.83396117E+03  d E =-.833963E+03  mag=     0.8866
  18 F= -.83183284E+03 E0= -.83183284E+03  d E =-.831833E+03  mag=     1.0000
  19 F= -.83392305E+03 E0= -.83392151E+03  d E =-.833923E+03  mag=     0.8930
  20 F= -.83400482E+03 E0= -.83400317E+03  d E =-.834005E+03  mag=     0.8828
  21 F= -.83398439E+03 E0= -.83398372E+03  d E =-.833984E+03  mag=     0.9621
  22 F= -.83404241E+03 E0= -.83404181E+03  d E =-.834042E+03  mag=     0.9658
  23 F= -.83388977E+03 E0= -.83388977E+03  d E =-.833890E+03  mag=     1.0000
  24 F= -.83404057E+03 E0= -.83403987E+03  d E =-.834041E+03  mag=     0.9688
  25 F= -.83403574E+03 E0= -.83403536E+03  d E =-.834036E+03  mag=     0.9814
  26 F= -.83404282E+03 E0= -.83404244E+03  d E =-.834043E+03  mag=     0.9803
  27 F= -.83404905E+03 E0= -.83404735E+03  d E =-.834049E+03  mag=     0.8906
  28 F= -.83308754E+03 E0= -.83308686E+03  d E =-.833088E+03  mag=     0.9607
  29 F= -.83402408E+03 E0= -.83402324E+03  d E =-.834024E+03  mag=     0.9554
  30 F= -.83405705E+03 E0= -.83405661E+03  d E =-.834057E+03  mag=     0.9770
  31 F= -.83404267E+03 E0= -.83404169E+03  d E =-.834043E+03  mag=     0.9408
  32 F= -.83391378E+03 E0= -.83391217E+03  d E =-.833914E+03  mag=     0.8878
  33 F= -.83405738E+03 E0= -.83405665E+03  d E =-.834057E+03  mag=     0.9576
  34 F= -.83392697E+03 E0= -.83392608E+03  d E =-.833927E+03  mag=     0.9465
  35 F= -.83405243E+03 E0= -.83405182E+03  d E =-.834052E+03  mag=     0.9654
  36 F= -.83399917E+03 E0= -.83399908E+03  d E =-.833999E+03  mag=     0.9968
  37 F= -.83407864E+03 E0= -.83407792E+03  d E =-.834079E+03  mag=     0.9630
  38 F= -.83405555E+03 E0= -.83405497E+03  d E =-.834056E+03  mag=     0.9706
  39 F= -.83408469E+03 E0= -.83408390E+03  d E =-.834085E+03  mag=     0.9550
  40 F= -.83406134E+03 E0= -.83406036E+03  d E =-.834061E+03  mag=     0.9412
  41 F= -.83408293E+03 E0= -.83408211E+03  d E =-.834083E+03  mag=     0.9512
  42 F= -.83408127E+03 E0= -.83408023E+03  d E =-.834081E+03  mag=     0.9359
  43 F= -.83392347E+03 E0= -.83392268E+03  d E =-.833923E+03  mag=     0.9561
  44 F= -.83407900E+03 E0= -.83407793E+03  d E =-.834079E+03  mag=     0.9353
  45 F= -.83387748E+03 E0= -.83387702E+03  d E =-.833877E+03  mag=     0.9756
  46 F= -.83405414E+03 E0= -.83405341E+03  d E =-.834054E+03  mag=     0.9580
   1 F= -.83408758E+03 E0= -.83408731E+03  d E =-.531471E-03  mag=     0.9592

       N       E                     dE             d eps       ncg     rms          rms(c)
DAV:   1    -0.834087512505E+03   -0.83409E+03   -0.57178E-03   872   0.290E-01    0.144E-01
DAV:   2    -0.834087545409E+03   -0.32904E-04   -0.81794E-04   624   0.195E-01    0.133E-01
DAV:   3    -0.834087578432E+03   -0.33023E-04   -0.40630E-04   608   0.122E-01
   1 F= -.83408758E+03 E0= -.83408731E+03  d E =-.531471E-03  mag=     0.9592

  free  energy   TOTEN  =      -834.08757843 eV
  energy  without entropy=     -834.08704696  energy(sigma->0) =     -834.08731270
```

It started from PET-MAD's structure, with the bonds round one or two ions bent to hold the extra charge, slightly shaken. In 48 steps F fell by 0.79 eV, E0 ended at −834.0873 eV, and the largest force ended at 0.257 eV/Å. The cell's moment is 0.99 μB, against 0.00 without the defect. The relaxation and the second sampling of k took 197 min of wall time on 16 CPU cores.

Its atoms are Be 1 to 4, F 5 to 51, Cr 52 to 59 and Pt 60 to 67. These are the relaxed atoms nearest to the defect, and any others that moved far, with the moments that VASP found in their spheres.

| Atom | From the defect (Å) | Offset x, y, z (Å) | Moved (Å) | Moment (μB) |
|---|---|---|---|---|
| Pt63 | 1.88 | 0.86 1.68 0.03 | 0.13 | 0.70 |
| Pt64 | 2.12 | −0.60 −1.66 1.17 | 0.10 | 0.03 |
| F13 | 2.52 | −2.05 0.73 −1.27 | 0.14 | 0.00 |
| F18 | 2.55 | −2.00 −1.57 −0.18 | 0.26 | 0.13 |
| F41 | 2.64 | 2.17 −1.51 −0.10 | 0.09 | 0.00 |
| F16 | 2.65 | −1.35 0.00 2.29 | 0.12 | 0.00 |
| F37 | 2.69 | 2.25 0.73 −1.27 | 0.07 | −0.01 |
| F29 | 2.82 | −0.13 −0.14 −2.82 | 0.05 | 0.00 |
| F26 | 2.86 | −0.07 2.29 −1.71 | 0.06 | 0.00 |
| F39 | 3.07 | 0.91 −1.56 2.48 | 0.07 | 0.00 |
| F49 | 3.08 | −0.02 −2.59 −1.68 | 0.06 | −0.01 |
| Pt67 | 3.33 | 1.03 −3.17 0.04 | 0.04 | 0.01 |
| Cr57 | 3.44 | −1.25 1.41 −2.87 | 0.03 | −2.69 |
| Pt60 | 3.49 | −0.78 3.20 1.14 | 0.10 | 0.00 |

VASP's levels round the last filled one were these, in eV.

```
 spin component 1
 k-point     1 :       0.2300   -0.2300    0.4580
  band No.  band energies     occupation
    260       2.1178      1.00000
    261       2.1313      1.00000
    262       2.1639      1.00000
    263       2.1925      1.00000
    264       2.2703      0.99992
    265       2.2884      0.99346
    266       2.5381      0.00000
    267       2.9575      0.00000
    268       3.3080      0.00000
    269       3.4381      0.00000
    270       3.6143      0.00000
    271       4.1163      0.00000
 spin component 2
 k-point     1 :       0.2300   -0.2300    0.4580
  band No.  band energies     occupation
    259       2.1016      1.00000
    260       2.1268      1.00000
    261       2.1650      1.00000
    262       2.1701      1.00000
    263       2.2580      1.00000
    264       2.2681      0.99995
    265       2.3585      0.00668
    266       2.6288      0.00000
    267       2.9963      0.00000
    268       3.4022      0.00000
    269       3.4814      0.00000
    270       3.6523      0.00000
```

The mean potential at the atoms differs from the perfect cell's so that +0.050 eV is added to each, and the perfect cell's highest filled level, 2.492 eV, is taken away. The shares are from VASP's projections on the atoms.

| Spin | Band | Level (eV) | Filling | Atoms spanned | Largest shares |
|---|---|---|---|---|---|
| up | 265 | −0.15 | 0.99 | 2.6 | Pt61 45%, Pt65 43%, F24 3% |
| up | 266 | 0.10 | 0.00 | 4.6 | Pt62 38%, Pt64 24%, Pt63 7% |
| down | 264 | −0.17 | 1.00 | 2.1 | Pt65 61%, Pt61 32% |
| down | 265 | −0.08 | 0.01 | 3.3 | Pt63 51%, Pt62 15%, Pt64 10% |

The defect, or an ion beside it, has taken one or more electrons from the host, each of which leaves a hole. The orbital that holds the hole, or part of it, spans 3.3 atoms and lies near the valence band's edge, so the hole has gone to the band. From this start the defect doesn't localise that carrier, so this isn't counted as a charge state of its own. The carrier is taken as free, which leaves out any weaker binding.

##### Charge −1

VASP printed this energy after each step of the relaxation, in eV, and then these last iterations.

```
   1 F= -.83046958E+03 E0= -.83046958E+03  d E =-.340527E-13  mag=     2.0013
   1 F= -.83127985E+03 E0= -.83127985E+03  d E =-.831280E+03  mag=    -0.0004
   2 F= -.83092756E+03 E0= -.83092756E+03  d E =-.830928E+03  mag=     0.0004
   3 F= -.83155241E+03 E0= -.83155241E+03  d E =-.831552E+03  mag=     0.0001
   4 F= -.83146673E+03 E0= -.83146673E+03  d E =-.831467E+03  mag=     0.0001
   5 F= -.83162679E+03 E0= -.83162679E+03  d E =-.831627E+03  mag=    -0.0002
   6 F= -.83159470E+03 E0= -.83159470E+03  d E =-.831595E+03  mag=    -0.0000
   7 F= -.83164693E+03 E0= -.83164693E+03  d E =-.831647E+03  mag=    -0.0004
   8 F= -.83165867E+03 E0= -.83165867E+03  d E =-.831659E+03  mag=    -0.0002
   9 F= -.83167472E+03 E0= -.83167472E+03  d E =-.831675E+03  mag=    -0.0004
  10 F= -.83169543E+03 E0= -.83169543E+03  d E =-.831695E+03  mag=    -0.0001
  11 F= -.83169941E+03 E0= -.83169941E+03  d E =-.831699E+03  mag=    -0.0002
  12 F= -.83171193E+03 E0= -.83171193E+03  d E =-.831712E+03  mag=    -0.0000
  13 F= -.83170893E+03 E0= -.83170893E+03  d E =-.831709E+03  mag=    -0.0001
  14 F= -.83171703E+03 E0= -.83171703E+03  d E =-.831717E+03  mag=     0.0003
  15 F= -.83171549E+03 E0= -.83171549E+03  d E =-.831715E+03  mag=    -0.0002
  16 F= -.83171764E+03 E0= -.83171764E+03  d E =-.831718E+03  mag=     0.0002
  17 F= -.83171723E+03 E0= -.83171723E+03  d E =-.831717E+03  mag=     0.0000
  18 F= -.83171878E+03 E0= -.83171878E+03  d E =-.831719E+03  mag=    -0.0001
   1 F= -.83171763E+03 E0= -.83171763E+03  d E =-.510595E-51  mag=     0.0000

       N       E                     dE             d eps       ncg     rms          rms(c)
...
DAV:   9    -0.831723505936E+03    0.25151E-02   -0.53087E-03  1440   0.403E-01    0.174E-01
DAV:  10    -0.831720295996E+03    0.32099E-02   -0.13063E-03  1216   0.493E-01    0.120E-01
DAV:  11    -0.831717925205E+03    0.23708E-02   -0.57664E-03  1752   0.596E-01    0.112E-01
DAV:  12    -0.831717836653E+03    0.88553E-04   -0.48195E-03  1280   0.262E-01    0.990E-02
DAV:  13    -0.831717736393E+03    0.10026E-03   -0.14661E-03  1456   0.148E-01    0.765E-02
DAV:  14    -0.831717628866E+03    0.10753E-03   -0.18991E-04   704   0.101E-01
   1 F= -.83171763E+03 E0= -.83171763E+03  d E =-.510595E-51  mag=     0.0000

  free  energy   TOTEN  =      -831.71762887 eV
  energy  without entropy=     -831.71762887  energy(sigma->0) =     -831.71762887
```

It has 2 electrons more than the nominal charges would give. It started from the perfect crystal's positions, with the bonds round one or two ions bent to hold the extra charge, slightly shaken. In 20 steps F fell by 1.25 eV, E0 ended at −831.7176 eV, and the largest force ended at 0.118 eV/Å. The cell's moment is 0.00 μB, against 0.00 without the defect. The relaxation and the second sampling of k took 40 min of wall time on 16 CPU cores.

Its atoms are Be 1 to 4, F 5 to 51, Cr 52 to 59 and Pt 60 to 67. These are the relaxed atoms nearest to the defect, and any others that moved far, with the moments that VASP found in their spheres.

| Atom | From the defect (Å) | Offset x, y, z (Å) | Moved (Å) | Moment (μB) |
|---|---|---|---|---|
| Pt63 | 1.69 | 0.81 1.48 0.10 | 0.27 | 0.00 |
| Pt64 | 1.98 | −0.51 −1.49 1.19 | 0.24 | 0.00 |
| F18 | 2.35 | −1.91 −1.35 −0.12 | 0.38 | 0.00 |
| F37 | 2.64 | 2.19 0.65 −1.33 | 0.13 | −0.02 |
| F26 | 2.69 | −0.15 2.12 −1.65 | 0.17 | −0.01 |
| F41 | 2.72 | 2.24 −1.55 −0.11 | 0.05 | 0.00 |
| F16 | 2.77 | −1.38 −0.01 2.40 | 0.04 | 0.00 |
| F13 | 2.79 | −2.28 0.64 −1.47 | 0.19 | −0.02 |
| F29 | 2.90 | −0.16 −0.24 −2.88 | 0.11 | 0.00 |
| F39 | 3.11 | 1.00 −1.49 2.54 | 0.18 | 0.00 |
| F49 | 3.12 | −0.07 −2.63 −1.68 | 0.10 | −0.01 |
| Pt67 | 3.30 | 1.02 −3.13 0.07 | 0.02 | 0.00 |
| Cr57 | 3.43 | −1.29 1.32 −2.89 | 0.10 | −2.69 |
| Pt60 | 3.44 | −0.73 3.16 1.15 | 0.04 | 0.00 |

VASP's levels round the last filled one were these, in eV.

```
 spin component 1
 k-point     1 :       0.2300   -0.2300    0.4580
  band No.  band energies     occupation
    260       1.8247      1.00000
    261       1.8488      1.00000
    262       2.0952      1.00000
    263       2.1992      1.00000
    264       2.3163      1.00000
    265       2.4621      1.00000
    266       3.2113      0.00000
    267       3.4959      0.00000
    268       3.9601      0.00000
    269       4.0339      0.00000
    270       4.2638      0.00000
    271       4.4262      0.00000
 spin component 2
 k-point     1 :       0.2300   -0.2300    0.4580
  band No.  band energies     occupation
    260       1.8276      1.00000
    261       1.8377      1.00000
    262       2.1113      1.00000
    263       2.1972      1.00000
    264       2.3300      1.00000
    265       2.4530      1.00000
    266       3.2194      0.00000
    267       3.4940      0.00000
    268       3.9646      0.00000
    269       4.0149      0.00000
    270       4.2625      0.00000
    271       4.5369      0.00000
```

The mean potential at the atoms differs from the perfect cell's so that +0.039 eV is added to each, and the perfect cell's highest filled level, 2.492 eV, is taken away. The shares are from VASP's projections on the atoms.

| Spin | Band | Level (eV) | Filling | Atoms spanned | Largest shares |
|---|---|---|---|---|---|
| up | 265 | 0.01 | 1.00 | 2.5 | Pt63 60%, Pt62 15%, Pt64 9% |
| up | 266 | 0.76 | 0.00 | 5.5 | Pt62 32%, Pt64 22%, Pt63 14% |
| down | 265 | 0.00 | 1.00 | 2.5 | Pt63 60%, Pt62 15%, Pt64 9% |
| down | 266 | 0.77 | 0.00 | 5.4 | Pt62 32%, Pt64 23%, Pt63 14% |

VASP's potentials at the atoms were these, in eV.

```
       1 -36.9126       2 -36.9471       3 -36.9158       4 -36.9425       5 -81.2691
       6 -81.2915       7 -81.3934       8 -81.4305       9 -81.3269      10 -81.4229
      11 -81.4915      12 -81.4600      13 -80.5690      14 -80.6738      15 -82.3543
      16 -81.7474      17 -81.5986      18 -80.4243      19 -81.7134      20 -81.8261
      21 -81.8869      22 -81.8679      23 -81.7233      24 -81.8224      25 -80.7796
      26 -81.0436      27 -81.8689      28 -81.8829      29 -81.3181      30 -81.3568
      31 -81.4236      32 -81.5126      33 -81.2624      34 -81.3880      35 -81.4481
      36 -81.4269      37 -80.7116      38 -81.1226      39 -82.2162      40 -81.1196
      41 -82.6470      42 -81.7145      43 -81.8521      44 -81.8850      45 -81.8667
      46 -81.7248      47 -81.8446      48 -80.8783      49 -81.0080      50 -81.8630
      51 -81.8862      52-159.4918      53-159.4101      54-159.6243      55-159.8587
      56-159.3450      57-159.1969      58-159.6378      59-159.8559      60 -77.2097
      61 -76.0682      62 -76.8654      63 -75.4256      64 -76.9569      65 -76.0775
      66 -77.3365      67 -77.3183
```

Pt63, 1.7 Å away, lies 1.6 V from the far atoms' median. So the alignment leaves out Pt60 and Pt62.

The point-charge model gives +0.119 eV for the images. Beyond 3.28 Å the 54 remaining far atoms' potentials differ from the model's by +0.034 V, with a scatter of 0.225 V. So E_corr = 0.119 − (−1)(0.034) = +0.153 eV.

E_defect − E_perfect = −831.7176 − (−840.0592) = 8.342 eV.

With the second sampling of k the same atoms gave this.

```
   1 F= -.83170172E+03 E0= -.83170172E+03  d E =-.178903E-77  mag=     0.0000
```

There the difference is −831.7017 − (−839.9954) = 8.294 eV. The error bar is √(0.048² + 0.225² + 0.003²), which is rounded to 0.23 eV.

Against the pure elements, with E_F = 0, E_f = 8.342 + (0.153) + (−2.857) + (−1)(2.502) = 3.14 ± 0.23 eV. It becomes 3.14 + (−1.67) = 1.46 eV when fixed by the rival phases.

##### Its transition levels

Only charge −1 counts as a state of its own, so no level is found.

#### The F interstitial, from void 6

##### Charge +1

VASP printed this energy after each step of the relaxation, in eV, and then these last iterations.

```
   1 F= -.84350689E+03 E0= -.84350161E+03  d E =-.105689E-01  mag=     0.6619
   1 F= -.84361215E+03 E0= -.84360813E+03  d E =-.843612E+03  mag=     0.4096
   2 F= -.84389295E+03 E0= -.84389011E+03  d E =-.843893E+03  mag=     0.2404
   3 F= -.84412833E+03 E0= -.84412481E+03  d E =-.844128E+03  mag=     0.3308
   4 F= -.84406517E+03 E0= -.84406177E+03  d E =-.844065E+03  mag=     0.3130
   5 F= -.84430950E+03 E0= -.84430667E+03  d E =-.844310E+03  mag=     0.2402
   6 F= -.84346922E+03 E0= -.84346603E+03  d E =-.843469E+03  mag=     0.2849
   7 F= -.84429793E+03 E0= -.84429501E+03  d E =-.844298E+03  mag=     0.2506
   8 F= -.84366967E+03 E0= -.84366652E+03  d E =-.843670E+03  mag=     0.2803
   9 F= -.84429570E+03 E0= -.84429257E+03  d E =-.844296E+03  mag=     0.2769
  10 F= -.84380652E+03 E0= -.84380297E+03  d E =-.843807E+03  mag=     0.3351
  11 F= -.84424130E+03 E0= -.84423814E+03  d E =-.844241E+03  mag=     0.2819
  12 F= -.84429708E+03 E0= -.84429399E+03  d E =-.844297E+03  mag=     0.2725
   1 F= -.84431471E+03 E0= -.84431319E+03  d E =-.303159E-02  mag=     0.2747

       N       E                     dE             d eps       ncg     rms          rms(c)
DAV:   1    -0.844316802061E+03   -0.84432E+03   -0.10415E-02   800   0.178E-01    0.109E+00
DAV:   2    -0.844314271898E+03    0.25302E-02   -0.13631E-03   608   0.206E-01    0.846E-01
DAV:   3    -0.844314707405E+03   -0.43551E-03   -0.68803E-04   592   0.130E-01
   1 F= -.84431471E+03 E0= -.84431319E+03  d E =-.303159E-02  mag=     0.2747

  free  energy   TOTEN  =      -844.31470741 eV
  energy  without entropy=     -844.31167581  energy(sigma->0) =     -844.31319161
```

It started from PET-MAD's structure, with the bonds round one or two ions bent to hold the extra charge, slightly shaken. In 14 steps F fell by 0.81 eV, E0 ended at −844.3132 eV, and the largest force ended at 0.592 eV/Å. The cell's moment is 0.10 μB, against 0.00 without the defect. The relaxation and the second sampling of k took 130 min of wall time on 16 CPU cores.

Its atoms are Be 1 to 4, F 5 to 53, Cr 54 to 61 and Pt 62 to 69. These are the relaxed atoms nearest to the defect, and any others that moved far, with the moments that VASP found in their spheres.

| Atom | From the defect (Å) | Offset x, y, z (Å) | Moved (Å) | Moment (μB) |
|---|---|---|---|---|
| F53 (the defect's) | 0.00 | 0.00 0.00 0.00 |  | 0.14 |
| Pt69 | 1.95 | −1.67 0.97 0.25 | 0.19 | 0.12 |
| F13 | 2.15 | −0.61 −0.28 −2.05 | 0.82 | 0.12 |
| F41 | 2.28 | 2.08 −0.93 −0.01 | 0.32 | 0.00 |
| F18 | 2.38 | −0.50 −2.32 −0.15 | 0.14 | 0.01 |
| F42 | 2.54 | −0.38 2.51 0.03 | 0.10 | 0.01 |
| F16 | 2.61 | 0.45 −0.49 2.52 | 0.27 | 0.00 |
| F26 | 2.69 | 1.63 1.30 −1.70 | 0.26 | 0.01 |
| F17 | 2.71 | −2.62 −0.70 0.11 | 0.11 | 0.02 |
| Pt66 | 2.78 | 1.02 −2.31 1.17 | 0.15 | 0.06 |
| Pt68 | 2.82 | −0.63 1.09 2.52 | 0.24 | 0.01 |
| Pt65 | 2.94 | 2.81 0.87 0.06 | 0.05 | 0.04 |
| Pt62 | 2.96 | 1.15 2.41 1.26 | 0.07 | 0.08 |
| Cr59 | 3.12 | 0.59 0.54 −3.02 | 0.21 | −2.42 |
| F10 | 4.44 | −0.43 −0.30 −4.41 | 0.33 | 0.00 |
| Pt63 | 7.03 | 0.45 −1.53 −6.85 | 0.06 | −0.40 |

VASP's levels round the last filled one were these, in eV.

```
 spin component 1
 k-point     1 :       0.2300   -0.2300    0.4580
  band No.  band energies     occupation
    266       1.2623      1.00000
    267       1.2723      1.00000
    268       1.3320      1.00000
    269       1.4529      1.00000
    270       1.4655      1.00000
    271       1.5161      1.00000
    272       1.6744      0.05248
    273       3.0266      0.00000
    274       3.1696      0.00000
    275       3.5453      0.00000
    276       3.7561      0.00000
    277       3.8588      0.00000
 spin component 2
 k-point     1 :       0.2300   -0.2300    0.4580
  band No.  band energies     occupation
    266       1.1720      1.00000
    267       1.2597      1.00000
    268       1.3085      1.00000
    269       1.4095      1.00000
    270       1.5050      1.00000
    271       1.6286      0.94752
    272       1.7189      0.00000
    273       3.0526      0.00000
    274       3.2125      0.00000
    275       3.5929      0.00000
    276       3.7984      0.00000
    277       3.9007      0.00000
```

The mean potential at the atoms differs from the perfect cell's so that −0.028 eV is added to each, and the perfect cell's highest filled level, 2.492 eV, is taken away. The shares are from VASP's projections on the atoms.

| Spin | Band | Level (eV) | Filling | Atoms spanned | Largest shares |
|---|---|---|---|---|---|
| up | 271 | −1.00 | 1.00 | 8.9 | Pt64 20%, Pt62 14%, Pt65 14% |
| up | 272 | −0.85 | 0.05 | 2.8 | Pt63 44%, Pt67 40%, F24 4% |
| down | 271 | −0.89 | 0.95 | 10.1 | Pt69 17%, Pt66 15%, Pt64 13% |
| down | 272 | −0.80 | 0.00 | 7.5 | Cr59 27%, F13 15%, F53 12% |

The orbital that holds the hole, or part of it, spans 2.8 atoms and lies near the valence band's edge, so the hole has gone to the band. From this start the defect doesn't localise that carrier, so this isn't counted as a charge state of its own. The carrier is taken as free, which leaves out any weaker binding.

##### Charge 0, started as an atom caged in void 1

VASP printed this energy after each step of the relaxation, in eV, and then these last iterations.

```
   1 F= -.84293088E+03 E0= -.84293088E+03  d E =-.480317E-21  mag=     1.0005
   1 F= -.84352793E+03 E0= -.84352792E+03  d E =-.843528E+03  mag=     1.0032
   2 F= -.84371597E+03 E0= -.84371597E+03  d E =-.843716E+03  mag=     0.9968
   3 F= -.84377586E+03 E0= -.84377586E+03  d E =-.843776E+03  mag=     0.9975
   4 F= -.84381307E+03 E0= -.84381307E+03  d E =-.843813E+03  mag=     0.9995
   5 F= -.84381898E+03 E0= -.84381898E+03  d E =-.843819E+03  mag=     0.9988
   6 F= -.84381975E+03 E0= -.84381975E+03  d E =-.843820E+03  mag=     1.0005
   7 F= -.84383014E+03 E0= -.84383014E+03  d E =-.843830E+03  mag=     1.0016
   8 F= -.84383017E+03 E0= -.84383017E+03  d E =-.843830E+03  mag=     1.0008
   9 F= -.84383296E+03 E0= -.84383296E+03  d E =-.843833E+03  mag=     1.0001
  10 F= -.84383215E+03 E0= -.84383215E+03  d E =-.843832E+03  mag=     0.9996
  11 F= -.84383469E+03 E0= -.84383469E+03  d E =-.843835E+03  mag=     1.0006
  12 F= -.84383458E+03 E0= -.84383458E+03  d E =-.843835E+03  mag=     0.9993
  13 F= -.84383527E+03 E0= -.84383527E+03  d E =-.843835E+03  mag=     1.0000
  14 F= -.84383542E+03 E0= -.84383542E+03  d E =-.843835E+03  mag=     1.0000
   1 F= -.84383637E+03 E0= -.84383637E+03  d E =-.444633E-07  mag=     1.0000

       N       E                     dE             d eps       ncg     rms          rms(c)
DAV:   1    -0.843845671260E+03   -0.84385E+03   -0.80010E-01  1240   0.306E+00    0.705E-01
DAV:   2    -0.843844878583E+03    0.79268E-03   -0.71911E-02  1656   0.122E+00    0.567E-01
DAV:   3    -0.843841692753E+03    0.31858E-02   -0.41249E-03  1836   0.349E-01    0.445E-01
DAV:   4    -0.843836203398E+03    0.54894E-02   -0.11042E-02  1720   0.778E-01    0.169E-01
DAV:   5    -0.843836504913E+03   -0.30152E-03   -0.73018E-03  1496   0.290E-01    0.150E-01
DAV:   6    -0.843836370052E+03    0.13486E-03   -0.72009E-04   952   0.120E-01
   1 F= -.84383637E+03 E0= -.84383637E+03  d E =-.444633E-07  mag=     1.0000

  free  energy   TOTEN  =      -843.83637005 eV
  energy  without entropy=     -843.83637001  energy(sigma->0) =     -843.83637003
```

It has 1 hole more than the nominal charges would give. It started from the perfect crystal's positions, slightly shaken. In 16 steps F fell by 0.91 eV, E0 ended at −843.8364 eV, and the largest force ended at 0.047 eV/Å. The cell's moment is 1.00 μB, against 0.00 without the defect. The relaxation and the second sampling of k took 25 min of wall time on 16 CPU cores.

Its atoms are Be 1 to 4, F 5 to 53, Cr 54 to 61 and Pt 62 to 69. These are the relaxed atoms nearest to the defect, and any others that moved far, with the moments that VASP found in their spheres.

| Atom | From the defect (Å) | Offset x, y, z (Å) | Moved (Å) | Moment (μB) |
|---|---|---|---|---|
| F53 (the defect's) | 0.00 | 0.00 0.00 0.00 |  | 0.30 |
| Pt63 | 2.07 | −1.08 1.77 0.07 | 0.03 | 0.57 |
| F27 | 2.56 | −0.02 −2.13 −1.42 | 0.27 | 0.00 |
| F20 | 2.63 | −2.12 0.71 1.39 | 0.06 | 0.01 |
| F46 | 2.63 | 0.20 0.15 −2.62 | 0.09 | 0.00 |
| F33 | 2.73 | 0.16 −0.02 2.72 | 0.06 | 0.00 |
| F45 | 2.77 | 2.03 1.34 −1.32 | 0.10 | 0.00 |
| F48 | 2.79 | 0.25 2.41 1.39 | 0.08 | 0.01 |
| F24 | 2.82 | 0.32 −2.46 1.35 | 0.02 | 0.01 |
| Be3 | 2.88 | −0.52 −1.22 −2.55 | 0.08 | 0.00 |
| F44 | 2.88 | 2.41 0.74 1.40 | 0.09 | 0.01 |
| F21 | 3.02 | −2.45 1.25 −1.25 | 0.09 | 0.01 |
| Be4 | 3.08 | 1.70 0.46 −2.53 | 0.03 | 0.00 |
| F51 | 3.12 | −0.09 2.85 −1.26 | 0.04 | 0.01 |

VASP's levels round the last filled one were these, in eV.

```
 spin component 1
 k-point     1 :       0.2300   -0.2300    0.4580
  band No.  band energies     occupation
    267       1.7459      1.00000
    268       2.3116      1.00000
    269       2.4822      1.00000
    270       2.5132      1.00000
    271       2.5727      1.00000
    272       2.6629      1.00000
    273       2.8129      0.00000
    274       2.8180      0.00000
    275       3.1082      0.00000
    276       3.3591      0.00000
    277       3.5480      0.00000
    278       3.6603      0.00000
 spin component 2
 k-point     1 :       0.2300   -0.2300    0.4580
  band No.  band energies     occupation
    266       1.9059      1.00000
    267       1.9872      1.00000
    268       2.2981      1.00000
    269       2.5193      1.00000
    270       2.5438      1.00000
    271       2.6693      1.00000
    272       2.8131      0.00000
    273       2.8182      0.00000
    274       3.1089      0.00000
    275       3.3597      0.00000
    276       3.5478      0.00000
    277       3.6604      0.00000
```

The mean potential at the atoms differs from the perfect cell's so that −0.033 eV is added to each, and the perfect cell's highest filled level, 2.492 eV, is taken away. The shares are from VASP's projections on the atoms.

| Spin | Band | Level (eV) | Filling | Atoms spanned | Largest shares |
|---|---|---|---|---|---|
| up | 272 | 0.14 | 1.00 | 1.2 | Pt67 91%, F53 3% |
| up | 273 | 0.29 | 0.00 | 8.7 | Pt69 15%, Pt68 14%, Pt64 14% |
| down | 271 | 0.14 | 1.00 | 1.2 | Pt67 90%, F53 4% |
| down | 272 | 0.29 | 0.00 | 8.6 | Pt69 16%, Pt68 15%, Pt66 14% |

E_defect − E_perfect = −843.8364 − (−840.0592) = −3.777 eV.

With the second sampling of k the same atoms gave this.

```
   1 F= -.84379634E+03 E0= -.84379378E+03  d E =-.511511E-02  mag=     1.0000
```

There the difference is −843.7938 − (−839.9954) = −3.798 eV. The error bar is √(0.021² + 0.001²), which is rounded to 0.02 eV.

Against the pure elements, with E_F = 0, E_f = −3.777 − (−2.857) = −0.92 ± 0.02 eV. It becomes −0.92 − (−1.67) = 0.75 eV when fixed by the rival phases.

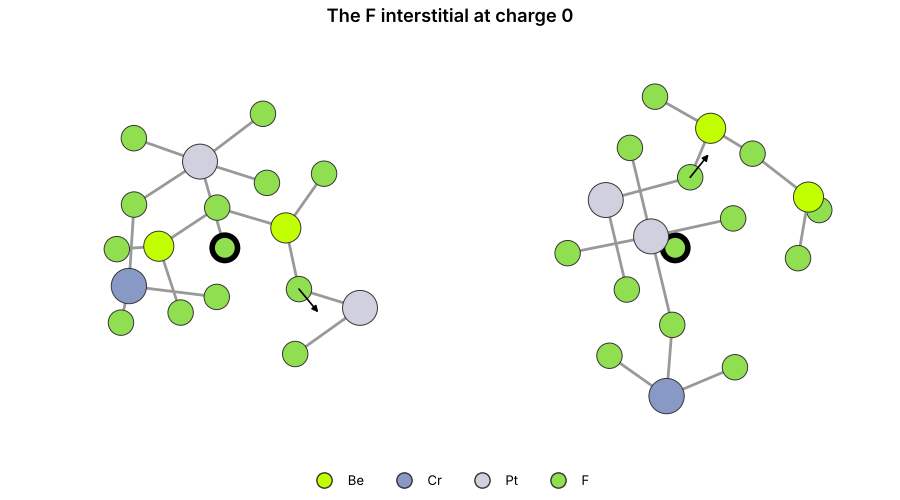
The relaxed atoms within 3.6 Å of the F interstitial at charge 0, in two views. The defect's own atom has a thick black ring. An arrow starts at an atom's new place and shows the move that brought it there, 4 times enlarged, where that is over 0.1 Å.

##### Charge 0, another start, started as an atom caged in void 2

VASP printed this energy after each step of the relaxation, in eV, and then these last iterations.

```
   1 F= -.84288035E+03 E0= -.84288035E+03  d E =-.342645E-11  mag=     1.0001
   1 F= -.84340120E+03 E0= -.84340058E+03  d E =-.843401E+03  mag=    -0.9928
   1 F= -.84359112E+03 E0= -.84359112E+03  d E =-.619250E-09  mag=    -1.0051
   1 F= -.84368326E+03 E0= -.84368326E+03  d E =-.208223E-14  mag=    -1.0000
   1 F= -.84370626E+03 E0= -.84370626E+03  d E =-.333331E-11  mag=    -1.0000
   1 F= -.84372078E+03 E0= -.84372078E+03  d E =-.103168E-12  mag=    -0.9990
   1 F= -.84372989E+03 E0= -.84372989E+03  d E =-.175082E-08  mag=    -0.9994
   1 F= -.84374428E+03 E0= -.84374428E+03  d E =-.563190E-14  mag=    -0.9997
   1 F= -.84374350E+03 E0= -.84374350E+03  d E =-.701982E-09  mag=    -1.0000
   1 F= -.84375145E+03 E0= -.84375145E+03  d E =-.607974E-08  mag=    -0.9992
   1 F= -.84375385E+03 E0= -.84375385E+03  d E =-.216401E-10  mag=    -1.0001
   1 F= -.84375994E+03 E0= -.84375994E+03  d E =-.395377E-12  mag=    -1.0000
   1 F= -.84375206E+03 E0= -.84375206E+03  d E =-.320967E-09  mag=    -1.0030
   1 F= -.84376298E+03 E0= -.84376298E+03  d E =-.143840E-08  mag=    -0.9998
   1 F= -.84375457E+03 E0= -.84375457E+03  d E =-.891317E-11  mag=     1.0000
   1 F= -.84376475E+03 E0= -.84376475E+03  d E =-.447575E-10  mag=     0.9999

       N       E                     dE             d eps       ncg     rms          rms(c)
...
DAV:  11    -0.843772993081E+03    0.60363E-02   -0.23931E-03  1512   0.528E-01    0.261E-01
DAV:  12    -0.843765655911E+03    0.73372E-02   -0.94263E-03  1848   0.991E-01    0.189E-01
DAV:  13    -0.843765251752E+03    0.40416E-03   -0.12328E-02  1344   0.441E-01    0.145E-01
DAV:  14    -0.843765070375E+03    0.18138E-03   -0.45775E-03  1848   0.314E-01    0.104E-01
DAV:  15    -0.843764882235E+03    0.18814E-03   -0.78528E-04  1064   0.169E-01    0.766E-02
DAV:  16    -0.843764745328E+03    0.13691E-03   -0.36800E-04   736   0.137E-01
   1 F= -.84376475E+03 E0= -.84376475E+03  d E =-.447575E-10  mag=     0.9999

  free  energy   TOTEN  =      -843.76474533 eV
  energy  without entropy=     -843.76474533  energy(sigma->0) =     -843.76474533
```

It has 1 hole more than the nominal charges would give. It started from the perfect crystal's positions, slightly shaken. In 16 steps F fell by 0.88 eV, E0 ended at −843.7648 eV, and the largest force ended at 0.068 eV/Å. The cell's moment is 1.00 μB, against 0.00 without the defect. The relaxation and the second sampling of k took 65 min of wall time on 16 CPU cores.

Its atoms are Be 1 to 4, F 5 to 53, Cr 54 to 61 and Pt 62 to 69. These are the relaxed atoms nearest to the defect, and any others that moved far, with the moments that VASP found in their spheres.

| Atom | From the defect (Å) | Offset x, y, z (Å) | Moved (Å) | Moment (μB) |
|---|---|---|---|---|
| F53 (the defect's) | 0.00 | 0.00 0.00 0.00 |  | 0.31 |
| Pt67 | 2.07 | 1.03 −1.79 −0.05 | 0.07 | 0.56 |
| F20 | 2.48 | −0.04 2.07 1.37 | 0.16 | 0.01 |
| F27 | 2.67 | 2.06 −0.87 −1.47 | 0.27 | 0.01 |
| F52 | 2.69 | 0.04 0.27 −2.68 | 0.20 | 0.00 |
| F34 | 2.77 | −0.01 −0.40 2.74 | 0.11 | 0.00 |
| F45 | 2.78 | −0.33 −2.42 −1.33 | 0.22 | 0.01 |
| F48 | 2.78 | −2.19 −1.10 1.32 | 0.11 | 0.01 |
| F21 | 2.81 | −0.35 2.44 −1.36 | 0.18 | 0.00 |
| F24 | 2.89 | 2.35 −1.10 1.26 | 0.08 | 0.01 |
| F51 | 2.97 | −2.45 −0.84 −1.45 | 0.23 | 0.00 |
| F44 | 3.06 | −0.02 −2.77 1.31 | 0.10 | 0.01 |
| Be3 | 3.08 | 1.54 −0.01 −2.67 | 0.14 | 0.00 |
| Be2 | 3.17 | −0.68 1.64 −2.63 | 0.14 | 0.00 |

VASP's levels round the last filled one were these, in eV.

```
 spin component 1
 k-point     1 :       0.2300   -0.2300    0.4580
  band No.  band energies     occupation
    267       1.7923      1.00000
    268       2.2958      1.00000
    269       2.5047      1.00000
    270       2.5199      1.00000
    271       2.5559      1.00000
    272       2.6554      1.00000
    273       2.8410      0.00000
    274       2.8460      0.00000
    275       3.1393      0.00000
    276       3.3880      0.00000
    277       3.5727      0.00000
    278       3.6862      0.00000
 spin component 2
 k-point     1 :       0.2300   -0.2300    0.4580
  band No.  band energies     occupation
    266       1.9095      1.00000
    267       2.0277      1.00000
    268       2.2786      1.00000
    269       2.5087      1.00000
    270       2.5334      1.00000
    271       2.6636      1.00000
    272       2.8420      0.00000
    273       2.8463      0.00000
    274       3.1396      0.00000
    275       3.3885      0.00000
    276       3.5738      0.00000
    277       3.6867      0.00000
```

The mean potential at the atoms differs from the perfect cell's so that −0.030 eV is added to each, and the perfect cell's highest filled level, 2.492 eV, is taken away. The shares are from VASP's projections on the atoms.

| Spin | Band | Level (eV) | Filling | Atoms spanned | Largest shares |
|---|---|---|---|---|---|
| up | 272 | 0.13 | 1.00 | 1.2 | Pt63 89%, F53 3% |
| up | 273 | 0.32 | 0.00 | 8.5 | Pt64 17%, Pt65 16%, Pt66 14% |
| down | 271 | 0.14 | 1.00 | 1.3 | Pt63 88%, F53 5% |
| down | 272 | 0.32 | 0.00 | 8.6 | Pt64 16%, Pt65 15%, Pt66 14% |

E_defect − E_perfect = −843.7648 − (−840.0592) = −3.706 eV.

With the second sampling of k the same atoms gave this.

```
   1 F= -.84372846E+03 E0= -.84372664E+03  d E =-.364600E-02  mag=     1.0000
```

There the difference is −843.7266 − (−839.9954) = −3.731 eV. The error bar is √(0.026² + 0.004²), which is rounded to 0.03 eV.

Against the pure elements, with E_F = 0, E_f = −3.706 − (−2.857) = −0.85 ± 0.03 eV. It becomes −0.85 − (−1.67) = 0.82 eV when fixed by the rival phases. The first start shown for this charge has a formation energy lower by 0.072 eV, and that one counts.

Another start, started as an atom caged in void 3, ended at nearly the same energy, in 53 min of wall time on 16 CPU cores.

```
1 F= -.84376159E+03 E0= -.84376159E+03  d E =-.846982E-13  mag=     0.9966
```

##### Charge 0, another start, from the atoms of charge −1

VASP printed this energy after each step of the relaxation, in eV, and then these last iterations.

```
   1 F= -.84257939E+03 E0= -.84257390E+03  d E =-.109743E-01  mag=     0.0267
   1 F= -.84258498E+03 E0= -.84257934E+03  d E =-.842585E+03  mag=     0.0127
   2 F= -.84173520E+03 E0= -.84172956E+03  d E =-.841735E+03  mag=     0.0268
   3 F= -.84259922E+03 E0= -.84259357E+03  d E =-.842599E+03  mag=    -0.0000
   4 F= -.84213292E+03 E0= -.84212731E+03  d E =-.842133E+03  mag=    -0.0825
   5 F= -.84258534E+03 E0= -.84257970E+03  d E =-.842585E+03  mag=    -0.0107
   6 F= -.84211295E+03 E0= -.84210735E+03  d E =-.842113E+03  mag=    -0.0905
   7 F= -.84251702E+03 E0= -.84251142E+03  d E =-.842517E+03  mag=    -0.0902
   8 F= -.84232480E+03 E0= -.84231939E+03  d E =-.842325E+03  mag=    -0.2301
   9 F= -.84250936E+03 E0= -.84250383E+03  d E =-.842509E+03  mag=    -0.1607
  10 F= -.84240804E+03 E0= -.84240269E+03  d E =-.842408E+03  mag=    -0.2532
  11 F= -.84197641E+03 E0= -.84197209E+03  d E =-.841976E+03  mag=    -0.5354
  12 F= -.84229863E+03 E0= -.84229338E+03  d E =-.842299E+03  mag=    -0.2963
   1 F= -.84245166E+03 E0= -.84244781E+03  d E =-.769855E-02  mag=    -0.2850
   1 F= -.84260986E+03 E0= -.84260432E+03  d E =-.110823E-01  mag=    -0.0130

       N       E                     dE             d eps       ncg     rms          rms(c)
DAV:   1    -0.842609657484E+03   -0.84261E+03   -0.59789E-02  1632   0.592E-01    0.463E-01
DAV:   2    -0.842609404208E+03    0.25328E-03   -0.31767E-03   736   0.182E-01    0.525E-01
DAV:   3    -0.842609861929E+03   -0.45772E-03   -0.82884E-04   616   0.117E-01
   1 F= -.84260986E+03 E0= -.84260432E+03  d E =-.110823E-01  mag=    -0.0130

  free  energy   TOTEN  =      -842.60986193 eV
  energy  without entropy=     -842.59877960  energy(sigma->0) =     -842.60432076
```

It started from an earlier relaxed structure of charge −1, whose atoms had ended in other places. In 15 steps F fell by 0.03 eV, E0 ended at −842.6043 eV, and the largest force ended at 0.515 eV/Å. The relaxation hadn't ended, with about 0.07 eV still to gain, so the energy is an upper bound. The cell's moment is −0.15 μB, against 0.00 without the defect. The relaxation and the second sampling of k took 205 min of wall time on 16 CPU cores.

Its atoms are Be 1 to 4, F 5 to 53, Cr 54 to 61 and Pt 62 to 69. These are the relaxed atoms nearest to the defect, and any others that moved far, with the moments that VASP found in their spheres.

| Atom | From the defect (Å) | Offset x, y, z (Å) | Moved (Å) | Moment (μB) |
|---|---|---|---|---|
| F53 (the defect's) | 0.00 | 0.00 0.00 0.00 |  | 0.06 |
| Pt69 | 1.95 | −1.68 0.98 0.21 | 0.23 | 0.05 |
| F13 | 2.24 | −0.61 −0.23 −2.14 | 0.85 | 0.05 |
| F41 | 2.29 | 2.10 −0.92 −0.04 | 0.37 | 0.00 |
| F18 | 2.37 | −0.51 −2.30 −0.18 | 0.15 | 0.00 |
| F42 | 2.54 | −0.39 2.51 −0.02 | 0.14 | 0.00 |
| F16 | 2.60 | 0.43 −0.48 2.52 | 0.26 | 0.00 |
| Pt66 | 2.73 | 1.01 −2.27 1.14 | 0.14 | 0.03 |
| F17 | 2.73 | −2.64 −0.68 0.06 | 0.13 | 0.01 |
| Pt68 | 2.77 | −0.63 1.12 2.45 | 0.21 | 0.00 |
| F26 | 2.78 | 1.67 1.33 −1.77 | 0.28 | 0.00 |
| Pt65 | 2.95 | 2.82 0.89 0.03 | 0.12 | 0.01 |
| Pt62 | 2.95 | 1.14 2.43 1.23 | 0.12 | 0.02 |
| Cr59 | 3.25 | 0.62 0.59 −3.14 | 0.26 | −2.58 |
| F10 | 4.59 | −0.40 −0.25 −4.57 | 0.42 | 0.00 |

VASP's levels round the last filled one were these, in eV.

```
 spin component 1
 k-point     1 :       0.2300   -0.2300    0.4580
  band No.  band energies     occupation
    266       1.5499      1.00000
    267       1.6112      1.00000
    268       1.6354      1.00000
    269       1.6869      1.00000
    270       1.7430      1.00000
    271       1.7937      1.00000
    272       1.9112      0.42473
    273       3.1687      0.00000
    274       3.4038      0.00000
    275       3.7504      0.00000
    276       3.9479      0.00000
    277       4.0885      0.00000
 spin component 2
 k-point     1 :       0.2300   -0.2300    0.4580
  band No.  band energies     occupation
    267       1.5368      1.00000
    268       1.5880      1.00000
    269       1.6281      1.00000
    270       1.7160      1.00000
    271       1.8336      1.00000
    272       1.9058      0.57527
    273       3.1727      0.00000
    274       3.4205      0.00000
    275       3.7774      0.00000
    276       3.9506      0.00000
    277       4.1037      0.00000
    278       4.2000      0.00000
```

The mean potential at the atoms differs from the perfect cell's so that −0.049 eV is added to each, and the perfect cell's highest filled level, 2.492 eV, is taken away. The shares are from VASP's projections on the atoms.

| Spin | Band | Level (eV) | Filling | Atoms spanned | Largest shares |
|---|---|---|---|---|---|
| up | 271 | −0.75 | 1.00 | 8.3 | Pt69 19%, Pt66 16%, Pt62 15% |
| up | 272 | −0.63 | 0.42 | 2.7 | Pt63 48%, Pt67 37%, F24 4% |
| down | 272 | −0.63 | 0.58 | 7.1 | Cr59 27%, F13 18%, F53 12% |
| down | 273 | 0.63 | 0.00 | 5.7 | Pt65 29%, Pt62 26%, Pt64 12% |

The orbital that holds the hole, or part of it, spans 7.1 atoms and lies near the valence band's edge, so the hole has gone to the band. Another start for this charge left no carrier in a band, and that one counts as the defect's own state. Its cell's energy is 1.23 eV lower than this.

##### Charge 0, another start

VASP printed this energy after each step of the relaxation, in eV, and then these last iterations.

```
   1 F= -.84210990E+03 E0= -.84210601E+03  d E =-.776317E-02  mag=     1.0000
   1 F= -.84182370E+03 E0= -.84181876E+03  d E =-.841824E+03  mag=     1.0000
   2 F= -.84202931E+03 E0= -.84202425E+03  d E =-.842029E+03  mag=     1.0000
   3 F= -.84214992E+03 E0= -.84214534E+03  d E =-.842150E+03  mag=     1.0000
   4 F= -.84236016E+03 E0= -.84235526E+03  d E =-.842360E+03  mag=     1.0000
   5 F= -.84233599E+03 E0= -.84233058E+03  d E =-.842336E+03  mag=     1.0000
   6 F= -.84242384E+03 E0= -.84241868E+03  d E =-.842424E+03  mag=     1.0000
   7 F= -.84237107E+03 E0= -.84236553E+03  d E =-.842371E+03  mag=     1.0000
   8 F= -.84249033E+03 E0= -.84248487E+03  d E =-.842490E+03  mag=     1.0000
   9 F= -.84232055E+03 E0= -.84231497E+03  d E =-.842321E+03  mag=     1.0000
  10 F= -.84249076E+03 E0= -.84248524E+03  d E =-.842491E+03  mag=     1.0000
  11 F= -.84243816E+03 E0= -.84243265E+03  d E =-.842438E+03  mag=     1.0000
  12 F= -.84251241E+03 E0= -.84250692E+03  d E =-.842512E+03  mag=     1.0000
  13 F= -.84235419E+03 E0= -.84234896E+03  d E =-.842354E+03  mag=     1.0000
  14 F= -.84209905E+03 E0= -.84209410E+03  d E =-.842099E+03  mag=     1.0000
  15 F= -.84245327E+03 E0= -.84244797E+03  d E =-.842453E+03  mag=     1.0000
  16 F= -.84237284E+03 E0= -.84236766E+03  d E =-.842373E+03  mag=     1.0000
  17 F= -.84098410E+03 E0= -.84098011E+03  d E =-.840984E+03  mag=     1.0000
  18 F= -.83634583E+03 E0= -.83634571E+03  d E =-.836346E+03  mag=     1.0000
  19 F= -.84099305E+03 E0= -.84099232E+03  d E =-.840993E+03  mag=     1.0000
   1 F= -.84104635E+03 E0= -.84104542E+03  d E =-.185615E-02  mag=     1.0000
   1 F= -.84253097E+03 E0= -.84252542E+03  d E =-.111025E-01  mag=     1.0000

       N       E                     dE             d eps       ncg     rms          rms(c)
DAV:   1    -0.842530790823E+03   -0.84253E+03   -0.77632E-02  1768   0.638E-01    0.765E-01
DAV:   2    -0.842530480643E+03    0.31018E-03   -0.68710E-03   704   0.179E-01    0.478E-01
DAV:   3    -0.842530970835E+03   -0.49019E-03   -0.75591E-03   672   0.124E-01
   1 F= -.84253097E+03 E0= -.84252542E+03  d E =-.111025E-01  mag=     1.0000

  free  energy   TOTEN  =      -842.53097084 eV
  energy  without entropy=     -842.51986838  energy(sigma->0) =     -842.52541961
```

It started from PET-MAD's structure, slightly shaken. In 22 steps F fell by 0.42 eV, E0 ended at −842.5254 eV, and the largest force ended at 0.540 eV/Å. The relaxation hadn't ended, with about 0.06 eV still to gain, so the energy is an upper bound. The cell's moment is 1.00 μB, against 0.00 without the defect. The relaxation took 248 min of wall time on 16 CPU cores.

Its atoms are Be 1 to 4, F 5 to 53, Cr 54 to 61 and Pt 62 to 69. These are the relaxed atoms nearest to the defect, and any others that moved far, with the moments that VASP found in their spheres.

| Atom | From the defect (Å) | Offset x, y, z (Å) | Moved (Å) | Moment (μB) |
|---|---|---|---|---|
| F53 (the defect's) | 0.00 | 0.00 0.00 0.00 |  | 0.06 |
| Pt69 | 1.94 | −1.68 0.97 0.14 | 0.20 | 0.07 |
| F13 | 2.22 | −0.71 −0.24 −2.09 | 0.77 | 0.04 |
| F41 | 2.28 | 2.08 −0.94 −0.03 | 0.35 | 0.00 |
| F18 | 2.37 | −0.56 −2.29 −0.19 | 0.12 | 0.00 |
| F16 | 2.55 | 0.43 −0.55 2.45 | 0.24 | 0.00 |
| F42 | 2.57 | −0.42 2.54 −0.05 | 0.12 | 0.00 |
| Pt68 | 2.70 | −0.63 1.07 2.40 | 0.21 | 0.00 |
| F26 | 2.73 | 1.59 1.37 −1.73 | 0.19 | 0.00 |
| Pt66 | 2.75 | 0.99 −2.33 1.08 | 0.13 | 0.06 |
| F17 | 2.79 | −2.70 −0.67 0.03 | 0.15 | 0.01 |
| Pt65 | 2.90 | 2.76 0.89 0.01 | 0.06 | 0.01 |
| Pt62 | 2.94 | 1.12 2.45 1.19 | 0.10 | 0.02 |
| Cr59 | 3.16 | 0.53 0.60 −3.06 | 0.12 | −2.60 |

VASP's levels round the last filled one were these, in eV.

```
 spin component 1
 k-point     1 :       0.2300   -0.2300    0.4580
  band No.  band energies     occupation
    267       1.4640      1.00000
    268       1.5307      1.00000
    269       1.5365      1.00000
    270       1.6269      1.00000
    271       1.6298      1.00000
    272       1.6932      1.00000
    273       3.2005      0.00000
    274       3.3215      0.00000
    275       3.7061      0.00000
    276       3.9099      0.00000
    277       4.0197      0.00000
    278       4.1157      0.00000
 spin component 2
 k-point     1 :       0.2300   -0.2300    0.4580
  band No.  band energies     occupation
    266       1.5933      1.00000
    267       1.6331      1.00000
    268       1.6704      1.00000
    269       1.7436      1.00000
    270       1.7641      0.99999
    271       1.8221      0.57155
    272       1.8272      0.42846
    273       3.2077      0.00000
    274       3.3402      0.00000
    275       3.7275      0.00000
    276       3.9165      0.00000
    277       4.0467      0.00000
```

The mean potential at the atoms differs from the perfect cell's so that −0.068 eV is added to each, and the perfect cell's highest filled level, 2.492 eV, is taken away. The shares are from VASP's projections on the atoms.

| Spin | Band | Level (eV) | Filling | Atoms spanned | Largest shares |
|---|---|---|---|---|---|
| up | 272 | −0.87 | 1.00 | 8.5 | Pt69 17%, Pt62 17%, Pt66 15% |
| up | 273 | 0.64 | 0.00 | 6.2 | Pt65 27%, Pt62 24%, Pt64 12% |
| down | 271 | −0.74 | 0.57 | 10.6 | Pt63 17%, Cr59 14%, Pt67 10% |
| down | 272 | −0.73 | 0.43 | 4.5 | Pt63 39%, Pt67 24%, Cr59 6% |

The orbital that holds the hole, or part of it, spans 10.6 atoms and lies near the valence band's edge, so the hole has gone to the band. Another start for this charge left no carrier in a band, and that one counts as the defect's own state. Its cell's energy is 1.31 eV lower than this.

##### Charge −1

VASP printed this energy after each step of the relaxation, in eV, and then these last iterations.

```
   1 F= -.83980311E+03 E0= -.83980311E+03  d E =-.366817E-63  mag=    -0.0000
   1 F= -.83981250E+03 E0= -.83981250E+03  d E =-.839813E+03  mag=    -0.0001
   2 F= -.84022044E+03 E0= -.84022044E+03  d E =-.840220E+03  mag=     0.0000
   3 F= -.84031832E+03 E0= -.84031832E+03  d E =-.840318E+03  mag=    -0.0000
   4 F= -.84061274E+03 E0= -.84061274E+03  d E =-.840613E+03  mag=    -0.0001
   5 F= -.84058411E+03 E0= -.84058411E+03  d E =-.840584E+03  mag=     0.0001
   6 F= -.84066649E+03 E0= -.84066649E+03  d E =-.840666E+03  mag=     0.0000
   7 F= -.84065126E+03 E0= -.84065126E+03  d E =-.840651E+03  mag=    -0.0000
   8 F= -.84067654E+03 E0= -.84067654E+03  d E =-.840677E+03  mag=    -0.0001
   9 F= -.84067330E+03 E0= -.84067330E+03  d E =-.840673E+03  mag=    -0.0001
  10 F= -.84068181E+03 E0= -.84068181E+03  d E =-.840682E+03  mag=    -0.0000
  11 F= -.84067930E+03 E0= -.84067930E+03  d E =-.840679E+03  mag=     0.0000
  12 F= -.84068675E+03 E0= -.84068675E+03  d E =-.840687E+03  mag=     0.0000
  13 F= -.84068517E+03 E0= -.84068517E+03  d E =-.840685E+03  mag=    -0.0000
  14 F= -.84069026E+03 E0= -.84069026E+03  d E =-.840690E+03  mag=    -0.0001
  15 F= -.84069162E+03 E0= -.84069162E+03  d E =-.840692E+03  mag=     0.0000
  16 F= -.84069316E+03 E0= -.84069316E+03  d E =-.840693E+03  mag=    -0.0000
  17 F= -.84069346E+03 E0= -.84069346E+03  d E =-.840693E+03  mag=     0.0000
  18 F= -.84069407E+03 E0= -.84069407E+03  d E =-.840694E+03  mag=     0.0000
   1 F= -.84069451E+03 E0= -.84069451E+03  d E =-.460018E-60  mag=    -0.0000

       N       E                     dE             d eps       ncg     rms          rms(c)
...
DAV:   7    -0.840696152677E+03    0.60012E-03   -0.52659E-04   936   0.134E-01    0.131E-01
DAV:   8    -0.840695430600E+03    0.72208E-03   -0.10008E-03  1296   0.199E-01    0.706E-02
DAV:   9    -0.840695111153E+03    0.31945E-03   -0.57847E-04   928   0.145E-01    0.558E-02
DAV:  10    -0.840694874324E+03    0.23683E-03   -0.28484E-04   688   0.128E-01    0.382E-02
DAV:  11    -0.840694579032E+03    0.29529E-03   -0.47974E-04   832   0.178E-01    0.335E-02
DAV:  12    -0.840694506980E+03    0.72052E-04   -0.79251E-04   976   0.120E-01
   1 F= -.84069451E+03 E0= -.84069451E+03  d E =-.460018E-60  mag=    -0.0000

  free  energy   TOTEN  =      -840.69450698 eV
  energy  without entropy=     -840.69450698  energy(sigma->0) =     -840.69450698
```

At this charge every ion could keep its nominal one. It started from PET-MAD's structure, slightly shaken. In 20 steps F fell by 0.89 eV, E0 ended at −840.6945 eV, and the largest force ended at 0.042 eV/Å. The cell's moment is 0.00 μB, against 0.00 without the defect. The relaxation and the second sampling of k took 30 min of wall time on 16 CPU cores.

Its atoms are Be 1 to 4, F 5 to 53, Cr 54 to 61 and Pt 62 to 69. These are the relaxed atoms nearest to the defect, and any others that moved far, with the moments that VASP found in their spheres.

| Atom | From the defect (Å) | Offset x, y, z (Å) | Moved (Å) | Moment (μB) |
|---|---|---|---|---|
| F53 (the defect's) | 0.00 | 0.00 0.00 0.00 |  | 0.00 |
| Pt69 | 1.96 | −1.70 0.96 0.12 | 0.17 | 0.01 |
| F41 | 2.27 | 2.06 −0.94 −0.10 | 0.39 | 0.00 |
| F13 | 2.30 | −0.72 −0.25 −2.17 | 0.86 | −0.03 |
| F18 | 2.38 | −0.58 −2.29 −0.27 | 0.17 | 0.00 |
| F42 | 2.56 | −0.44 2.51 −0.11 | 0.10 | 0.00 |
| F16 | 2.58 | 0.38 −0.50 2.50 | 0.26 | 0.00 |
| Pt66 | 2.69 | 0.96 −2.29 1.03 | 0.15 | 0.00 |
| Pt68 | 2.72 | −0.68 1.11 2.39 | 0.19 | −0.01 |
| F26 | 2.77 | 1.63 1.35 −1.79 | 0.25 | −0.01 |
| F17 | 2.79 | −2.70 −0.69 0.00 | 0.10 | 0.00 |
| Pt65 | 2.88 | 2.73 0.90 −0.05 | 0.09 | 0.00 |
| Pt62 | 2.92 | 1.08 2.46 1.16 | 0.06 | 0.00 |
| Cr59 | 3.24 | 0.54 0.58 −3.15 | 0.24 | −2.68 |
| F10 | 4.60 | −0.48 −0.25 −4.57 | 0.38 | 0.00 |

VASP's levels round the last filled one were these, in eV.

```
 spin component 1
 k-point     1 :       0.2300   -0.2300    0.4580
  band No.  band energies     occupation
    267       2.0781      1.00000
    268       2.1081      1.00000
    269       2.1474      1.00000
    270       2.1966      1.00000
    271       2.3041      1.00000
    272       2.3673      1.00000
    273       3.1161      0.00000
    274       3.2762      0.00000
    275       3.6340      0.00000
    276       3.8829      0.00000
    277       3.9726      0.00000
    278       4.0828      0.00000
 spin component 2
 k-point     1 :       0.2300   -0.2300    0.4580
  band No.  band energies     occupation
    267       2.0595      1.00000
    268       2.1013      1.00000
    269       2.1582      1.00000
    270       2.1757      1.00000
    271       2.2908      1.00000
    272       2.3691      1.00000
    273       3.1123      0.00000
    274       3.2759      0.00000
    275       3.6445      0.00000
    276       3.8702      0.00000
    277       3.9706      0.00000
    278       4.0906      0.00000
```

The mean potential at the atoms differs from the perfect cell's so that −0.090 eV is added to each, and the perfect cell's highest filled level, 2.492 eV, is taken away. The shares are from VASP's projections on the atoms.

| Spin | Band | Level (eV) | Filling | Atoms spanned | Largest shares |
|---|---|---|---|---|---|
| up | 272 | −0.22 | 1.00 | 1.5 | Pt63 82%, Pt67 9% |
| up | 273 | 0.53 | 0.00 | 6 | Pt65 27%, Pt62 25%, Pt64 11% |
| down | 272 | −0.21 | 1.00 | 1.4 | Pt63 85%, Pt67 7% |
| down | 273 | 0.53 | 0.00 | 6.1 | Pt65 27%, Pt62 25%, Pt64 10% |

VASP's potentials at the atoms were these, in eV.

```
       1 -36.6788       2 -36.7177       3 -36.6909       4 -36.7239       5 -80.7232
       6 -80.8046       7 -81.4658       8 -81.4843       9 -80.6621      10 -80.7249
      11 -81.4680      12 -81.4529      13 -78.9004      14 -81.0893      15 -82.7745
      16 -80.9285      17 -81.8056      18 -82.4809      19 -81.6174      20 -81.3402
      21 -81.5922      22 -81.6767      23 -81.6186      24 -81.3360      25 -81.1445
      26 -80.5636      27 -81.5826      28 -81.6878      29 -80.8095      30 -80.7749
      31 -81.3860      32 -81.5035      33 -80.8729      34 -80.8664      35 -81.4971
      36 -81.4895      37 -80.6308      38 -81.3205      39 -82.2151      40 -81.8079
      41 -81.7738      42 -82.6397      43 -81.6260      44 -81.4383      45 -81.5961
      46 -81.6734      47 -81.6128      48 -81.3709      49 -80.6576      50 -80.5263
      51 -81.5663      52 -81.6823      53 -80.0614      54-159.4269      55-159.0248
      56-159.1154      57-159.7825      58-159.5002      59-158.4000      60-159.1006
      61-159.8044      62 -77.6065      63 -75.5977      64 -77.3525      65 -77.5098
      66 -77.1028      67 -75.6646      68 -77.5040      69 -77.5895
```

The point-charge model gives +0.119 eV for the images. Beyond 3.28 Å the 55 far atoms' potentials differ from the model's by −0.160 V, with a scatter of 0.145 V. So E_corr = 0.119 − (−1)(−0.160) = −0.042 eV.

E_defect − E_perfect = −840.6945 − (−840.0592) = −0.635 eV.

With the second sampling of k the same atoms gave this.

```
   1 F= -.84060164E+03 E0= -.84060164E+03  d E =-.928675E-59  mag=    -0.0000
```

There the difference is −840.6016 − (−839.9954) = −0.606 eV. The error bar is √(0.029² + 0.145² + 0.001²), which is rounded to 0.15 eV.

Against the pure elements, with E_F = 0, E_f = −0.635 + (−0.042) − (−2.857) + (−1)(2.502) = −0.32 ± 0.15 eV. It becomes −0.32 − (−1.67) = 1.35 eV when fixed by the rival phases.

##### Charge −1, another start, from the atoms of charge 0

VASP printed this energy after each step of the relaxation, in eV, and then these last iterations.

```
   1 F= -.84044463E+03 E0= -.84044093E+03  d E =-.739862E-02  mag=     0.2987
   1 F= -.84061301E+03 E0= -.84061295E+03  d E =-.840613E+03  mag=     0.0025
   2 F= -.84042550E+03 E0= -.84042550E+03  d E =-.840426E+03  mag=     0.0000
   3 F= -.84074715E+03 E0= -.84074715E+03  d E =-.840747E+03  mag=    -0.0000
   4 F= -.84066223E+03 E0= -.84066223E+03  d E =-.840662E+03  mag=     0.0000
   5 F= -.84076073E+03 E0= -.84076073E+03  d E =-.840761E+03  mag=     0.0000
   6 F= -.84073937E+03 E0= -.84073937E+03  d E =-.840739E+03  mag=     0.0000
   7 F= -.84076752E+03 E0= -.84076752E+03  d E =-.840768E+03  mag=     0.0000
   8 F= -.84074455E+03 E0= -.84074455E+03  d E =-.840745E+03  mag=     0.0000
   9 F= -.84076814E+03 E0= -.84076814E+03  d E =-.840768E+03  mag=     0.0000
  10 F= -.84074489E+03 E0= -.84074489E+03  d E =-.840745E+03  mag=     0.0000
  11 F= -.84076955E+03 E0= -.84076955E+03  d E =-.840770E+03  mag=     0.0000
  12 F= -.84073927E+03 E0= -.84073927E+03  d E =-.840739E+03  mag=     0.0000
  13 F= -.84076779E+03 E0= -.84076779E+03  d E =-.840768E+03  mag=     0.0000
  14 F= -.84076521E+03 E0= -.84076521E+03  d E =-.840765E+03  mag=     0.0000
   1 F= -.84076620E+03 E0= -.84076620E+03  d E =-.327078E-13  mag=     0.0000

       N       E                     dE             d eps       ncg     rms          rms(c)
DAV:   1    -0.840766190851E+03   -0.84077E+03   -0.67567E-05   592   0.416E-02    0.450E-02
DAV:   2    -0.840766193638E+03   -0.27865E-05   -0.32178E-05   592   0.382E-02    0.418E-02
DAV:   3    -0.840766195490E+03   -0.18524E-05   -0.20832E-05   592   0.242E-02
   1 F= -.84076620E+03 E0= -.84076620E+03  d E =-.327078E-13  mag=     0.0000

  free  energy   TOTEN  =      -840.76619549 eV
  energy  without entropy=     -840.76619549  energy(sigma->0) =     -840.76619549
```

It started from an earlier relaxed structure of charge 0, whose atoms had ended in other places. In 16 steps F fell by 0.32 eV, E0 ended at −840.7662 eV, and the largest force ended at 0.131 eV/Å. The cell's moment is 0.00 μB, against 0.00 without the defect. The relaxation and the second sampling of k took 92 min of wall time on 16 CPU cores.

Its atoms are Be 1 to 4, F 5 to 53, Cr 54 to 61 and Pt 62 to 69. These are the relaxed atoms nearest to the defect, and any others that moved far, with the moments that VASP found in their spheres.

| Atom | From the defect (Å) | Offset x, y, z (Å) | Moved (Å) | Moment (μB) |
|---|---|---|---|---|
| F53 (the defect's) | 0.00 | 0.00 0.00 0.00 |  | 0.30 |
| Pt63 | 2.08 | −1.04 1.80 0.12 | 0.06 | 0.57 |
| F27 | 2.52 | 0.00 −2.09 −1.40 | 0.28 | 0.00 |
| F46 | 2.58 | 0.18 0.19 −2.57 | 0.07 | 0.00 |
| F20 | 2.59 | −2.04 0.71 1.43 | 0.06 | 0.01 |
| F45 | 2.73 | 2.01 1.37 −1.23 | 0.05 | 0.00 |
| F33 | 2.73 | 0.25 0.04 2.72 | 0.10 | 0.01 |
| F24 | 2.81 | 0.43 −2.44 1.32 | 0.14 | 0.01 |
| F48 | 2.82 | 0.35 2.44 1.37 | 0.09 | 0.01 |
| Be3 | 2.82 | −0.53 −1.18 −2.51 | 0.06 | 0.00 |
| F44 | 2.95 | 2.48 0.76 1.41 | 0.11 | 0.01 |
| F21 | 2.99 | −2.45 1.26 −1.15 | 0.11 | 0.01 |
| Be4 | 3.01 | 1.67 0.50 −2.45 | 0.02 | 0.00 |
| F51 | 3.15 | −0.08 2.91 −1.21 | 0.02 | 0.01 |

VASP's levels round the last filled one were these, in eV.

```
 spin component 1
 k-point     1 :       0.2300   -0.2300    0.4580
  band No.  band energies     occupation
    267       1.9480      1.00000
    268       2.0051      1.00000
    269       2.0359      1.00000
    270       2.0604      1.00000
    271       2.1015      1.00000
    272       2.1526      1.00000
    273       3.6530      0.00000
    274       3.6705      0.00000
    275       3.7527      0.00000
    276       3.9045      0.00000
    277       4.1474      0.00000
    278       4.3560      0.00000
 spin component 2
 k-point     1 :       0.2300   -0.2300    0.4580
  band No.  band energies     occupation
    267       1.9879      1.00000
    268       2.0114      1.00000
    269       2.0351      1.00000
    270       2.0429      1.00000
    271       2.1582      1.00000
    272       3.2698      1.00000
    273       3.4893      0.00000
    274       3.5707      0.00000
    275       3.8222      0.00000
    276       3.9834      0.00000
    277       4.0490      0.00000
    278       4.1795      0.00000
```

The mean potential at the atoms differs from the perfect cell's so that −0.083 eV is added to each, and the perfect cell's highest filled level, 2.492 eV, is taken away. The shares are from VASP's projections on the atoms.

| Spin | Band | Level (eV) | Filling | Atoms spanned | Largest shares |
|---|---|---|---|---|---|
| up | 272 | −0.42 | 1.00 | 1.2 | Pt67 90%, F53 3% |
| up | 273 | 1.08 | 0.00 | 6.6 | Pt65 24%, Pt62 20%, Pt64 18% |
| down | 272 | 0.70 | 1.00 | 7.9 | Pt66 19%, Pt69 17%, Pt64 15% |
| down | 273 | 0.91 | 0.00 | 8.4 | Pt66 20%, Pt62 18%, Pt65 12% |

The defect, or an ion beside it, has given up one or more of the electrons that its nominal charge would keep. The orbital that holds the electron, or part of it, spans 7.9 atoms and lies near the conduction band's edge, so the electron has gone to the band. Another start for this charge left no carrier in a band, and that one counts as the defect's own state. Its cell's energy is 0.07 eV higher than this, so in this functional it is only metastable.

##### Its transition levels

Of these states, that at 0 is lowest for every Fermi level in the gap.

### All the formation energies

| Defect | Charge | fixed by the rival phases (eV) | Error bar (eV) |
|---|---|---|---|
| Be interstitial | +1 | 3.61 | 0.29 |
| Be-on-Pt antisite | 0 | 0.88 | 0.02 |
| Cr-on-Be antisite | +1 | 4.33 | 0.14 |
| Pt-on-Be antisite | +1 | 2.59 | 0.25 |
| Pt-on-Be antisite | 0 | 1.50 | 0.04 |
| Pt-on-Cr antisite | +1 | 0.25 | 0.21 |
| F vacancy | −1 | 1.46 | 0.23 |
| F interstitial | 0 | 0.75 | 0.02 |
| F interstitial | −1 | 1.35 | 0.15 |

These are for a Fermi level at the valence band's top, and each grows by its charge times the Fermi level.

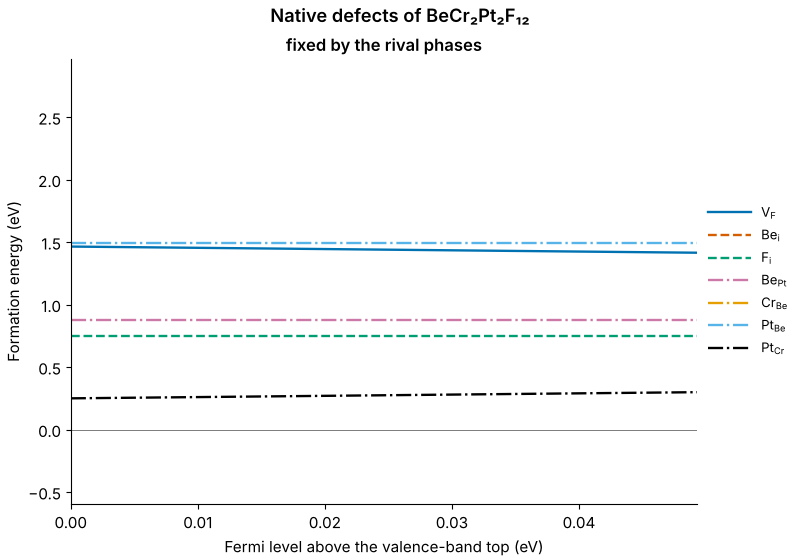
Each defect's formation energy against the Fermi level, in the lowest of the charge states that gave an energy, at the chemical potentials that the rival phases calculated here fix. A line's slope is the charge, and a dot is a transition level. Vacancies (V) are solid, interstitials (i) dashed and antisites dash-dotted. The Fermi level at which the undoped crystal is neutral at 600 K lies outside the gap, off the axis. Lines above 3.0 eV or below −0.6 eV are cut off.

| Defect | Transition levels (eV above the valence band's top) |
|---|---|
| Be interstitial | only +1 is known (no energy for charge +2 and 0) |
| Be-on-Pt antisite | only 0 is known (no energy for charge +1) |
| Cr-on-Be antisite | only +1 is known (no energy for charge 0) |
| Pt-on-Be antisite | 0 throughout, of the charges tried |
| Pt-on-Cr antisite | +1 throughout, of the charges tried |
| F vacancy | −1 throughout, of the charges tried |
| F interstitial | 0 throughout, of the charges tried |

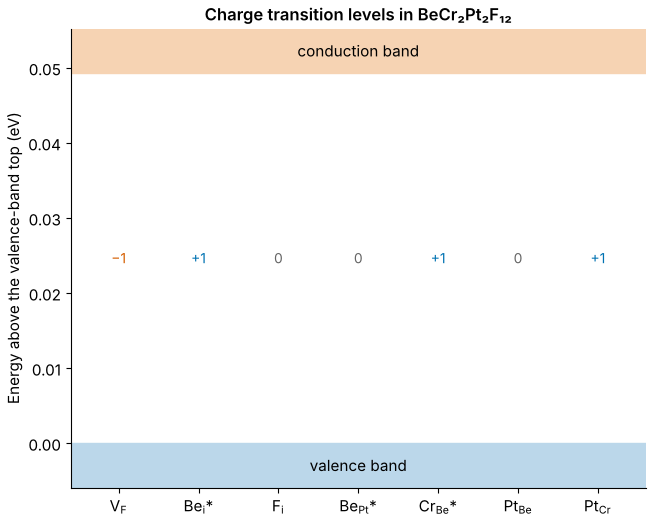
Each defect's transition levels in the gap, as black bars, with the charge that it takes for a Fermi level between them. Only some charges were tried, so a level can be missing, most of all for a dear defect. A defect without a bar keeps one of those charges across the gap, and a range too narrow for a label has none. A star marks one for which some charge gave no energy, so that its levels may be incomplete or misplaced.

### Disorder that keeps the composition

A set of defects that changes neither the composition nor the charge has an energy that depends on no chemical potential or band edge. Its members are far apart, and take the cheapest of their calculated charges that cancel, one for each kind. Where a charge gave no energy, that can force unlikely ones, and the sum is only an upper bound. In its error bar their changes with k add with their signs.

| Set | Defects | Their E_f against the pure elements (eV) | Sum (eV) | For each defect (eV) |
|---|---|---|---|---|
| Be–Pt exchange | Be-on-Pt antisite at 0, Pt-on-Be antisite at 0 | (−6.15) + (8.52) | 2.38 ± 0.06 | 1.19 |

### A larger supercell

The error bars leave out the supercell's size, so the leading defects were relaxed again in 136 atoms, a cell with edges of 9.61, 10.16 and 18.73 Å. Only the directions in which it grew are tested. Each started from the smaller cell's displacements, with the k-point (0.188, −0.355, −0.458).

The perfect supercell's runs took 61 min of wall time on 16 CPU cores. VASP's last iterations for it, and its energy in eV, were these.

```
       N       E                     dE             d eps       ncg     rms          rms(c)
...
DAV:   9    -0.168039922189E+04    0.11469E-02   -0.41012E-02  3408   0.539E-01    0.307E-01
DAV:  10    -0.168039289763E+04    0.63243E-02   -0.60922E-03  3112   0.446E-01    0.219E-01
DAV:  11    -0.168038796022E+04    0.49374E-02   -0.11612E-02  3256   0.528E-01    0.131E-01
DAV:  12    -0.168038765399E+04    0.30622E-03   -0.11921E-02  3456   0.352E-01    0.184E-01
DAV:  13    -0.168038790312E+04   -0.24912E-03   -0.38869E-03  2616   0.177E-01    0.158E-01
DAV:  14    -0.168038792822E+04   -0.25105E-04   -0.24471E-04  1168   0.696E-02
   1 F= -.16803879E+04 E0= -.16803877E+04  d E =-.437591E-03  mag=    -0.0009

  free  energy   TOTEN  =     -1680.38792822 eV
  energy  without entropy=    -1680.38749063  energy(sigma->0) =    -1680.38770943
```

It printed this electrostatic potential at each atom, as an electron's energy in eV. Its atoms are Be 1 to 8, F 9 to 104, Cr 105 to 120 and Pt 121 to 136.

```
       1 -36.2394       2 -36.2710       3 -36.2396       4 -36.2711       5 -36.2381
       6 -36.2703       7 -36.2382       8 -36.2702       9 -81.1134      10 -81.1571
      11 -81.1464      12 -81.2090      13 -81.1062      14 -81.1789      15 -81.2087
      16 -81.2027      17 -81.1125      18 -81.2403      19 -83.0375      20 -82.0672
      21 -82.1337      22 -83.0542      23 -81.1719      24 -81.3689      25 -81.2155
      26 -81.1790      27 -81.1703      28 -81.3228      29 -81.1204      30 -81.2357
      31 -81.2117      32 -81.1940      33 -81.1135      34 -81.1569      35 -81.1465
      36 -81.2089      37 -81.1064      38 -81.1792      39 -81.2088      40 -81.2028
      41 -81.1127      42 -81.2405      43 -83.0377      44 -82.0673      45 -82.1336
      46 -83.0543      47 -81.1723      48 -81.3692      49 -81.2152      50 -81.1791
      51 -81.1709      52 -81.3224      53 -81.1205      54 -81.2358      55 -81.2118
      56 -81.1943      57 -81.1147      58 -81.1556      59 -81.1467      60 -81.2088
      61 -81.1080      62 -81.1762      63 -81.2085      64 -81.2026      65 -81.1123
      66 -81.2403      67 -83.0377      68 -82.0670      69 -82.1337      70 -83.0541
      71 -81.1720      72 -81.3654      73 -81.2137      74 -81.1807      75 -81.1702
      76 -81.3245      77 -81.1202      78 -81.2360      79 -81.2144      80 -81.1927
      81 -81.1150      82 -81.1556      83 -81.1466      84 -81.2091      85 -81.1088
      86 -81.1763      87 -81.2089      88 -81.2027      89 -81.1124      90 -81.2404
      91 -83.0376      92 -82.0673      93 -82.1334      94 -83.0545      95 -81.1715
      96 -81.3661      97 -81.2132      98 -81.1807      99 -81.1701     100 -81.3246
     101 -81.1204     102 -81.2360     103 -81.2146     104 -81.1929     105-159.4010
     106-159.3501     107-159.3288     108-159.5128     109-159.4009     110-159.3501
     111-159.3286     112-159.5129     113-159.4010     114-159.3493     115-159.3285
     116-159.5126     117-159.4009     118-159.3493     119-159.3285     120-159.5127
     121 -77.9856     122 -75.4586     123 -77.9521     124 -77.9799     125 -77.9855
     126 -75.4587     127 -77.9522     128 -77.9801     129 -77.9856     130 -75.4576
     131 -77.9521     132 -77.9800     133 -77.9855     134 -75.4577     135 -77.9520
     136 -77.9800
```

#### The Pt-on-Cr antisite at +1

VASP's energies, step by step, were these.

```
   1 F= -.17130405E+04 E0= -.17130405E+04  d E =-.124049E-22  mag=    -3.0008
   1 F= -.17130672E+04 E0= -.17130672E+04  d E =-.171307E+04  mag=    -3.0000
   2 F= -.17131885E+04 E0= -.17131885E+04  d E =-.171319E+04  mag=    -3.0000
   3 F= -.17131580E+04 E0= -.17131580E+04  d E =-.171316E+04  mag=    -3.0000
   4 F= -.17132161E+04 E0= -.17132161E+04  d E =-.171322E+04  mag=    -3.0000
   5 F= -.17132081E+04 E0= -.17132081E+04  d E =-.171321E+04  mag=    -3.0000
   6 F= -.17132227E+04 E0= -.17132227E+04  d E =-.171322E+04  mag=    -3.0000
   7 F= -.17132191E+04 E0= -.17132191E+04  d E =-.171322E+04  mag=    -3.0000
   8 F= -.17132236E+04 E0= -.17132236E+04  d E =-.171322E+04  mag=    -3.0000
   9 F= -.17132221E+04 E0= -.17132221E+04  d E =-.171322E+04  mag=    -3.0000
  10 F= -.17132243E+04 E0= -.17132243E+04  d E =-.171322E+04  mag=    -3.0000
  11 F= -.17132198E+04 E0= -.17132198E+04  d E =-.171322E+04  mag=    -3.0000
  12 F= -.17132249E+04 E0= -.17132249E+04  d E =-.171322E+04  mag=    -3.0000
  13 F= -.17132224E+04 E0= -.17132224E+04  d E =-.171322E+04  mag=    -3.0000
   1 F= -.17132263E+04 E0= -.17132263E+04  d E =-.229275E-12  mag=    -3.0000

  free  energy   TOTEN  =     -1713.22627047 eV
  energy  without entropy=    -1713.22627047  energy(sigma->0) =    -1713.22627047
```

Its potentials at the atoms were these. Its atoms are Be 1 to 8, F 9 to 104, Cr 105 to 119 and Pt 120 to 136.

```
       1 -36.1286       2 -36.1642       3 -36.2499       4 -36.2320       5 -36.1765
       6 -36.2707       7 -36.1372       8 -36.1555       9 -81.2008      10 -81.2407
      11 -80.9604      12 -81.0209      13 -81.2573      14 -81.3275      15 -81.0060
      16 -81.0009      17 -81.0461      18 -81.0903      19 -82.8449      20 -81.9017
      21 -81.9576      22 -82.8681      23 -81.0214      24 -81.4303      25 -81.1387
      26 -81.0887      27 -81.0217      28 -81.3780      29 -80.9361      30 -81.1705
      31 -81.1409      32 -81.1111      33 -82.1519      34 -82.1963      35 -80.9612
      36 -81.0244      37 -82.2670      38 -82.3705      39 -81.0192      40 -81.0151
      41 -81.0888      42 -81.1016      43 -82.8578      44 -81.8841      45 -81.9693
      46 -82.8805      47 -81.0732      48 -82.9476      49 -81.3989      50 -81.1180
      51 -81.0873      52 -82.8439      53 -80.9397      54 -81.2302      55 -81.3531
      56 -81.1333      57 -81.3082      58 -81.2810      59 -80.9589      60 -81.0248
      61 -81.2258      62 -81.3184      63 -81.0169      64 -81.0090      65 -81.0673
      66 -81.0956      67 -82.8464      68 -81.8759      69 -81.9528      70 -82.8769
      71 -81.0897      72 -81.6380      73 -81.4970      74 -81.1718      75 -81.0498
      76 -81.3906      77 -80.9485      78 -81.2820      79 -81.1584      80 -81.1026
      81 -81.2358      82 -81.3344      83 -80.9487      84 -81.0221      85 -81.2527
      86 -81.2962      87 -81.0023      88 -81.0008      89 -81.1214      90 -81.0755
      91 -82.8410      92 -81.8949      93 -81.9682      94 -82.8595      95 -81.0238
      96 -81.4138      97 -81.1545      98 -81.0811      99 -81.0205     100 -81.5667
     101 -80.9488     102 -81.1985     103 -81.5323     104 -81.1302     105-159.2083
     106-159.5184     107-159.4206     108-159.3312     109-159.2135     110-159.5086
     111-159.3482     112-159.2159     113-159.5112     114-159.4781     115-159.3413
     116-159.2158     117-159.5107     118-159.4689     119-159.3296     120 -77.8193
     121 -75.4876     122 -77.8030     123 -77.7701     124 -79.3656     125 -77.8203
     126 -76.1804     127 -77.8264     128 -77.7797     129 -77.8239     130 -76.1278
     131 -77.8131     132 -77.7800     133 -77.8194     134 -75.4480     135 -77.7982
     136 -77.7755
```

The difference from the perfect cell is −1713.2263 − (−1680.3877) = −32.839 eV, and E_corr = 0.204 − (+1)(0.036) = +0.168 eV. So the formation energy changes by (−32.671) − (−32.668) = 0.00 eV. The relaxation took 77 min of wall time on 16 CPU cores.

#### The F interstitial at 0

VASP's energies, step by step, were these.

```
   1 F= -.16839510E+04 E0= -.16839481E+04  d E =-.583520E-02  mag=     0.9985
   1 F= -.16840185E+04 E0= -.16840157E+04  d E =-.168402E+04  mag=     0.9844
   2 F= -.16841151E+04 E0= -.16841119E+04  d E =-.168412E+04  mag=     1.3057
   3 F= -.16841138E+04 E0= -.16841137E+04  d E =-.168411E+04  mag=     1.6998
   4 F= -.16841371E+04 E0= -.16841369E+04  d E =-.168414E+04  mag=     1.5629
   5 F= -.16841218E+04 E0= -.16841189E+04  d E =-.168412E+04  mag=     1.1460
   6 F= -.16841477E+04 E0= -.16841476E+04  d E =-.168415E+04  mag=     1.1211
   7 F= -.16841445E+04 E0= -.16841445E+04  d E =-.168414E+04  mag=     1.1510
   8 F= -.16841395E+04 E0= -.16841395E+04  d E =-.168414E+04  mag=     1.1483
   1 F= -.16841643E+04 E0= -.16841611E+04  d E =-.651638E-02  mag=     0.9070
   1 F= -.16842306E+04 E0= -.16842234E+04  d E =-.168423E+04  mag=     1.0168
   2 F= -.16838472E+04 E0= -.16838472E+04  d E =-.168385E+04  mag=     1.0095
   3 F= -.16841451E+04 E0= -.16841437E+04  d E =-.168415E+04  mag=     0.9041
   4 F= -.16841574E+04 E0= -.16841540E+04  d E =-.168416E+04  mag=     0.7617
   5 F= -.16841447E+04 E0= -.16841434E+04  d E =-.168414E+04  mag=     1.0724
   1 F= -.16841657E+04 E0= -.16841645E+04  d E =-.247241E-02  mag=     0.9109
   1 F= -.16841537E+04 E0= -.16841519E+04  d E =-.360066E-02  mag=     0.9107
   1 F= -.16841566E+04 E0= -.16841565E+04  d E =-.301710E-03  mag=     0.9822
   1 F= -.16841228E+04 E0= -.16841218E+04  d E =-.213820E-02  mag=     0.9419
   1 F= -.16841605E+04 E0= -.16841565E+04  d E =-.802257E-02  mag=     0.9971
   1 F= -.16841584E+04 E0= -.16841564E+04  d E =-.404382E-02  mag=     0.9885
   1 F= -.16841122E+04 E0= -.16841108E+04  d E =-.168411E+04  mag=     0.9158
   2 F= -.16841553E+04 E0= -.16841540E+04  d E =-.168416E+04  mag=     0.9198
   3 F= -.16841591E+04 E0= -.16841580E+04  d E =-.168416E+04  mag=     0.9359
   4 F= -.16836172E+04 E0= -.16836172E+04  d E =-.168362E+04  mag=     1.0000
   5 F= -.16841258E+04 E0= -.16841255E+04  d E =-.168413E+04  mag=     0.9886
   6 F= -.16841479E+04 E0= -.16841474E+04  d E =-.168415E+04  mag=     0.9790
   7 F= -.16841555E+04 E0= -.16841551E+04  d E =-.168416E+04  mag=     0.9821
   8 F= -.16839710E+04 E0= -.16839686E+04  d E =-.168397E+04  mag=     0.8697
   9 F= -.16841462E+04 E0= -.16841453E+04  d E =-.168415E+04  mag=     0.9569
  10 F= -.16841487E+04 E0= -.16841473E+04  d E =-.168415E+04  mag=     0.9298
  11 F= -.16841001E+04 E0= -.16840982E+04  d E =-.168410E+04  mag=     0.8758
  12 F= -.16841545E+04 E0= -.16841531E+04  d E =-.168415E+04  mag=     0.9141
   1 F= -.16841562E+04 E0= -.16841546E+04  d E =-.302477E-02  mag=     0.9168

  free  energy   TOTEN  =     -1684.15615754 eV
  energy  without entropy=    -1684.15313277  energy(sigma->0) =    -1684.15464516
```

The difference from the perfect cell is −1684.1546 − (−1680.3877) = −3.767 eV. So the formation energy changes by (−3.767) − (−3.777) = +0.01 eV. The last 14 of those steps, a run of their own, took 74 min of wall time on 60 CPU cores.

The tables and diagrams keep the smaller cell's energies, so that all the defects are treated alike.

### Equilibrium

A charge state's concentration is its sites per cm³ times exp(−E_f/kT), held below the number of sites, which a defect's charges share, and the Fermi level is where all charges cancel. Different defects don't compete for a site. Only the chosen site and its equivalents are counted. The entropy of vibrations and of spins is left out, as are clusters of defects. Free carriers follow Boltzmann's statistics in one parabolic valley, whose mass comes from the curvatures along x, y and z at the band's very edge. Those are taken from the calculation that relaxed the crystal with no Hubbard term and parallel spins. In a band this undercounts the states, and so the carriers, if there are several valleys, other bands near the edge, or a heavy direction between the axes. For holes the inverse masses along x, y and z are 0.205, −0.005 and 0.010, of which any under 0.02 in size counts as that, so the mass is (1² × 4.88 × 50.00 × 50.00)^(1/3) = 23.02, where the first factor is the edge's degeneracy. For electrons the inverse masses along x, y and z are 0.310, 0.619 and 0.000, of which any under 0.02 in size counts as that, so the mass is (1² × 3.23 × 1.62 × 50.00)^(1/3) = 6.39, where the first factor is the edge's degeneracy. A band then offers 2(2πmkT/h²)^(3/2) states, which at 600 K is 7.8×10²¹ cm⁻³ for holes and 1.1×10²¹ cm⁻³ for electrons. The temperatures are chosen to show the trend, and aren't a recipe for growth. The crystal may not survive the higher ones.

#### fixed by the rival phases

|  | 450 K | 600 K | 750 K | 900 K | E_f at 600 K (eV) |
|---|---|---|---|---|---|
| Fermi level (eV) | 0.06 | 0.07 | 0.09 | 0.10 |  |
| Pt-on-Cr antisite at +1 (cm⁻³) | 8.1×10¹⁷ | 4.7×10¹⁸ | 1.4×10¹⁹ | 2.7×10¹⁹ | 0.32 |
| F interstitial at 0 (cm⁻³) | 9.5×10¹² | 1.2×10¹⁵ | 2.2×10¹⁶ | 1.5×10¹⁷ | 0.75 |
| Be-on-Pt antisite at 0 (cm⁻³) | 3.5×10¹¹ | 1.0×10¹⁴ | 3.1×10¹⁵ | 3.0×10¹⁶ | 0.88 |
| F interstitial at −1 (cm⁻³) | 9.3×10⁶ | 4.8×10¹⁰ | 8.1×10¹² | 2.5×10¹⁴ | 1.28 |
| F vacancy at −1 (cm⁻³) | 4.9×10⁵ | 5.2×10⁹ | 1.4×10¹² | 5.6×10¹³ | 1.39 |
| Pt-on-Be antisite at 0 (cm⁻³) | 4.4×10⁴ | 6.7×10⁸ | 2.2×10¹¹ | 1.0×10¹³ | 1.50 |
| Pt-on-Be antisite at +1 (cm⁻³) | under 1 | under 1 | 2.7×10³ | 2.2×10⁶ | 2.66 |
| Free holes (cm⁻³) | 1.0×10²¹ | 1.9×10²¹ | 2.9×10²¹ | 4.0×10²¹ |  |
| Free electrons (cm⁻³) | 1.0×10²¹ | 1.9×10²¹ | 2.9×10²¹ | 4.0×10²¹ |  |
| Fermi level after cooling to 300 K (eV) | 0.05 | 0.05 | 0.05 | 0.05 |  |
| Free holes after cooling (cm⁻³) | 4.1×10²⁰ | 4.1×10²⁰ | 4.0×10²⁰ | 3.9×10²⁰ |  |
| Free electrons after cooling (cm⁻³) | 4.1×10²⁰ | 4.1×10²⁰ | 4.2×10²⁰ | 4.2×10²⁰ |  |

For example, the Pt-on-Cr antisite at +1 has 2.5×10²¹ sites per cm³, and at 600 K it costs 0.324 eV, where kT is 0.0517 eV. That gives 4.7×10¹⁸ cm⁻³.

The neutrality was solved again 300 times, with each formation energy drawn independently from its error bar. The middle 68% of those put the Fermi level at 600 K at 0.07 to 0.08 eV and the Pt-on-Cr antisite at +1 at 7.0×10¹⁶ to 4.2×10²⁰ cm⁻³, and after cooling gave 2.5×10²⁰ to 4.1×10²⁰ free holes and 4.1×10²⁰ to 6.7×10²⁰ free electrons per cm³.

When fixed by the rival phases, the Fermi level comes within 2kT of a band or enters it, where Boltzmann's statistics overcount the carriers.

In cooling, each kind of defect keeps the number that it had when hot, and only its charge changes.

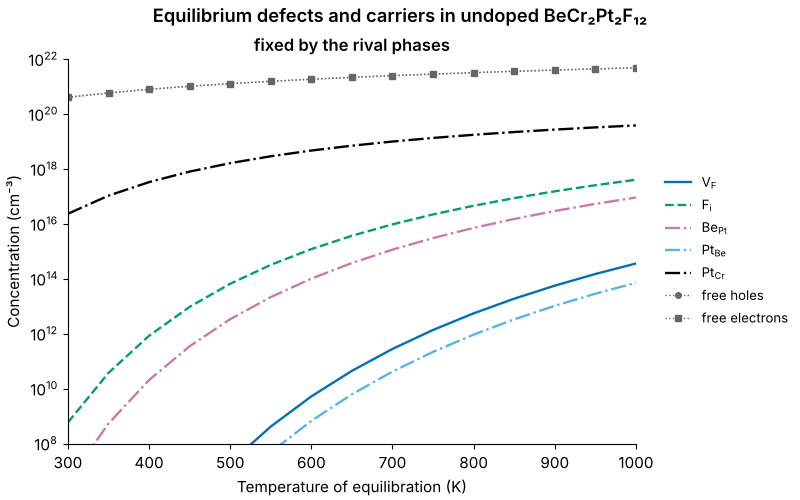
The concentrations of defects, summed over their charge states, and of carriers, if the crystal reaches equilibrium at each temperature. The formation energies and chemical potentials are those at 0 K. Two defects that compensate each other have nearly the same curve, so one can hide the other. What stays below the axis is left out.

#### With the masses of the whole bands

The calculation of the carriers' transport fitted the whole of its own r²SCAN+U bands, and gave density-of-states masses at 300 K of 10.36 for holes and 4.71 for electrons. Such masses change with the temperature, but held at those values they make 2(2πmkT/h²)^(3/2) at 600 K 2.4×10²¹ and 7.3×10²⁰ cm⁻³. Solving the neutrality again with them shows how much the masses matter.

| Condition | Fermi level at 600 K (eV) | Free holes (cm⁻³) | Free electrons (cm⁻³) | Holes after cooling (cm⁻³) | Electrons after cooling (cm⁻³) |
|---|---|---|---|---|---|
| fixed by the rival phases | 0.06 | 8.1×10²⁰ | 8.2×10²⁰ | 1.8×10²⁰ | 1.8×10²⁰ |

Everything else here keeps the masses at the edges.

### Limits on doping

Doping moves the Fermi level towards a band, which makes the defects of opposite sign cheaper, and it stops where one of them costs nothing. Each limit is taken at the point of the chemical potentials' region that favours it most, which a linear programme finds, and which can lie between corners. For p-type doping that is Δμ = −6.98 eV for Be, −9.10 eV for Cr, 0.05 eV for Pt and −1.67 eV for F. For n-type doping that is Δμ = −6.98 eV for Be, −9.10 eV for Cr, 0.05 eV for Pt and −1.67 eV for F. No native donor forbids p-type doping under the best conditions: the first, the Pt-on-Cr antisite at +1, would cost nothing only with the Fermi level 0.25 eV inside the band. No native acceptor forbids n-type doping under the best conditions: the first, the F interstitial at −1, would cost nothing only with the Fermi level 1.30 eV inside the band. This says nothing of whether a suitable dopant exists.

### Limits

The supercell has 68 atoms. In 136 atoms the energy changed by 0.00 eV for the Pt-on-Cr antisite at +1 and +0.01 eV for the F interstitial at 0. Each kind was calculated on one site, from one start for each charge, except for the few that were started again, where the lowest corrected formation energy counts. Clusters and impurities are left out, so the commonest defect is only that among defects of single atoms. The diagrams, the sets and the equilibrium lack the Be vacancy at −2, Be interstitial at +2, Be interstitial at 0, Be-on-Pt antisite at +1, Cr vacancy at 0, Cr interstitial at +1, Cr-on-Be antisite at 0, Cr-on-Pt antisite at 0, Pt vacancy at −2 and Pt interstitial at 0, for which no run reached a usable energy. In 2 of the states that count the energy had nearly stopped falling, but a force of over 0.1 eV/Å was left. The Be vacancy, Be-on-Cr antisite, Cr vacancy, Cr interstitial, Cr-on-Pt antisite, Pt vacancy and Pt interstitial have no usable state. The error bars cover the k-points, the charge correction and the unfinished relaxation, and leave out the cell's size, the functional and any lower minimum that no start found. The gap of 0.05 eV is that of r²SCAN+rVV10+U, against 1.00 eV in HSE06, and the free carriers and doping limits depend on it. Charges beyond those listed weren't tried. Semilocal DFT tends to bind holes on anions too weakly. Self-trapping wasn't tried. In so narrow a gap a defect's own level is hard to tell from a band's, so a state that was counted as the one may be the other. The filling of the shells with U wasn't controlled, so part of an energy's change with k may be a change of filling. Spin–orbit coupling is left out. The balance between an ion's charges, and so the levels and chemical potentials, depends on U. The ions' moments start with 2 Cr up and 2 Cr down in the cell of 34 atoms, an order taken from the study of its magnetism. A Hubbard term is added, with U − J = 2.5 eV on the d shell of Cr (fitted so that the shell has HSE06's moment), in the crystal and in every phase that holds that element.

